# Simulated properties of KRbTlP3O9, polymorph F1 (part 6 of 7)

The nominal charges in KRbTlP3O9 are K +1, Rb +1, Tl +1, P +5 and O -2. A structure search gave the polymorphs and their orderings their names. “The learned potential” is the interatomic potential of that search. PET-MAD and PET-OMat are open learned potentials, and are named wherever they're used. Our DFT code, like VASP, is a plane-wave DFT code. These logs supplement a report on the compound, whose other calculations supply the inputs that aren't derived here.

## NMR shieldings of KRbTlP3O9, polymorph F1

A magnetic field drives currents in the electrons, whose own field at a nucleus is −σB. The shielding tensor σ has principal values σ₁₁ ≤ σ₂₂ ≤ σ₃₃. Their mean is the isotropic shielding, which places a line under fast spinning. The span σ₃₃ − σ₁₁ and the skew, 3(mean − σ₂₂)/span, give the shape of a powder's line at rest. A spectrum shows shifts and not shieldings, δ = σ(reference) − σ, so each reference here is calculated too.

VASP finds the currents by linear response with gauge-including projectors (GIPAW), at a cutoff of 600 eV and with scalar relativity. It has that response neither for hybrids nor with the kinetic-energy density, so the functional is r²SCAN-L, the form of r²SCAN that takes the density's Laplacian in its place, on the structures as r²SCAN+rVV10 relaxed them. Its gaps are too narrow, which tends to stretch the differences between sites. The k-meshes are moved off Γ, which makes them converge faster, and each crystal is run on two. Their difference is the error bar, which leaves out the functional's error, vibrations and spin–orbit coupling. That last omission matters at and beside Tl.

VASP lists each atom's tensor without and with the field of the sample's own magnetisation. The first is used here, and that field is added for a sphere from the valence electrons' susceptibility, since spherical cores add nothing to another nucleus's isotropic shielding. VASP has two approximations to that susceptibility, and this is the one called vGv, whereas its own second column takes pGv. The tensors are then averaged over the crystal's symmetry, of which VASP may use only a part.

Orderings of polymorph F1: F1-1250, P1, 60 atoms, standing for orderings with 39% of the polymorph's weight at 300 K; F1-287, P1, 60 atoms, standing for orderings with 36% of the polymorph's weight at 300 K. Rb has a softer PAW file than is usual for shieldings, and ± leaves out any error from that.

For reference, RbPO3, TlPO3 and KPO3 are relaxed in the same way and put through the same calculation. They made up the lowest mixture of competing phases at 0 K in the learned potential of the structure search. DFT may favour another mixture, so a sample that split could hold other phases, with other spectra.

### KRbTlP3O9, polymorph F1, ordering F1-1250

Within 0.02 Å its space group is P1, and its cell of 60 atoms has these vectors in Å, which fix x, y and z: a₁ = (7.5744, 0.0000, 0.0000); a₂ = (0.5345, 10.3816, 0.0000); a₃ = (1.1552, 0.8701, 11.8269). Each atom's number in VASP's tables for this cell (a supercell has its own), its site and its fractional coordinates are:

```
  1 O1    0.47672 0.87089 0.70976
  2 O2    0.48788 0.36524 0.22212
  3 O3    0.18304 0.46157 0.28268
  4 O4    0.18046 0.96825 0.78519
  5 O5    0.87517 0.09904 0.66873
  6 O6    0.26682 0.20224 0.18216
  7 O7    0.81929 0.22243 0.31998
  8 O8    0.40795 0.12740 0.82271
  9 O9    0.28632 0.99039 0.57501
 10 O10   0.58493 0.20629 0.08122
 11 O11   0.35900 0.35049 0.42876
 12 O12   0.09240 0.13063 0.92551
 13 O13   0.15379 0.20309 0.71634
 14 O14   0.14821 0.69841 0.22134
 15 O15   0.84640 0.79072 0.28772
 16 O16   0.84837 0.29528 0.77507
 17 O17   0.51838 0.44066 0.67787
 18 O18   0.93183 0.53377 0.17330
 19 O19   0.46658 0.56331 0.32430
 20 O20   0.07351 0.45739 0.81379
 21 O21   0.98047 0.31545 0.56941
 22 O22   0.25041 0.54542 0.07661
 23 O23   0.03221 0.68013 0.43046
 24 O24   0.76321 0.44677 0.92375
 25 O25   0.81120 0.53240 0.71631
 26 O26   0.81830 0.02626 0.21687
 27 O27   0.52333 0.12979 0.28913
 28 O28   0.51369 0.63656 0.78236
 29 O29   0.18544 0.77409 0.67624
 30 O30   0.58774 0.86667 0.18508
 31 O31   0.12804 0.89587 0.32684
 32 O32   0.74093 0.80039 0.80922
 33 O33   0.63586 0.65152 0.57468
 34 O34   0.89980 0.86339 0.07770
 35 O35   0.70955 0.01123 0.42678
 36 O36   0.43097 0.80061 0.92031
 37 P1    0.27556 0.89799 0.67700
 38 P2    0.45943 0.22280 0.18353
 39 P3    0.37935 0.43848 0.32436
 40 P4    0.21357 0.11065 0.82202
 41 P5    0.95895 0.22487 0.67176
 42 P6    0.12246 0.55738 0.17849
 43 P7    0.04520 0.76909 0.32659
 44 P8    0.88016 0.43550 0.81702
 45 P9    0.61374 0.56247 0.67807
 46 P10   0.78210 0.88356 0.18256
 47 P11   0.72409 0.10059 0.32279
 48 P12   0.54724 0.78082 0.81477
 49 K1    0.94113 0.28534 0.09392
 50 K2    0.13980 0.14127 0.40767
 51 K3    0.19760 0.52520 0.59022
 52 K4    0.86424 0.85673 0.58723
 53 Rb1   0.73642 0.04369 0.91001
 54 Rb2   0.60851 0.61864 0.08514
 55 Rb3   0.79820 0.47105 0.40923
 56 Rb4   0.26329 0.95099 0.09143
 57 Tl1   0.53630 0.18767 0.59079
 58 Tl2   0.40305 0.37200 0.91008
 59 Tl3   0.07083 0.70154 0.90425
 60 Tl4   0.45902 0.80886 0.41051
```

| Site | Atoms in the cell | Neighbours (within 1.2 times either atom's nearest, as they are or scaled by covalent radii, with no atom but hydrogen between; a cation among anions lists only those) |
| --- | --- | --- |
| O1 | 1 | 2 P at 1.61 Å; 1 K at 3.15 Å |
| O2 | 1 | 2 P at 1.62–1.62 Å; 1 Rb at 3.12 Å |
| O3 | 1 | 2 P at 1.61 Å; 1 Rb at 3.15 Å |
| O4 | 1 | 2 P at 1.61–1.62 Å; 1 Tl at 3.13 Å |
| O5 | 1 | 1 P at 1.49 Å; 1 K at 2.78 Å; 1 Tl at 2.90 Å; 1 Rb at 2.99 Å |
| O6 | 1 | 1 P at 1.49 Å; 2 K at 2.80–2.84 Å; 1 Rb at 2.91 Å |
| O7 | 1 | 1 P at 1.49 Å; 2 K at 2.80 Å; 1 Rb at 2.86 Å |
| O8 | 1 | 1 P at 1.49 Å; 2 Tl at 2.82–2.87 Å; 1 Rb at 2.86 Å |
| O9 | 1 | 1 P at 1.49 Å; 1 K at 2.73 Å; 2 Tl at 2.89–2.99 Å |
| O10 | 1 | 1 P at 1.49 Å; 1 Rb at 2.87 Å; 1 K at 2.88 Å; 1 Tl at 2.96 Å |
| O11 | 1 | 1 P at 1.49 Å; 2 K at 2.84–2.89 Å; 1 Tl at 2.86 Å |
| O12 | 1 | 1 P at 1.49 Å; 1 K at 2.79 Å; 2 Rb at 2.91–2.96 Å |
| O13 | 1 | 2 P at 1.61–1.62 Å; 1 Tl at 3.13 Å |
| O14 | 1 | 2 P at 1.62 Å; 1 Rb at 3.06 Å |
| O15 | 1 | 2 P at 1.62 Å; 1 Tl at 3.15 Å |
| O16 | 1 | 2 P at 1.61–1.62 Å; 1 Rb at 3.07 Å |
| O17 | 1 | 1 P at 1.49 Å; 1 K at 2.81 Å; 2 Tl at 2.87–2.89 Å |
| O18 | 1 | 1 P at 1.49 Å; 1 K at 2.81 Å; 2 Rb at 2.83–2.93 Å |
| O19 | 1 | 1 P at 1.49 Å; 1 Tl at 2.82 Å; 2 Rb at 2.89–2.97 Å |
| O20 | 1 | 1 P at 1.49 Å; 1 K at 2.79 Å; 2 Tl at 2.83–2.92 Å |
| O21 | 1 | 1 P at 1.48 Å; 1 Rb at 2.82 Å; 2 K at 2.84–2.88 Å |
| O22 | 1 | 1 P at 1.49 Å; 1 Rb at 2.87 Å; 2 Tl at 2.90–2.91 Å |
| O23 | 1 | 1 P at 1.48 Å; 2 K at 2.75–2.88 Å; 1 Rb at 2.92 Å |
| O24 | 1 | 1 P at 1.49 Å; 1 Rb at 2.85 Å; 1 Tl at 2.90 Å; 1 K at 2.92 Å |
| O25 | 1 | 2 P at 1.61 Å; 1 K at 3.16 Å |
| O26 | 1 | 2 P at 1.61–1.62 Å; 1 K at 3.11 Å |
| O27 | 1 | 2 P at 1.62 Å; 1 K at 3.11 Å |
| O28 | 1 | 2 P at 1.62 Å; 1 Tl at 3.15 Å |
| O29 | 1 | 1 P at 1.49 Å; 2 K at 2.82–2.85 Å; 1 Tl at 2.83 Å |
| O30 | 1 | 1 P at 1.49 Å; 1 Tl at 2.80 Å; 2 Rb at 2.87–2.91 Å |
| O31 | 1 | 1 P at 1.49 Å; 1 K at 2.80 Å; 1 Tl at 2.86 Å; 1 Rb at 2.92 Å |
| O32 | 1 | 1 P at 1.49 Å; 1 K at 2.75 Å; 1 Rb at 2.88 Å; 1 Tl at 2.95 Å |
| O33 | 1 | 1 P at 1.48 Å; 1 K at 2.84 Å; 1 Tl at 2.84 Å; 1 Rb at 2.96 Å |
| O34 | 1 | 1 P at 1.49 Å; 1 Tl at 2.93 Å; 2 Rb at 2.95–2.97 Å |
| O35 | 1 | 1 P at 1.49 Å; 1 K at 2.71 Å; 2 Tl at 2.93–2.95 Å |
| O36 | 1 | 1 P at 1.49 Å; 2 Rb at 2.83–2.99 Å; 1 Tl at 2.99 Å |
| P1 | 1 | 4 O at 1.49–1.62 Å |
| P2 | 1 | 4 O at 1.49–1.62 Å |
| P3 | 1 | 4 O at 1.49–1.62 Å |
| P4 | 1 | 4 O at 1.49–1.61 Å |
| P5 | 1 | 4 O at 1.48–1.62 Å |
| P6 | 1 | 4 O at 1.49–1.62 Å |
| P7 | 1 | 4 O at 1.48–1.62 Å |
| P8 | 1 | 4 O at 1.49–1.61 Å |
| P9 | 1 | 4 O at 1.48–1.62 Å |
| P10 | 1 | 4 O at 1.49–1.62 Å |
| P11 | 1 | 4 O at 1.49–1.62 Å |
| P12 | 1 | 4 O at 1.49–1.62 Å |
| K1 | 1 | 7 O at 2.79–3.11 Å |
| K2 | 1 | 7 O at 2.73–3.11 Å |
| K3 | 1 | 7 O at 2.75–3.16 Å |
| K4 | 1 | 7 O at 2.71–3.15 Å |
| Rb1 | 1 | 7 O at 2.86–3.07 Å |
| Rb2 | 1 | 7 O at 2.83–3.12 Å |
| Rb3 | 1 | 7 O at 2.82–3.15 Å |
| Rb4 | 1 | 7 O at 2.83–3.06 Å |
| Tl1 | 1 | 7 O at 2.86–3.13 Å |
| Tl2 | 1 | 7 O at 2.82–3.15 Å |
| Tl3 | 1 | 7 O at 2.83–3.13 Å |
| Tl4 | 1 | 7 O at 2.80–3.15 Å |

The main mesh makes the crystal repeat after at least 11.9 Å, with 4 k-points. On it r²SCAN-L's least direct gap is 5.23 eV. VASP's susceptibility, in 10⁻⁶ cm³ per mole of cells, and its tensors, in ppm, are:

```
Approximate magnetic susceptibility, vGv (10^-6 cm^3/mole)
     1       -533.124139          1.316793         -1.111576
     2          0.786556       -534.115373         -0.680490
     3         -0.526641         -0.737663       -534.373433

CSA tensor (J. Mason, Solid State Nucl. Magn. Reson. 2, 285 (1993))
  for chemical shielding  (including the isotropic core contribution)
  BDIR labels direction of applied magnetic field (i.e. B0)
  For BDIR==1, B0 along x-axis, etc.
  Induced field listed along cartesian directions for each BDIR
 ------------------------------------------------------------------------------------------
                 EXCLUDING G=0 CONTRIBUTION              INCLUDING G=0 CONTRIBUTION
 ------------------------------------------------------------------------------------------
  ion  BDIR            X           Y           Z                X           Y           Z
          (   iso_shield        span        skew ) (   iso_shield        span        skew )
 ------------------------------------------------------------------------------------------
    1     1     150.4024    -18.8839     43.7615         160.5136    -18.8971     43.7666
          2     -16.9996    100.1161    -21.2102         -17.0116    110.2558    -21.1667
          3      48.3399    -25.5332    132.3847          48.3489    -25.5226    142.5252
          (     127.6344    110.3767      0.7637 ) (     137.7649    110.3377      0.7649 )
    2     1      93.4887      3.1477     -5.7984         103.5999      3.1345     -5.7933
          2      -0.1069    156.3473     47.0550          -0.1190    166.4871     47.0986
          3      -6.2550     51.1341    136.2885          -6.2460     51.1447    146.4290
          (     128.7082    107.4770      0.7842 ) (     138.8387    107.5186      0.7848 )
    3     1     146.8643    -23.7292     44.2813         156.9755    -23.7424     44.2864
          2     -19.0261    102.4808    -21.8258         -19.0382    112.6206    -21.7823
          3      46.2330    -25.6168    138.1159          46.2420    -25.6062    148.2564
          (     129.1537    107.9393      0.8539 ) (     139.2842    107.9021      0.8550 )
    4     1      89.3652      9.8279     -3.3543          99.4764      9.8147     -3.3492
          2       5.1057    152.0322     46.0035           5.0936    162.1719     46.0470
          3      -6.7019     49.1655    134.1824          -6.6929     49.1761    144.3229
          (     125.1933    108.6331      0.6669 ) (     135.3237    108.6745      0.6675 )
    5     1     145.4713     21.5595      1.5120         155.5825     21.5462      1.5171
          2      16.9130    150.8788     -1.2528          16.9010    161.0185     -1.2093
          3      -5.8442    -12.9092    114.2240          -5.8352    -12.8986    124.3645
          (     136.8580     55.6285      0.4072 ) (     146.9885     55.5869      0.4075 )
    6     1     181.7716      9.5691      1.2389         191.8828      9.5559      1.2440
          2      11.9896    133.6854     -6.5307          11.9776    143.8252     -6.4872
          3     -10.2815     -9.0125    132.9114         -10.2725     -9.0019    143.0519
          (     149.4562     59.6280      0.5558 ) (     159.5866     59.5651      0.5569 )
    7     1     138.1911     25.4626     -8.8672         148.3023     25.4494     -8.8621
          2      27.7043    171.4005      5.2125          27.6922    181.5402      5.2560
          3     -14.4338     -3.7164    131.4567         -14.4248     -3.7058    141.5972
          (     147.0161     70.5532      0.3668 ) (     157.1466     70.5441      0.3661 )
    8     1     155.6061      5.4487      0.2266         165.7173      5.4355      0.2317
          2       7.7016    111.7423     -1.1223           7.6895    121.8820     -1.0788
          3     -14.4353     -0.8850    110.4018         -14.4263     -0.8744    120.5424
          (     125.9167     48.3482      0.9393 ) (     136.0472     48.3125      0.9391 )
    9     1     112.6277      9.7042     -9.8759         122.7389      9.6909     -9.8708
          2       5.7186    137.7848    -27.6304           5.7065    147.9246    -27.5869
          3      -5.2225    -24.2828    141.2349          -5.2135    -24.2722    151.3755
          (     130.5492     57.1926      0.8908 ) (     140.6796     57.1817      0.8892 )
   10     1     135.7706    -11.2172    -31.6674         145.8817    -11.2304    -31.6623
          2      -2.2858    121.8707     -3.8760          -2.2978    132.0104     -3.8325
          3     -25.3937      4.1146    158.8587         -25.3847      4.1252    168.9992
          (     138.8333     65.3630      0.6284 ) (     148.9638     65.3589      0.6284 )
   11     1     127.7765      1.2662     -6.6586         137.8877      1.2530     -6.6535
          2      -3.2541    136.9594    -42.1493          -3.2662    147.0992    -42.1058
          3       2.9775    -37.9645    161.1249           2.9864    -37.9539    171.2655
          (     141.9536     83.8648      0.5014 ) (     152.0841     83.8144      0.5023 )
   12     1     149.6175     -2.1206    -37.7496         159.7287     -2.1338    -37.7445
          2       2.7230    126.6163      4.0892           2.7110    136.7560      4.1327
          3     -26.2882      9.6952    154.7777         -26.2792      9.7058    164.9182
          (     143.6705     67.3515      0.6577 ) (     153.8010     67.3507      0.6573 )
   13     1     145.7767    -19.9825     44.1084         155.8879    -19.9957     44.1135
          2     -16.3601     98.9136    -20.1136         -16.3721    109.0533    -20.0701
          3      43.1604    -23.4062    136.1540          43.1694    -23.3956    146.2945
          (     126.9481    104.4968      0.8055 ) (     137.0786    104.4603      0.8066 )
   14     1      96.7199      2.2873     -3.7466         106.8311      2.2741     -3.7415
          2      -2.2105    154.5178     48.1037          -2.2226    164.6575     48.1472
          3      -6.4811     50.3755    139.8823          -6.4721     50.3861    150.0228
          (     130.3733    103.9913      0.8493 ) (     140.5038    104.0327      0.8499 )
   15     1     150.0182    -21.5391     41.0182         160.1294    -21.5523     41.0233
          2     -18.3857     96.0232    -21.9628         -18.3978    106.1630    -21.9193
          3      43.8719    -23.3972    134.4053          43.8809    -23.3866    144.5459
          (     126.8156    108.9428      0.7247 ) (     136.9461    108.9097      0.7256 )
   16     1      96.5356      3.1903     -3.0367         106.6468      3.1770     -3.0316
          2       0.8261    150.1284     50.4277           0.8141    160.2681     50.4712
          3      -7.9808     51.9486    132.3950          -7.9718     51.9592    142.5355
          (     126.3530    106.9257      0.7541 ) (     136.4835    106.9683      0.7546 )
   17     1     135.9410     29.7606     -7.5821         146.0522     29.7474     -7.5770
          2      22.2098    148.3966      3.4216          22.1978    158.5364      3.4651
          3     -12.6926     -3.0741    122.7108         -12.6836     -3.0635    132.8513
          (     135.6828     59.6749      0.4216 ) (     145.8133     59.6586      0.4204 )
   18     1     183.0043      9.1625      3.7254         193.1155      9.1493      3.7305
          2       8.0167    126.9371     -6.9457           8.0046    137.0769     -6.9022
          3      -8.0879    -11.5288    129.4312          -8.0789    -11.5182    139.5717
          (     146.4576     66.0687      0.4568 ) (     156.5880     66.0083      0.4578 )
   19     1     133.0117     26.7242     -8.7210         143.1229     26.7110     -8.7159
          2      21.8352    167.3207      6.7894          21.8231    177.4604      6.8329
          3      -9.9616     -0.2607    117.9699          -9.9526     -0.2501    128.1104
          (     139.4341     70.6122      0.4407 ) (     149.5646     70.6053      0.4403 )
   20     1     161.6629      7.9332     -2.5350         171.7741      7.9200     -2.5299
          2      12.7873    119.5081     -6.9473          12.7753    129.6478     -6.9038
          3      -7.4199     -1.1568    107.2822          -7.4109     -1.1462    117.4227
          (     129.4844     58.6588      0.5972 ) (     139.6149     58.6093      0.5976 )
   21     1     135.9620      6.3569     -7.5592         146.0732      6.3437     -7.5541
          2       3.0248    146.3798    -44.9874           3.0127    156.5195    -44.9439
          3      -0.1710    -36.5443    155.8591          -0.1620    -36.5337    165.9997
          (     146.0670     82.7499      0.3881 ) (     156.1975     82.6931      0.3890 )
   22     1     130.8463     -8.5977    -32.6840         140.9575     -8.6109    -32.6789
          2      -0.5659    111.3049      4.1115          -0.5780    121.4447      4.1550
          3     -29.0098      9.8836    140.6998         -29.0009      9.8943    150.8403
          (     127.6170     63.8757      0.8140 ) (     137.7475     63.8771      0.8139 )
   23     1     135.0260     11.0458     -8.5897         145.1372     11.0325     -8.5846
          2       5.7994    144.9631    -40.4605           5.7873    155.1028    -40.4170
          3      -0.2026    -31.4500    156.0470          -0.1936    -31.4394    166.1875
          (     145.3453     74.8330      0.4479 ) (     155.4758     74.7752      0.4489 )
   24     1     147.0051      3.7307    -41.3807         157.1163      3.7174    -41.3756
          2       6.5306    120.5036      7.3569           6.5185    130.6433      7.4004
          3     -30.5648     12.5791    143.9971         -30.5558     12.5897    154.1376
          (     137.1686     78.7848      0.3896 ) (     147.2991     78.7808      0.3891 )
   25     1     152.7658    -23.9251     46.4826         162.8770    -23.9383     46.4877
          2     -18.9227    103.0973    -22.2872         -18.9348    113.2370    -22.2437
          3      48.3127    -27.1086    134.3402          48.3217    -27.0980    144.4807
          (     130.0677    113.7372      0.8126 ) (     140.1982    113.6976      0.8138 )
   26     1      94.7748      7.9831     -2.0577         104.8860      7.9699     -2.0526
          2       3.8748    158.4980     48.6799           3.8627    168.6377     48.7234
          3      -3.8165     52.6082    137.8981          -3.8075     52.6188    148.0387
          (     130.3903    110.4313      0.7794 ) (     140.5208    110.4719      0.7799 )
   27     1     147.1552    -20.8566     43.9613         157.2664    -20.8698     43.9664
          2     -19.4455    100.5070    -23.3099         -19.4575    110.6467    -23.2664
          3      47.5144    -26.2397    135.6371          47.5234    -26.2290    145.7776
          (     127.7664    110.5246      0.7981 ) (     137.8969    110.4857      0.7992 )
   28     1      92.2297      6.3601     -4.1636         102.3409      6.3469     -4.1585
          2       3.9352    154.9163     47.2406           3.9232    165.0560     47.2841
          3      -6.9005     51.1744    127.3784          -6.8915     51.1850    137.5190
          (     124.8415    108.7104      0.7205 ) (     134.9719    108.7504      0.7211 )
   29     1     126.1728     26.6114    -12.6644         136.2840     26.5982    -12.6593
          2      26.9818    147.1099     -3.2655          26.9697    157.2496     -3.2220
          3     -15.3031     -9.9046    135.5140         -15.2941     -9.8940    145.6545
          (     136.2655     65.0180      0.1697 ) (     146.3960     64.9944      0.1683 )
   30     1     164.1949      4.6612     -6.2241         174.3061      4.6479     -6.2190
          2       8.0346    110.1360     -8.8433           8.0226    120.2757     -8.7998
          3     -12.2927     -9.1458    129.5611         -12.2837     -9.1351    139.7017
          (     134.6307     61.2597      0.2438 ) (     144.7612     61.2062      0.2441 )
   31     1     143.7376     23.7045     -3.5876         153.8488     23.6912     -3.5825
          2      17.0424    148.1504     -4.3272          17.0304    158.2901     -4.2837
          3      -5.3504    -14.1045    114.6093          -5.3414    -14.0939    124.7498
          (     135.4991     56.0323      0.5069 ) (     145.6296     55.9849      0.5074 )
   32     1     178.9342      4.5814      4.3756         189.0454      4.5682      4.3807
          2       6.5153    119.7807     -9.1073           6.5032    129.9204     -9.0638
          3      -5.1752     -9.4542    122.8044          -5.1662     -9.4436    132.9449
          (     140.5064     67.8260      0.4475 ) (     150.6369     67.7676      0.4486 )
   33     1     121.2220      0.7797     -6.2925         131.3332      0.7665     -6.2874
          2      -2.5537    135.6849    -41.5752          -2.5658    145.8246    -41.5317
          3       2.6119    -37.9020    157.1146           2.6209    -37.8914    167.2551
          (     138.0072     82.5339      0.6031 ) (     148.1376     82.4835      0.6041 )
   34     1     134.8649     -8.4499    -38.1453         144.9761     -8.4631    -38.1402
          2      -2.3604    121.1090      7.2595          -2.3724    131.2487      7.3030
          3     -30.2370     14.4781    159.8710         -30.2280     14.4887    170.0115
          (     138.6149     75.4112      0.7698 ) (     148.7454     75.4202      0.7698 )
   35     1     118.7434     10.9844    -14.7372         128.8546     10.9712    -14.7321
          2       4.2304    139.2367    -25.7644           4.2183    149.3765    -25.7209
          3      -4.7803    -23.8679    146.1254          -4.7713    -23.8573    156.2660
          (     134.7019     55.0812      0.9186 ) (     144.8323     55.0686      0.9169 )
   36     1     140.9087     -1.6130    -32.0933         151.0199     -1.6263    -32.0882
          2       2.8160    120.8439      3.6188           2.8039    130.9836      3.6623
          3     -29.2147     10.1890    155.0549         -29.2057     10.1996    165.1954
          (     138.9358     66.5399      0.6913 ) (     149.0663     66.5415      0.6909 )
   37     1     258.6725     82.1715    -11.8796         268.7837     82.1583    -11.8745
          2      64.6950    399.5794    -80.8763          64.6829    409.7192    -80.8328
          3      -4.4432    -91.1974    313.0496          -4.4342    -91.1868    323.1902
          (     323.7672    257.0976      0.5017 ) (     333.8977    257.0681      0.5016 )
   38     1     431.6183     -0.1768    -78.9370         441.7295     -0.1900    -78.9319
          2      21.9608    221.1178     13.1234          21.9487    231.2575     13.1669
          3     -86.4693     24.5208    315.1345         -86.4603     24.5314    325.2750
          (     322.6235    261.4050      0.4868 ) (     332.7540    261.3884      0.4866 )
   39     1     253.2387     87.3454    -19.7443         263.3499     87.3321    -19.7391
          2      67.7148    396.1428    -82.0282          67.7027    406.2826    -81.9847
          3     -11.2312    -89.0547    325.3366         -11.2222    -89.0441    335.4771
          (     324.9060    263.5234      0.4762 ) (     335.0365    263.4972      0.4760 )
   40     1     421.0470    -11.1866    -80.2165         431.1582    -11.1998    -80.2114
          2       8.7060    227.4444     17.0536           8.6940    237.5841     17.0971
          3     -88.7455     28.5508    326.0282         -88.7365     28.5614    336.1688
          (     324.8399    250.7597      0.5000 ) (     334.9704    250.7475      0.4998 )
   41     1     250.0160     88.1262    -20.7071         260.1272     88.1129    -20.7020
          2      67.5823    404.2104    -81.6555          67.5703    414.3501    -81.6120
          3     -12.9925    -91.2654    319.6559         -12.9835    -91.2548    329.7964
          (     324.6274    269.4396      0.5197 ) (     334.7579    269.4156      0.5195 )
   42     1     439.6318      6.5475    -73.6974         449.7430      6.5343    -73.6923
          2      25.8463    226.1906     10.1041          25.8343    236.3303     10.1476
          3     -81.6354     19.6992    312.4177         -81.6264     19.7098    322.5582
          (     326.0800    258.0623      0.5017 ) (     336.2105    258.0430      0.5014 )
   43     1     248.9741     80.8989    -17.7599         259.0853     80.8857    -17.7548
          2      58.5856    398.5002    -82.0777          58.5736    408.6399    -82.0342
          3      -9.8687    -93.8945    324.7372          -9.8597    -93.8839    334.8778
          (     324.0705    260.0219      0.5131 ) (     334.2010    259.9977      0.5129 )
   44     1     415.9895     -0.7826    -83.9462         426.1007     -0.7958    -83.9411
          2      19.8673    222.4612      7.3581          19.8552    232.6010      7.4016
          3     -88.3515     19.7999    332.1362         -88.3425     19.8105    342.2767
          (     323.5290    251.9688      0.4849 ) (     333.6594    251.9502      0.4847 )
   45     1     260.0202     90.3695    -20.1351         270.1314     90.3563    -20.1299
          2      71.4692    389.9268    -82.9636          71.4572    400.0665    -82.9201
          3     -11.9834    -92.2506    325.1275         -11.9744    -92.2400    335.2681
          (     325.0248    263.7324      0.4756 ) (     335.1553    263.7020      0.4754 )
   46     1     421.7882    -11.5523    -83.0243         431.8994    -11.5655    -83.0192
          2       8.6634    223.2574     19.5389           8.6514    233.3971     19.5825
          3     -91.0482     29.6010    326.7189         -91.0392     29.6116    336.8594
          (     323.9215    258.6509      0.4858 ) (     334.0520    258.6392      0.4856 )
   47     1     260.1422     88.1978    -17.1349         270.2534     88.1845    -17.1298
          2      70.1120    391.4812    -80.6523          70.0999    401.6210    -80.6088
          3      -8.2874    -91.5583    316.9379          -8.2784    -91.5477    327.0785
          (     322.8538    259.6613      0.4854 ) (     332.9843    259.6303      0.4853 )
   48     1     424.3413     -4.2422    -86.6462         434.4525     -4.2554    -86.6411
          2      12.9769    222.5321     16.3571          12.9648    232.6719     16.4007
          3     -92.1843     27.6165    326.7028         -92.1753     27.6271    336.8433
          (     324.5254    262.8808      0.4942 ) (     334.6559    262.8671      0.4940 )
   49     1    1221.4623     -3.7620      0.7964        1231.5735     -3.7752      0.8015
          2      -3.3706   1218.2020      4.2568          -3.3826   1228.3417      4.3003
          3       0.1473      4.5117   1220.5936           0.1563      4.5224   1230.7341
          (    1220.0859     11.5537     -0.3842 ) (    1230.2164     11.6043     -0.3829 )
   50     1    1206.8527     -0.4739      6.2655        1216.9639     -0.4871      6.2706
          2      -0.9716   1215.2750     -0.6853          -0.9837   1225.4148     -0.6418
          3       7.2387     -2.1755   1213.5977           7.2477     -2.1649   1223.7382
          (    1211.9085     15.8750     -0.4894 ) (    1222.0390     15.8875     -0.4930 )
   51     1    1209.1245     -3.3870      5.7354        1219.2357     -3.4002      5.7406
          2      -4.4593   1214.1849     -2.4030          -4.4713   1224.3246     -2.3595
          3       6.2586     -3.4658   1215.9099           6.2676     -3.4552   1226.0505
          (    1213.0731     16.9176      0.1891 ) (    1223.2036     16.9406      0.1828 )
   52     1    1204.1405     -2.6322      5.8570        1214.2517     -2.6454      5.8621
          2      -3.7658   1208.0572     -2.1597          -3.7779   1218.1970     -2.1162
          3       6.1221     -3.6592   1212.0946           6.1311     -3.6486   1222.2352
          (    1208.0974     16.5603      0.2830 ) (    1218.2279     16.5844      0.2768 )
   53     1    3175.3600    -14.0816      9.6208        3185.4711    -14.0949      9.6259
          2     -12.4696   3157.9632     11.6108         -12.4817   3168.1030     11.6543
          3       8.2016     12.3883   3157.8697           8.2106     12.3989   3168.0102
          (    3163.7310     43.7066     -0.3842 ) (    3173.8614     43.7293     -0.3863 )
   54     1    3169.7540     -8.2710      6.7722        3179.8652     -8.2842      6.7773
          2      -7.8328   3154.9418     15.7316          -7.8448   3165.0815     15.7751
          3       2.2780     18.9941   3148.1264           2.2870     19.0047   3158.2669
          (    3157.6074     42.0943     -0.6689 ) (    3167.7379     42.1236     -0.6696 )
   55     1    3152.9245     -6.6015     11.2552        3163.0357     -6.6147     11.2603
          2      -5.2747   3171.2168     -1.1053          -5.2868   3181.3565     -1.0618
          3      13.6479     -3.6998   3150.9366          13.6569     -3.6892   3161.0771
          (    3158.3593     35.5448     -0.2220 ) (    3168.4898     35.5612     -0.2231 )
   56     1    3171.3020    -10.3123      3.4759        3181.4132    -10.3255      3.4810
          2     -11.0733   3157.0747      7.4541         -11.0854   3167.2144      7.4976
          3       3.1848      8.6288   3168.7201           3.1937      8.6394   3178.8606
          (    3165.6989     29.4035     -0.6602 ) (    3175.8294     29.4298     -0.6618 )
   57     1   10118.8567      9.1510      9.0482       10128.9679      9.1378      9.0533
          2      -3.3069  10158.5551     23.4389          -3.3189  10168.6948     23.4824
          3      16.1278     15.4691  10148.8383          16.1368     15.4797  10158.9788
          (   10142.0834     61.7405      0.2552 ) (   10152.2138     61.7975      0.2554 )
   58     1   10095.5232    -22.8123     34.4476       10105.6344    -22.8255     34.4527
          2      -6.5617  10098.4218     42.0824          -6.5737  10108.5615     42.1259
          3      23.6495     51.0911  10120.3824          23.6585     51.1017  10130.5229
          (   10104.7758    116.5556     -0.1272 ) (   10114.9063    116.6171     -0.1271 )
   59     1   10100.0644    -25.4377     43.2093       10110.1756    -25.4509     43.2144
          2     -15.6828  10116.2426      8.4730         -15.6949  10126.3823      8.5165
          3      39.1089     17.0705  10178.4585          39.1179     17.0811  10188.5991
          (   10131.5885    126.2648      0.0739 ) (   10141.7190    126.3094      0.0734 )
   60     1   10076.8709      4.0506     11.7405       10086.9821      4.0374     11.7457
          2      -7.3416  10114.5162     18.6986          -7.3537  10124.6559     18.7421
          3      24.7526      8.9673  10140.9552          24.7616      8.9779  10151.0957
          (   10110.7807     79.0969      0.0124 ) (   10120.9112     79.1485      0.0124 )
```

The susceptibility's mean is -533.9. For a cell of 930.0 Å³ that is -0.953×10⁻⁶ by volume, so the sample's own field adds −(8π/3) × (-0.953) = 7.99 ppm. Atom 1's tensor without that term has the diagonal 150.40, 100.12, 132.38, whose mean is 127.63. With the term, and averaged over like atoms, O1 has 135.62 ppm. Like atoms differ by at most 0.00 ppm before they are averaged.

| Site | σ₁₁ | σ₂₂ | σ₃₃ | Isotropic |
| --- | --- | --- | --- | --- |
| O1 | 94.5 | 107.5 | 204.9 | 135.6 |
| O2 | 97.0 | 108.6 | 204.5 | 136.7 |
| O3 | 98.5 | 106.4 | 206.5 | 137.1 |
| O4 | 90.9 | 109.0 | 199.6 | 133.2 |
| O5 | 120.8 | 137.3 | 176.4 | 144.8 |
| O6 | 133.2 | 146.4 | 192.8 | 157.4 |
| O7 | 124.1 | 146.4 | 194.6 | 155.0 |
| O8 | 117.3 | 118.8 | 165.6 | 133.9 |
| O9 | 118.4 | 121.6 | 175.6 | 138.5 |
| O10 | 121.0 | 133.1 | 186.3 | 146.8 |
| O11 | 115.0 | 135.9 | 198.9 | 149.9 |
| O12 | 125.4 | 136.9 | 192.7 | 151.7 |
| O13 | 96.7 | 106.9 | 201.2 | 134.9 |
| O14 | 101.1 | 108.9 | 205.1 | 138.4 |
| O15 | 93.5 | 108.5 | 202.4 | 134.8 |
| O16 | 94.3 | 107.4 | 201.3 | 134.3 |
| O17 | 118.0 | 135.3 | 177.7 | 143.7 |
| O18 | 126.5 | 144.4 | 192.5 | 154.4 |
| O19 | 117.3 | 137.0 | 187.9 | 147.4 |
| O20 | 114.0 | 125.8 | 172.6 | 137.5 |
| O21 | 118.0 | 143.3 | 200.8 | 154.1 |
| O22 | 112.3 | 118.3 | 176.2 | 135.6 |
| O23 | 121.5 | 142.2 | 196.3 | 153.3 |
| O24 | 110.9 | 134.9 | 189.7 | 145.2 |
| O25 | 96.6 | 107.2 | 210.3 | 138.1 |
| O26 | 97.5 | 109.7 | 208.0 | 138.4 |
| O27 | 95.2 | 106.3 | 205.7 | 135.8 |
| O28 | 91.5 | 106.7 | 200.3 | 132.8 |
| O29 | 113.6 | 140.6 | 178.6 | 144.3 |
| O30 | 114.5 | 137.6 | 175.7 | 142.6 |
| O31 | 120.2 | 134.0 | 176.2 | 143.5 |
| O32 | 119.7 | 138.4 | 187.4 | 148.5 |
| O33 | 113.0 | 129.4 | 195.6 | 146.0 |
| O34 | 118.6 | 127.2 | 194.0 | 146.6 |
| O35 | 123.6 | 125.8 | 178.6 | 142.7 |
| O36 | 121.3 | 131.6 | 187.8 | 146.9 |
| P1 | 224.7 | 288.8 | 481.8 | 331.8 |
| P2 | 221.1 | 288.2 | 482.5 | 330.6 |
| P3 | 222.1 | 291.1 | 485.6 | 332.9 |
| P4 | 228.3 | 291.0 | 479.1 | 332.8 |
| P5 | 221.2 | 286.0 | 490.7 | 332.6 |
| P6 | 226.6 | 290.9 | 484.7 | 334.1 |
| P7 | 224.3 | 287.6 | 484.3 | 332.1 |
| P8 | 225.9 | 290.8 | 477.8 | 331.5 |
| P9 | 222.1 | 291.2 | 485.8 | 333.0 |
| P10 | 223.5 | 290.0 | 482.2 | 331.9 |
| P11 | 222.0 | 288.8 | 481.7 | 330.8 |
| P12 | 222.7 | 289.2 | 485.6 | 332.5 |
| K1 | 1221.5 | 1229.6 | 1233.1 | 1228.1 |
| K2 | 1210.6 | 1222.5 | 1226.5 | 1219.9 |
| K3 | 1213.1 | 1220.0 | 1230.1 | 1221.1 |
| K4 | 1208.6 | 1214.5 | 1225.2 | 1216.1 |
| Rb1 | 3147.0 | 3177.3 | 3190.8 | 3171.7 |
| Rb2 | 3139.8 | 3175.0 | 3182.0 | 3165.6 |
| Rb3 | 3147.2 | 3169.0 | 3182.8 | 3166.3 |
| Rb4 | 3155.7 | 3180.2 | 3185.2 | 3173.7 |
| Tl1 | 10121.8 | 10144.8 | 10183.6 | 10150.1 |
| Tl2 | 10052.0 | 10117.7 | 10168.6 | 10112.8 |
| Tl3 | 10078.0 | 10136.5 | 10204.3 | 10139.6 |
| Tl4 | 10079.4 | 10118.4 | 10158.5 | 10118.8 |

The coarser mesh makes the crystal repeat after at least 10.4 Å, with 2 k-points. On it r²SCAN-L's least direct gap is 5.18 eV. VASP's susceptibility, in 10⁻⁶ cm³ per mole of cells, and its tensors, in ppm, are:

```
Approximate magnetic susceptibility, vGv (10^-6 cm^3/mole)
     1       -532.048136          0.909874         -1.901851
     2          1.188989       -533.343600         -0.046279
     3         -1.549244          0.203210       -537.353622

CSA tensor (J. Mason, Solid State Nucl. Magn. Reson. 2, 285 (1993))
  for chemical shielding  (including the isotropic core contribution)
  BDIR labels direction of applied magnetic field (i.e. B0)
  For BDIR==1, B0 along x-axis, etc.
  Induced field listed along cartesian directions for each BDIR
 ------------------------------------------------------------------------------------------
                 EXCLUDING G=0 CONTRIBUTION              INCLUDING G=0 CONTRIBUTION
 ------------------------------------------------------------------------------------------
  ion  BDIR            X           Y           Z                X           Y           Z
          (   iso_shield        span        skew ) (   iso_shield        span        skew )
 ------------------------------------------------------------------------------------------
    1     1     142.8254    -21.0463     44.4370         152.9113    -21.0172     44.4543
          2     -15.5853    100.1579    -20.5084         -15.5994    110.2875    -20.5013
          3      48.1120    -27.1645    128.8083          48.1114    -27.1677    138.9916
          (     123.9305    108.1248      0.7816 ) (     134.0635    108.1131      0.7820 )
    2     1      85.3168     -1.8254      3.6023          95.4028     -1.7962      3.6196
          2       0.4278    157.1649     45.0969           0.4137    167.2944     45.1040
          3      -3.9328     53.1948    137.1683          -3.9334     53.1916    147.3516
          (     126.5500    112.0183      0.7908 ) (     136.6830    112.0850      0.7896 )
    3     1     148.6278    -24.4397     44.3194         158.7138    -24.4105     44.3367
          2     -19.7232    102.5070    -22.2820         -19.7373    112.6365    -22.2749
          3      45.4497    -24.4347    138.3524          45.4491    -24.4380    148.5357
          (     129.8290    108.2883      0.8479 ) (     139.9620    108.2800      0.8482 )
    4     1      91.0048      2.6574     -7.2993         101.0907      2.6865     -7.2820
          2       6.1806    152.0618     45.5015           6.1665    162.1914     45.5086
          3     -14.8599     52.6953    125.1440         -14.8606     52.6920    135.3273
          (     122.7369    111.9168      0.5856 ) (     132.8698    111.9353      0.5859 )
    5     1     145.2649     20.4586      1.9335         155.3508     20.4878      1.9508
          2      17.1969    151.3229     -1.4945          17.1828    161.4525     -1.4874
          3      -2.6663    -13.3136    112.5231          -2.6669    -13.3169    122.7064
          (     136.3703     57.1890      0.3176 ) (     146.5032     57.1297      0.3195 )
    6     1     185.7297      9.5655      1.1774         195.8157      9.5947      1.1947
          2      11.2930    134.2572     -6.2366          11.2789    144.3868     -6.2295
          3     -11.6294     -9.2076    134.1428         -11.6300     -9.2109    144.3261
          (     151.3766     62.3544      0.5795 ) (     161.5095     62.2906      0.5790 )
    7     1     137.7875     25.6974     -8.5207         147.8734     25.7265     -8.5034
          2      28.0773    171.3922      5.4283          28.0632    181.5217      5.4354
          3     -16.4592     -5.1273    132.2415         -16.4598     -5.1305    142.4248
          (     147.1404     71.5006      0.3414 ) (     157.2733     71.5010      0.3407 )
    8     1     144.9815      6.5498      2.7918         155.0674      6.5790      2.8091
          2       8.1089    111.3282     -0.7231           8.0948    121.4577     -0.7160
          3     -17.8017     -0.7699    110.5834         -17.8023     -0.7732    120.7667
          (     122.2977     39.4340      0.9125 ) (     132.4306     39.3623      0.9132 )
    9     1     100.2241      7.7135     -0.3792         110.3101      7.7427     -0.3619
          2       6.1018    140.7656    -26.9169           6.0877    150.8951    -26.9098
          3       1.6158    -33.9696    133.1825           1.6152    -33.9729    143.3658
          (     124.7241     70.8565      0.6637 ) (     134.8570     70.9144      0.6622 )
   10     1     119.3235    -21.6444    -23.6619         129.4094    -21.6153    -23.6446
          2       0.2534    123.8441     -5.3821           0.2393    133.9737     -5.3750
          3     -27.8699      3.1338    161.7482         -27.8705      3.1305    171.9315
          (     134.9719     71.8371      0.2738 ) (     145.1049     71.8769      0.2740 )
   11     1     130.3743     -4.3661     -3.4138         140.4603     -4.3370     -3.3965
          2      -3.3003    137.3085    -41.7541          -3.3144    147.4381    -41.7470
          3       1.7990    -33.5563    165.9503           1.7984    -33.5596    176.1335
          (     144.5444     81.2743      0.4999 ) (     154.6773     81.2882      0.5016 )
   12     1     152.0620      0.9911    -40.3020         162.1479      1.0202    -40.2847
          2       2.1683    126.7369      4.1183           2.1542    136.8664      4.1254
          3     -27.7441     12.0814    153.2750         -27.7448     12.0781    163.4583
          (     144.0246     72.3661      0.5684 ) (     154.1576     72.3575      0.5683 )
   13     1     137.0499    -19.2336     45.0208         147.1358    -19.2045     45.0381
          2     -15.2764     98.7215    -20.0744         -15.2905    108.8510    -20.0673
          3      41.7171    -23.5465    135.2060          41.7165    -23.5498    145.3893
          (     123.6591    100.1611      0.8566 ) (     133.7920    100.1575      0.8571 )
   14     1      98.3062      4.2357     -5.9246         108.3922      4.2648     -5.9073
          2      -2.1651    153.5426     48.7026          -2.1792    163.6721     48.7098
          3      -6.7310     49.9069    143.8736          -6.7316     49.9037    154.0569
          (     131.9075    105.0974      0.7944 ) (     142.0404    105.1317      0.7944 )
   15     1     150.8622    -21.0079     41.2190         160.9482    -20.9788     41.2363
          2     -18.4261     96.1543    -21.9284         -18.4402    106.2839    -21.9213
          3      43.5852    -23.2445    135.9730          43.5845    -23.2478    146.1563
          (     127.6632    109.3909      0.7118 ) (     137.7961    109.3826      0.7120 )
   16     1      97.6749      5.0466     -2.4594         107.7609      5.0757     -2.4421
          2       0.3262    150.8496     49.7006           0.3121    160.9792     49.7077
          3      -9.7769     56.5031    126.5318          -9.7775     56.4998    136.7151
          (     125.0188    111.5845      0.6660 ) (     135.1517    111.5848      0.6671 )
   17     1     131.5934     29.9492     -6.2171         141.6794     29.9783     -6.1998
          2      22.4948    148.5388      3.1144          22.4807    158.6684      3.1216
          3     -12.9707     -1.1148    121.4816         -12.9713     -1.1181    131.6649
          (     133.8713     60.7214      0.3860 ) (     144.0042     60.7197      0.3848 )
   18     1     183.4671     10.9549      3.7506         193.5530     10.9840      3.7679
          2       8.1365    126.2674     -6.9818           8.1224    136.3970     -6.9747
          3      -8.4551    -11.0988    130.6303          -8.4557    -11.1020    140.8136
          (     146.7883     66.7265      0.4615 ) (     156.9212     66.6684      0.4606 )
   19     1     132.6848     26.3588     -6.4725         142.7708     26.3879     -6.4552
          2      21.7020    167.1935      6.8120          21.6879    177.3231      6.8191
          3     -10.5322      1.0035    118.3361         -10.5329      1.0003    128.5194
          (     139.4048     69.5836      0.4595 ) (     149.5377     69.5625      0.4600 )
   20     1     158.7974      8.4596     -3.0539         168.8834      8.4888     -3.0366
          2      13.5615    119.7042     -7.4219          13.5474    129.8338     -7.4148
          3      -7.4773     -2.5965    105.7569          -7.4779     -2.5998    115.9402
          (     128.0862     58.3175      0.5308 ) (     138.2191     58.2288      0.5319 )
   21     1     138.4702      2.7943     -5.1124         148.5562      2.8234     -5.0951
          2       3.1591    147.0616    -46.1678           3.1450    157.1912    -46.1607
          3      -0.1172    -31.9947    157.0392          -0.1179    -31.9980    167.2225
          (     147.5237     79.0966      0.3540 ) (     157.6566     79.0996      0.3557 )
   22     1     142.0720      2.3090    -38.9117         152.1579      2.3381    -38.8944
          2      -3.8928    108.7156      5.5777          -3.9069    118.8452      5.5848
          3     -31.2515      9.3579    141.4415         -31.2521      9.3546    151.6248
          (     130.7430     74.6816      0.7433 ) (     140.8760     74.6724      0.7432 )
   23     1     140.1973     10.0841     -9.0494         150.2832     10.1132     -9.0321
          2       5.6657    144.9386    -41.2550           5.6516    155.0681    -41.2479
          3      -1.4034    -26.7913    158.4719          -1.4040    -26.7945    168.6552
          (     147.8692     71.4308      0.3795 ) (     158.0022     71.4387      0.3811 )
   24     1     149.2941      7.8382    -40.7688         159.3801      7.8673    -40.7515
          2       5.4350    120.5533      7.7436           5.4209    130.6829      7.7507
          3     -31.3686     12.8618    141.0049         -31.3692     12.8585    151.1882
          (     136.9508     80.2792      0.3308 ) (     147.0837     80.2619      0.3307 )
   25     1     155.7183    -24.0526     47.1154         165.8042    -24.0235     47.1327
          2     -19.2318    103.0756    -22.9571         -19.2459    113.2051    -22.9500
          3      48.4639    -26.1974    135.4373          48.4633    -26.2007    145.6206
          (     131.4104    115.5245      0.8073 ) (     141.5433    115.5090      0.8076 )
   26     1      98.1106      8.7126     -5.4447         108.1965      8.7417     -5.4274
          2       3.7494    158.1501     49.1125           3.7353    168.2797     49.1196
          3      -4.6342     52.3639    143.1193          -4.6348     52.3607    153.3026
          (     133.1267    111.1393      0.7153 ) (     143.2596    111.1738      0.7153 )
   27     1     147.9018    -22.1396     43.0476         157.9877    -22.1105     43.0649
          2     -19.2664    100.8430    -23.4393         -19.2805    110.9726    -23.4322
          3      48.4216    -27.7313    132.8158          48.4210    -27.7345    142.9991
          (     127.1869    111.6893      0.7807 ) (     137.3198    111.6759      0.7811 )
   28     1      75.2017      3.3663      5.2425          85.2877      3.3954      5.2598
          2       5.3054    156.8489     46.2900           5.2913    166.9785     46.2971
          3      -7.3799     50.5055    122.2187          -7.3805     50.5022    132.4020
          (     118.0898    116.7034      0.7490 ) (     128.2227    116.7624      0.7480 )
   29     1     124.6910     25.2750    -10.5638         134.7770     25.3042    -10.5465
          2      29.1518    147.1628     -2.8218          29.1377    157.2923     -2.8147
          3     -20.1161    -12.0653    133.7180         -20.1167    -12.0685    143.9013
          (     135.1906     67.6215      0.2049 ) (     145.3235     67.6442      0.2031 )
   30     1     162.6086      5.0112     -7.1228         172.6946      5.0403     -7.1055
          2       8.1099    110.1867     -9.2184           8.0958    120.3162     -9.2113
          3     -14.0137    -10.4209    130.1390         -14.0143    -10.4242    140.3223
          (     134.3114     61.1473      0.2300 ) (     144.4444     61.1040      0.2284 )
   31     1     144.1060     23.8872     -3.1131         154.1919     23.9163     -3.0958
          2      17.0394    147.7696     -4.3980          17.0253    157.8991     -4.3909
          3      -3.6789    -15.3438    114.0395          -3.6796    -15.3470    124.2227
          (     135.3050     57.0212      0.4602 ) (     145.4379     56.9622      0.4622 )
   32     1     182.1875      4.7783      3.3828         192.2734      4.8075      3.4001
          2       5.6361    120.3372     -8.7206           5.6220    130.4668     -8.7135
          3      -4.9587     -8.4942    122.3532          -4.9593     -8.4975    132.5365
          (     141.6260     70.1469      0.5099 ) (     151.7589     70.0808      0.5093 )
   33     1     120.5345     -7.4480     -3.1237         130.6204     -7.4189     -3.1064
          2      -0.7719    135.2932    -43.3862          -0.7860    145.4228    -43.3791
          3       0.1900    -35.3135    159.9850           0.1894    -35.3167    170.1683
          (     138.6042     83.6504      0.6078 ) (     148.7372     83.6620      0.6094 )
   34     1     133.0963    -10.0661    -40.8554         143.1823    -10.0370    -40.8381
          2      -1.4022    122.1503      7.3219          -1.4163    132.2798      7.3290
          3     -29.2596     14.8204    159.7623         -29.2603     14.8171    169.9456
          (     138.3363     77.6145      0.7095 ) (     148.4692     77.6321      0.7095 )
   35     1     110.4700     16.4971     -7.1570         120.5559     16.5263     -7.1397
          2       4.1510    140.1450    -24.7947           4.1369    150.2745    -24.7876
          3       5.0170    -34.8385    136.5043           5.0164    -34.8418    146.6876
          (     129.0398     66.7381      0.6255 ) (     139.1727     66.7773      0.6250 )
   36     1     130.2553     -4.3176    -23.1800         140.3412     -4.2885    -23.1627
          2       3.8511    121.7058      3.4958           3.8370    131.8354      3.5030
          3     -29.0205      6.6220    151.1717         -29.0212      6.6187    161.3550
          (     134.3776     57.3624      0.6450 ) (     144.5105     57.3845      0.6448 )
   37     1     259.5673     81.3202    -11.3392         269.6533     81.3493    -11.3219
          2      64.8206    399.7154    -80.7589          64.8065    409.8449    -80.7518
          3      -4.0619    -91.1048    313.1614          -4.0626    -91.1081    323.3447
          (     324.1480    256.2574      0.4998 ) (     334.2809    256.2940      0.4994 )
   38     1     428.5936      0.2217    -78.3583         438.6795      0.2508    -78.3410
          2      21.4426    221.1403     13.2877          21.4285    231.2698     13.2948
          3     -86.8120     24.0109    315.3579         -86.8126     24.0076    325.5412
          (     321.6972    258.8910      0.4859 ) (     331.8302    258.8605      0.4855 )
   39     1     255.5966     85.4461    -19.2991         265.6826     85.4753    -19.2818
          2      67.1770    396.3251    -82.4063          67.1629    406.4547    -82.3991
          3     -12.9803    -87.1163    325.7607         -12.9809    -87.1196    335.9440
          (     325.8941    259.7539      0.4903 ) (     336.0271    259.7990      0.4898 )
   40     1     421.4619    -10.7207    -81.3182         431.5479    -10.6916    -81.3009
          2       8.9131    227.5442     16.8331           8.8990    237.6737     16.8402
          3     -88.7685     28.6853    325.9122         -88.7691     28.6820    336.0955
          (     324.9728    251.5063      0.5040 ) (     335.1057    251.4781      0.5037 )
   41     1     250.2130     87.9918    -20.6609         260.2989     88.0209    -20.6436
          2      67.7335    404.1723    -81.7567          67.7194    414.3018    -81.7496
          3     -12.5939    -91.4163    319.8512         -12.5945    -91.4196    330.0345
          (     324.7455    269.4892      0.5180 ) (     334.8784    269.5347      0.5175 )
   42     1     439.3389      4.6070    -74.0574         449.4249      4.6361    -74.0401
          2      26.2647    226.7237     10.3290          26.2506    236.8533     10.3361
          3     -81.8451     19.4334    312.6613         -81.8457     19.4301    322.8446
          (     326.2413    257.3320      0.5074 ) (     336.3743    257.2994      0.5070 )
   43     1     249.3185     81.0509    -17.6505         259.4044     81.0800    -17.6332
          2      58.6867    398.2913    -82.0016          58.6726    408.4208    -81.9945
          3      -9.7622    -94.0190    324.6112          -9.7628    -94.0223    334.7945
          (     324.0736    259.8769      0.5128 ) (     334.2066    259.9235      0.5123 )
   44     1     415.7573     -1.2194    -83.4831         425.8433     -1.1903    -83.4658
          2      20.3525    222.5622      7.1744          20.3384    232.6918      7.1815
          3     -88.5447     20.1576    331.5705         -88.5453     20.1543    341.7538
          (     323.2967    251.4967      0.4863 ) (     333.4296    251.4735      0.4860 )
   45     1     262.6100     88.1325    -19.6591         272.6959     88.1617    -19.6418
          2      71.3928    390.2406    -82.8873          71.3787    400.3702    -82.8802
          3     -13.1401    -90.6049    325.9098         -13.1408    -90.6082    336.0931
          (     326.2535    260.0145      0.4852 ) (     336.3864    260.0557      0.4848 )
   46     1     423.8437    -10.6361    -82.8504         433.9297    -10.6069    -82.8331
          2       8.8347    223.1701     19.1631           8.8206    233.2996     19.1702
          3     -91.6652     29.7152    327.0353         -91.6658     29.7119    337.2186
          (     324.6830    260.4652      0.4838 ) (     334.8160    260.4372      0.4835 )
   47     1     260.9186     87.8012    -16.4330         271.0045     87.8303    -16.4157
          2      69.9341    391.3564    -80.3328          69.9200    401.4860    -80.3257
          3      -7.6423    -92.3655    317.0374          -7.6429    -92.3688    327.2207
          (     323.1042    259.2577      0.4815 ) (     333.2371    259.2955      0.4811 )
   48     1     421.5650     -4.8100    -86.0141         431.6510     -4.7808    -85.9968
          2      12.6488    222.6746     16.8316          12.6347    232.8042     16.8388
          3     -92.4949     26.8322    327.2523         -92.4955     26.8289    337.4356
          (     323.8307    260.5248      0.4954 ) (     333.9636    260.4983      0.4951 )
   49     1    1225.2904     -4.5232      1.1625        1235.3764     -4.4940      1.1798
          2      -3.3946   1218.1994      4.0441          -3.4087   1228.3289      4.0513
          3       0.7983      4.6876   1222.1244           0.7977      4.6843   1232.3077
          (    1221.8714     13.2559     -0.5471 ) (    1232.0043     13.2123     -0.5570 )
   50     1    1209.3599     -1.1214      4.6501        1219.4459     -1.0923      4.6674
          2      -0.6269   1215.9470     -0.5544          -0.6410   1226.0765     -0.5473
          3       7.4720     -3.0407   1212.4036           7.4714     -3.0440   1222.5869
          (    1212.5702     13.9692     -0.4161 ) (    1222.7031     13.9958     -0.4174 )
   51     1    1211.4188     -4.3988      6.3610        1221.5047     -4.3697      6.3783
          2      -4.5751   1213.7672     -2.8068          -4.5892   1223.8968     -2.7996
          3       6.7203     -2.2369   1215.5498           6.7197     -2.2402   1225.7331
          (    1213.5786     16.9305      0.2824 ) (    1223.7115     16.9626      0.2791 )
   52     1    1206.4586     -3.3722      4.4240        1216.5445     -3.3431      4.4413
          2      -4.4443   1208.9856     -1.8959          -4.4584   1219.1151     -1.8888
          3       6.0410     -4.5949   1210.6744           6.0403     -4.5982   1220.8577
          (    1208.7062     14.6923      0.4549 ) (    1218.8391     14.7306      0.4500 )
   53     1    3179.4103    -21.1037      9.2399        3189.4963    -21.0746      9.2572
          2     -11.2860   3159.7770     11.5486         -11.3001   3169.9066     11.5557
          3       7.8891      9.7724   3148.1607           7.8884      9.7691   3158.3439
          (    3162.4493     52.8632     -0.0239 ) (    3172.5823     52.8033     -0.0253 )
   54     1    3172.6586     -9.2270      9.4396        3182.7445     -9.1978      9.4569
          2      -7.7071   3153.6535     15.7906          -7.7212   3163.7830     15.7977
          3       7.8616     18.3113   3147.5987           7.8610     18.3081   3157.7820
          (    3157.9702     46.2630     -0.6405 ) (    3168.1032     46.1994     -0.6429 )
   55     1    3163.9945     -6.5274     13.0566        3174.0805     -6.4983     13.0739
          2      -5.4073   3169.8782     -1.7525          -5.4214   3180.0078     -1.7454
          3      15.1820      1.5667   3151.6763          15.1814      1.5634   3161.8596
          (    3161.8497     34.9234     -0.4010 ) (    3171.9826     34.8923     -0.4019 )
   56     1    3175.0538    -14.1471      8.0564        3185.1398    -14.1179      8.0737
          2     -10.7757   3156.7125      7.3274         -10.7898   3166.8420      7.3345
          3       9.0639      7.8800   3168.6528           9.0633      7.8767   3178.8361
          (    3166.8064     37.5627     -0.4155 ) (    3176.9393     37.5352     -0.4183 )
   57     1   10122.4393      7.2099      4.0694       10132.5252      7.2390      4.0867
          2      -6.1439  10160.7841     27.4174          -6.1580  10170.9136     27.4245
          3      12.7828     16.4659  10149.4291          12.7822     16.4626  10159.6124
          (   10144.2175     59.3996      0.4464 ) (   10154.3504     59.4549      0.4453 )
   58     1   10100.5015    -24.9756     35.5428       10110.5874    -24.9464     35.5601
          2      -7.6467  10098.4855     41.7517          -7.6608  10108.6151     41.7588
          3      25.8268     51.0345  10120.0860          25.8262     51.0312  10130.2693
          (   10106.3577    117.4221     -0.2194 ) (   10116.4906    117.4550     -0.2184 )
   59     1   10107.4737    -26.6801     45.8293       10117.5596    -26.6509     45.8466
          2     -14.9159  10115.0410      9.8705         -14.9300  10125.1705      9.8776
          3      45.5640     17.7854  10177.7544          45.5634     17.7821  10187.9377
          (   10133.4230    129.3780      0.1056 ) (   10143.5559    129.4383      0.1060 )
   60     1   10077.9389      4.1473      9.5692       10088.0249      4.1764      9.5865
          2      -6.1012  10113.7912     17.9759          -6.1153  10123.9208     17.9830
          3      23.1955      8.7143  10138.5909          23.1949      8.7110  10148.7742
          (   10110.1070     74.2145      0.0267 ) (   10120.2400     74.3018      0.0268 )
```

The susceptibility's mean is -534.2. For a cell of 930.0 Å³ that is -0.954×10⁻⁶ by volume, so the sample's own field adds −(8π/3) × (-0.954) = 7.99 ppm. Atom 1's tensor without that term has the diagonal 142.83, 100.16, 128.81, whose mean is 123.93. With the term, and averaged over like atoms, O1 has 131.92 ppm. Like atoms differ by at most 0.00 ppm before they are averaged.

| Site | σ₁₁ | σ₂₂ | σ₃₃ | Isotropic |
| --- | --- | --- | --- | --- |
| O1 | 92.0 | 103.7 | 200.1 | 131.9 |
| O2 | 93.3 | 105.0 | 205.3 | 134.5 |
| O3 | 99.0 | 107.2 | 207.3 | 137.8 |
| O4 | 85.7 | 108.8 | 197.6 | 130.7 |
| O5 | 118.8 | 138.3 | 175.9 | 144.4 |
| O6 | 134.2 | 147.4 | 196.5 | 159.4 |
| O7 | 123.5 | 147.0 | 194.9 | 155.1 |
| O8 | 116.6 | 118.3 | 156.0 | 130.3 |
| O9 | 105.1 | 117.1 | 176.0 | 132.7 |
| O10 | 110.3 | 136.4 | 182.2 | 143.0 |
| O11 | 118.7 | 139.0 | 200.0 | 152.5 |
| O12 | 122.7 | 138.3 | 195.0 | 152.0 |
| O13 | 95.9 | 103.0 | 196.1 | 131.7 |
| O14 | 101.3 | 112.0 | 206.4 | 139.9 |
| O15 | 93.9 | 109.7 | 203.4 | 135.7 |
| O16 | 89.6 | 108.2 | 201.2 | 133.0 |
| O17 | 115.4 | 134.1 | 176.1 | 141.9 |
| O18 | 126.6 | 144.6 | 193.2 | 154.8 |
| O19 | 118.0 | 136.7 | 187.5 | 147.4 |
| O20 | 112.1 | 125.8 | 170.4 | 136.1 |
| O21 | 120.6 | 146.2 | 199.7 | 155.5 |
| O22 | 110.7 | 120.2 | 185.3 | 138.7 |
| O23 | 124.7 | 146.8 | 196.1 | 155.9 |
| O24 | 109.3 | 136.1 | 189.5 | 144.9 |
| O25 | 97.2 | 108.3 | 212.7 | 139.4 |
| O26 | 98.8 | 114.6 | 209.9 | 141.1 |
| O27 | 93.9 | 106.1 | 205.6 | 135.2 |
| O28 | 82.3 | 97.0 | 199.0 | 126.1 |
| O29 | 111.7 | 138.6 | 179.3 | 143.2 |
| O30 | 114.1 | 137.7 | 175.2 | 142.3 |
| O31 | 119.2 | 134.6 | 176.1 | 143.3 |
| O32 | 120.5 | 137.7 | 190.6 | 149.6 |
| O33 | 113.2 | 129.6 | 196.9 | 146.6 |
| O34 | 116.7 | 127.9 | 194.3 | 146.3 |
| O35 | 110.6 | 123.1 | 177.4 | 137.0 |
| O36 | 119.9 | 130.0 | 177.2 | 142.4 |
| P1 | 225.3 | 289.5 | 481.6 | 332.1 |
| P2 | 221.2 | 287.8 | 480.1 | 329.7 |
| P3 | 225.2 | 291.5 | 485.0 | 333.9 |
| P4 | 228.3 | 290.7 | 479.8 | 333.0 |
| P5 | 221.2 | 286.2 | 490.7 | 332.7 |
| P6 | 227.3 | 290.7 | 484.6 | 334.2 |
| P7 | 224.3 | 287.7 | 484.2 | 332.1 |
| P8 | 225.9 | 290.6 | 477.4 | 331.3 |
| P9 | 225.2 | 292.2 | 485.3 | 334.2 |
| P10 | 223.4 | 290.7 | 483.9 | 332.7 |
| P11 | 222.3 | 289.5 | 481.5 | 331.1 |
| P12 | 223.1 | 288.8 | 483.6 | 331.8 |
| K1 | 1222.0 | 1232.3 | 1235.3 | 1229.9 |
| K2 | 1212.6 | 1222.5 | 1226.6 | 1220.6 |
| K3 | 1213.9 | 1220.0 | 1230.9 | 1221.6 |
| K4 | 1210.4 | 1214.5 | 1225.2 | 1216.7 |
| Rb1 | 3143.8 | 3170.9 | 3196.6 | 3170.4 |
| Rb2 | 3137.9 | 3175.9 | 3184.1 | 3166.0 |
| Rb3 | 3150.0 | 3174.5 | 3185.0 | 3169.8 |
| Rb4 | 3153.4 | 3180.0 | 3191.0 | 3174.8 |
| Tl1 | 10126.9 | 10143.4 | 10186.3 | 10152.2 |
| Tl2 | 10051.3 | 10122.9 | 10168.8 | 10114.3 |
| Tl3 | 10079.0 | 10136.9 | 10208.4 | 10141.4 |
| Tl4 | 10081.3 | 10117.4 | 10155.6 | 10118.1 |

| Site | Atoms | Isotropic shielding (ppm) | Span (ppm) | Skew |
| --- | --- | --- | --- | --- |
| O1 | 1 | 135.6 ± 3.7 | 110.4 ± 2.2 | +0.76 |
| O2 | 1 | 136.7 ± 2.2 | 107.5 ± 4.6 | +0.78 |
| O3 | 1 | 137.1 ± 0.7 | 107.9 ± 0.4 | +0.85 |
| O4 | 1 | 133.2 ± 2.5 | 108.6 ± 3.3 | +0.67 |
| O5 | 1 | 144.8 ± 0.5 | 55.6 ± 1.5 | +0.41 |
| O6 | 1 | 157.4 ± 1.9 | 59.6 ± 2.7 | +0.56 |
| O7 | 1 | 155.0 ± 0.1 | 70.5 ± 0.9 | +0.37 |
| O8 | 1 | 133.9 ± 3.6 | 48.3 ± 9.0 | +0.94 |
| O9 | 1 | 138.5 ± 5.8 | 57.2 ± 13.7 | +0.89 |
| O10 | 1 | 146.8 ± 3.9 | 65.4 ± 6.5 | +0.63 |
| O11 | 1 | 149.9 ± 2.6 | 83.8 ± 2.5 | +0.50 |
| O12 | 1 | 151.7 ± 0.4 | 67.3 ± 5.0 | +0.66 |
| O13 | 1 | 134.9 ± 3.3 | 104.5 ± 4.3 | +0.81 |
| O14 | 1 | 138.4 ± 1.5 | 104.0 ± 1.1 | +0.85 |
| O15 | 1 | 134.8 ± 0.9 | 108.9 ± 0.5 | +0.73 |
| O16 | 1 | 134.3 ± 1.3 | 106.9 ± 4.6 | +0.75 |
| O17 | 1 | 143.7 ± 1.8 | 59.6 ± 1.0 | +0.42 |
| O18 | 1 | 154.4 ± 0.3 | 66.0 ± 0.6 | +0.46 |
| O19 | 1 | 147.4 ± <0.1 | 70.6 ± 1.1 | +0.44 |
| O20 | 1 | 137.5 ± 1.4 | 58.6 ± 0.4 | +0.60 |
| O21 | 1 | 154.1 ± 1.5 | 82.7 ± 3.6 | +0.39 |
| O22 | 1 | 135.6 ± 3.1 | 63.9 ± 10.8 | +0.81 |
| O23 | 1 | 153.3 ± 2.5 | 74.8 ± 3.4 | +0.45 |
| O24 | 1 | 145.2 ± 0.2 | 78.8 ± 1.5 | +0.39 |
| O25 | 1 | 138.1 ± 1.3 | 113.7 ± 1.8 | +0.81 |
| O26 | 1 | 138.4 ± 2.7 | 110.4 ± 0.7 | +0.78 |
| O27 | 1 | 135.8 ± 0.6 | 110.5 ± 1.2 | +0.80 |
| O28 | 1 | 132.8 ± 6.7 | 108.7 ± 8.0 | +0.72 |
| O29 | 1 | 144.3 ± 1.1 | 65.0 ± 2.6 | +0.17 |
| O30 | 1 | 142.6 ± 0.3 | 61.2 ± 0.1 | +0.24 |
| O31 | 1 | 143.5 ± 0.2 | 56.0 ± 0.9 | +0.51 |
| O32 | 1 | 148.5 ± 1.1 | 67.8 ± 2.3 | +0.45 |
| O33 | 1 | 146.0 ± 0.6 | 82.5 ± 1.2 | +0.60 |
| O34 | 1 | 146.6 ± 0.3 | 75.4 ± 2.2 | +0.77 |
| O35 | 1 | 142.7 ± 5.7 | 55.1 ± 11.7 | +0.92 |
| O36 | 1 | 146.9 ± 4.6 | 66.5 ± 9.2 | +0.69 |
| P1 | 1 | 331.8 ± 0.4 | 257.1 ± 0.8 | +0.50 |
| P2 | 1 | 330.6 ± 0.9 | 261.4 ± 2.5 | +0.49 |
| P3 | 1 | 332.9 ± 1.0 | 263.5 ± 3.7 | +0.48 |
| P4 | 1 | 332.8 ± 0.1 | 250.7 ± 0.7 | +0.50 |
| P5 | 1 | 332.6 ± 0.1 | 269.4 ± 0.1 | +0.52 |
| P6 | 1 | 334.1 ± 0.2 | 258.0 ± 0.7 | +0.50 |
| P7 | 1 | 332.1 ± <0.1 | 260.0 ± 0.1 | +0.51 |
| P8 | 1 | 331.5 ± 0.2 | 251.9 ± 0.5 | +0.48 |
| P9 | 1 | 333.0 ± 1.2 | 263.7 ± 3.7 | +0.48 |
| P10 | 1 | 331.9 ± 0.8 | 258.6 ± 1.8 | +0.49 |
| P11 | 1 | 330.8 ± 0.3 | 259.6 ± 0.4 | +0.49 |
| P12 | 1 | 332.5 ± 0.7 | 262.9 ± 2.4 | +0.49 |
| K1 | 1 | 1228.1 ± 1.8 | 11.6 ± 1.7 | -0.39 |
| K2 | 1 | 1219.9 ± 0.7 | 15.9 ± 1.9 | -0.49 |
| K3 | 1 | 1221.1 ± 0.5 | 17.0 ± 0.1 | +0.19 |
| K4 | 1 | 1216.1 ± 0.6 | 16.6 ± 1.8 | +0.28 |
| Rb1 | 1 | 3171.7 ± 1.3 | 43.7 ± 9.1 | -0.39 |
| Rb2 | 1 | 3165.6 ± 0.4 | 42.1 ± 4.1 | -0.67 |
| Rb3 | 1 | 3166.3 ± 3.5 | 35.6 ± 0.6 | -0.22 |
| Rb4 | 1 | 3173.7 ± 1.1 | 29.4 ± 8.2 | -0.66 |
| Tl1 | 1 | 10150.1 ± 2.1 | 61.8 ± 2.3 | +0.25 |
| Tl2 | 1 | 10112.8 ± 1.6 | 116.6 ± 0.9 | -0.13 |
| Tl3 | 1 | 10139.6 ± 1.8 | 126.3 ± 3.2 | +0.07 |
| Tl4 | 1 | 10118.8 ± 0.7 | 79.1 ± 4.8 | +0.01 |

### KRbTlP3O9, polymorph F1, ordering F1-287

Within 0.02 Å its space group is P1, and its cell of 60 atoms has these vectors in Å, which fix x, y and z: a₁ = (7.5425, 0.0000, 0.0000); a₂ = (0.5377, 10.4141, 0.0000); a₃ = (1.1947, 0.8362, 11.8302). Each atom's number in VASP's tables for this cell (a supercell has its own), its site and its fractional coordinates are:

```
  1 O1    0.48038 0.86632 0.71118
  2 O2    0.48362 0.35809 0.21699
  3 O3    0.18675 0.46186 0.28677
  4 O4    0.18271 0.96772 0.78028
  5 O5    0.86929 0.10051 0.67012
  6 O6    0.26051 0.19098 0.18726
  7 O7    0.81375 0.22566 0.32260
  8 O8    0.41708 0.12580 0.81228
  9 O9    0.30567 0.99243 0.57228
 10 O10   0.57477 0.19476 0.08015
 11 O11   0.37146 0.34354 0.42585
 12 O12   0.10777 0.12487 0.92580
 13 O13   0.15304 0.20232 0.71642
 14 O14   0.15314 0.69880 0.22338
 15 O15   0.84557 0.79561 0.28056
 16 O16   0.84698 0.29600 0.77700
 17 O17   0.52348 0.43628 0.67732
 18 O18   0.92915 0.53769 0.18312
 19 O19   0.47852 0.55592 0.31954
 20 O20   0.07047 0.45748 0.81796
 21 O21   0.97877 0.31332 0.57051
 22 O22   0.24611 0.54276 0.07959
 23 O23   0.02073 0.69075 0.42936
 24 O24   0.75461 0.44991 0.92338
 25 O25   0.81058 0.53308 0.71720
 26 O26   0.82027 0.03058 0.21788
 27 O27   0.52183 0.12588 0.29118
 28 O28   0.50794 0.63260 0.78439
 29 O29   0.18739 0.77874 0.66714
 30 O30   0.59539 0.87437 0.16993
 31 O31   0.13015 0.90006 0.32089
 32 O32   0.73626 0.79387 0.81707
 33 O33   0.63066 0.65149 0.57725
 34 O34   0.91859 0.87499 0.07475
 35 O35   0.71254 0.01373 0.42915
 36 O36   0.41950 0.79895 0.92149
 37 P1    0.28267 0.89908 0.67256
 38 P2    0.45398 0.21344 0.18453
 39 P3    0.38697 0.43219 0.32220
 40 P4    0.22215 0.10786 0.81854
 41 P5    0.95699 0.22419 0.67394
 42 P6    0.12335 0.55762 0.18385
 43 P7    0.04239 0.77551 0.32342
 44 P8    0.87670 0.43649 0.81862
 45 P9    0.61181 0.56041 0.67927
 46 P10   0.78924 0.89113 0.17558
 47 P11   0.72364 0.10149 0.32500
 48 P12   0.54176 0.77654 0.81827
 49 K1    0.53645 0.19328 0.58973
 50 K2    0.13523 0.13927 0.41063
 51 K3    0.26482 0.95385 0.09144
 52 K4    0.85885 0.85630 0.59303
 53 Rb1   0.73873 0.04362 0.90809
 54 Rb2   0.39216 0.37204 0.91509
 55 Rb3   0.06239 0.70856 0.90634
 56 Rb4   0.46469 0.80574 0.40877
 57 Tl1   0.93047 0.29093 0.09569
 58 Tl2   0.59801 0.62548 0.08936
 59 Tl3   0.19915 0.52128 0.58934
 60 Tl4   0.80037 0.47716 0.41344
```

| Site | Atoms in the cell | Neighbours (within 1.2 times either atom's nearest, as they are or scaled by covalent radii, with no atom but hydrogen between; a cation among anions lists only those) |
| --- | --- | --- |
| O1 | 1 | 2 P at 1.62 Å; 1 K at 3.05 Å |
| O2 | 1 | 2 P at 1.61 Å; 1 Tl at 3.19 Å |
| O3 | 1 | 2 P at 1.62 Å; 1 Tl at 3.15 Å |
| O4 | 1 | 2 P at 1.61 Å; 1 Rb at 3.12 Å |
| O5 | 1 | 1 P at 1.49 Å; 2 K at 2.78–2.87 Å; 1 Rb at 2.94 Å |
| O6 | 1 | 1 P at 1.49 Å; 2 K at 2.76–2.80 Å; 1 Tl at 2.93 Å |
| O7 | 1 | 1 P at 1.49 Å; 2 Tl at 2.80–2.91 Å; 1 K at 2.82 Å |
| O8 | 1 | 1 P at 1.49 Å; 1 K at 2.77 Å; 2 Rb at 2.85–2.92 Å |
| O9 | 1 | 1 P at 1.49 Å; 2 K at 2.75–2.82 Å; 1 Rb at 2.98 Å |
| O10 | 1 | 1 P at 1.49 Å; 2 Rb at 2.83–2.99 Å; 1 Tl at 2.94 Å |
| O11 | 1 | 1 P at 1.49 Å; 2 K at 2.76–2.87 Å; 1 Tl at 2.95 Å |
| O12 | 1 | 1 P at 1.49 Å; 1 K at 2.86 Å; 1 Tl at 2.94 Å; 1 Rb at 2.98 Å |
| O13 | 1 | 2 P at 1.61–1.62 Å; 1 K at 3.13 Å |
| O14 | 1 | 2 P at 1.61–1.62 Å; 1 K at 3.10 Å |
| O15 | 1 | 2 P at 1.62 Å; 1 Rb at 3.12 Å |
| O16 | 1 | 2 P at 1.61–1.62 Å; 1 Rb at 3.06 Å |
| O17 | 1 | 1 P at 1.49 Å; 1 K at 2.81 Å; 1 Tl at 2.83 Å; 1 Rb at 2.95 Å |
| O18 | 1 | 1 P at 1.49 Å; 3 Tl at 2.85–2.91 Å |
| O19 | 1 | 1 P at 1.49 Å; 2 Tl at 2.83–2.85 Å; 1 Rb at 2.88 Å |
| O20 | 1 | 1 P at 1.49 Å; 1 Tl at 2.84 Å; 2 Rb at 2.86–2.89 Å |
| O21 | 1 | 1 P at 1.49 Å; 2 Tl at 2.83 Å; 1 K at 2.86 Å |
| O22 | 1 | 1 P at 1.49 Å; 1 Tl at 2.85 Å; 2 Rb at 2.85–2.99 Å |
| O23 | 1 | 1 P at 1.49 Å; 1 K at 2.84 Å; 2 Tl at 2.88–2.89 Å |
| O24 | 1 | 1 P at 1.49 Å; 1 Rb at 2.90 Å; 2 Tl at 2.92 Å |
| O25 | 1 | 2 P at 1.61 Å; 1 Tl at 3.17 Å |
| O26 | 1 | 2 P at 1.61 Å; 1 Tl at 3.09 Å |
| O27 | 1 | 2 P at 1.62 Å; 1 K at 3.12 Å |
| O28 | 1 | 2 P at 1.62 Å; 1 Rb at 3.15 Å |
| O29 | 1 | 1 P at 1.49 Å; 1 K at 2.77 Å; 1 Tl at 2.90 Å; 1 Rb at 2.96 Å |
| O30 | 1 | 1 P at 1.49 Å; 1 K at 2.81 Å; 1 Tl at 2.83 Å; 1 Rb at 2.97 Å |
| O31 | 1 | 1 P at 1.48 Å; 2 K at 2.79–2.85 Å; 1 Rb at 2.92 Å |
| O32 | 1 | 1 P at 1.49 Å; 1 K at 2.78 Å; 2 Rb at 2.85–2.90 Å |
| O33 | 1 | 1 P at 1.49 Å; 1 Rb at 2.83 Å; 1 K at 2.84 Å; 1 Tl at 2.92 Å |
| O34 | 1 | 1 P at 1.48 Å; 1 K at 2.81 Å; 2 Rb at 2.85–2.94 Å |
| O35 | 1 | 1 P at 1.48 Å; 2 K at 2.74–2.95 Å; 1 Rb at 2.97 Å |
| O36 | 1 | 1 P at 1.49 Å; 1 K at 2.81 Å; 1 Rb at 2.93 Å; 1 Tl at 2.97 Å |
| P1 | 1 | 4 O at 1.49–1.62 Å |
| P2 | 1 | 4 O at 1.49–1.62 Å |
| P3 | 1 | 4 O at 1.49–1.62 Å |
| P4 | 1 | 4 O at 1.49–1.62 Å |
| P5 | 1 | 4 O at 1.49–1.62 Å |
| P6 | 1 | 4 O at 1.49–1.62 Å |
| P7 | 1 | 4 O at 1.48–1.62 Å |
| P8 | 1 | 4 O at 1.49–1.62 Å |
| P9 | 1 | 4 O at 1.49–1.62 Å |
| P10 | 1 | 4 O at 1.48–1.62 Å |
| P11 | 1 | 4 O at 1.48–1.62 Å |
| P12 | 1 | 4 O at 1.49–1.62 Å |
| K1 | 1 | 7 O at 2.76–3.13 Å |
| K2 | 1 | 7 O at 2.75–3.12 Å |
| K3 | 1 | 7 O at 2.80–3.10 Å |
| K4 | 1 | 7 O at 2.74–3.05 Å |
| Rb1 | 1 | 7 O at 2.83–3.06 Å |
| Rb2 | 1 | 7 O at 2.85–3.15 Å |
| Rb3 | 1 | 7 O at 2.85–3.12 Å |
| Rb4 | 1 | 7 O at 2.83–3.12 Å |
| Tl1 | 1 | 7 O at 2.80–3.09 Å |
| Tl2 | 1 | 7 O at 2.83–3.19 Å |
| Tl3 | 1 | 7 O at 2.83–3.17 Å |
| Tl4 | 1 | 7 O at 2.83–3.15 Å |

The main mesh makes the crystal repeat after at least 11.9 Å, with 4 k-points. On it r²SCAN-L's least direct gap is 5.12 eV. VASP's susceptibility, in 10⁻⁶ cm³ per mole of cells, and its tensors, in ppm, are:

```
Approximate magnetic susceptibility, vGv (10^-6 cm^3/mole)
     1       -534.122544          1.029787         -1.323083
     2          2.121003       -532.675149         -0.009677
     3         -1.381724         -0.269758       -532.806751

CSA tensor (J. Mason, Solid State Nucl. Magn. Reson. 2, 285 (1993))
  for chemical shielding  (including the isotropic core contribution)
  BDIR labels direction of applied magnetic field (i.e. B0)
  For BDIR==1, B0 along x-axis, etc.
  Induced field listed along cartesian directions for each BDIR
 ------------------------------------------------------------------------------------------
                 EXCLUDING G=0 CONTRIBUTION              INCLUDING G=0 CONTRIBUTION
 ------------------------------------------------------------------------------------------
  ion  BDIR            X           Y           Z                X           Y           Z
          (   iso_shield        span        skew ) (   iso_shield        span        skew )
 ------------------------------------------------------------------------------------------
    1     1     151.4580    -23.0112     46.0072         161.6053    -23.0235     46.0257
          2     -18.6390    106.6924    -21.5318         -18.6755    116.8548    -21.5295
          3      45.9179    -25.8713    138.1607          45.9222    -25.8611    148.2825
          (     132.1037    108.3851      0.8454 ) (     142.2475    108.3856      0.8461 )
    2     1      89.3792      6.9820     -3.1091          99.5265      6.9697     -3.0906
          2       1.6916    154.8569     48.3116           1.6551    165.0192     48.3139
          3      -7.3970     50.3055    128.5619          -7.3927     50.3158    138.6837
          (     124.2660    109.5515      0.7503 ) (     134.4098    109.5411      0.7512 )
    3     1     148.1207    -19.4630     42.9911         158.2680    -19.4753     43.0096
          2     -15.0142     99.1161    -21.9365         -15.0508    109.2785    -21.9342
          3      44.5717    -26.1897    129.9735          44.5760    -26.1794    140.0953
          (     125.7368    107.9044      0.7150 ) (     135.8806    107.9042      0.7157 )
    4     1      95.8849      6.6969     -1.9150         106.0322      6.6846     -1.8965
          2       3.1422    154.3131     48.1205           3.1057    164.4755     48.1227
          3      -3.9237     51.0173    139.3706          -3.9194     51.0276    149.4924
          (     129.8562    106.1591      0.7951 ) (     140.0000    106.1444      0.7960 )
    5     1     146.1559     28.3996     -6.9734         156.3032     28.3873     -6.9549
          2      27.8397    176.9544      4.2550          27.8032    187.1168      4.2573
          3     -12.7311     -5.0260    136.8643         -12.7268     -5.0158    146.9861
          (     153.3249     70.1322      0.4906 ) (     163.4687     70.1043      0.4912 )
    6     1     186.6970      6.3913      2.4225         196.8442      6.3790      2.4410
          2       8.2200    121.4680    -11.4781           8.1835    131.6304    -11.4758
          3      -3.8847    -10.6906    126.3283          -3.8804    -10.6803    136.4501
          (     144.8311     75.3916      0.4013 ) (     154.9749     75.3779      0.4017 )
    7     1     129.1921     27.7686    -10.4361         139.3394     27.7563    -10.4176
          2      23.1412    150.4942      0.7860          23.1047    160.6566      0.7883
          3     -13.9416     -4.6400    126.2440         -13.9373     -4.6297    136.3658
          (     135.3101     61.5751      0.2948 ) (     145.4540     61.5374      0.2954 )
    8     1     184.5349      3.1521      0.0603         194.6822      3.1398      0.0788
          2       6.1431    130.3283     -5.5534           6.1066    140.4907     -5.5511
          3      -9.7266     -8.0754    129.6217          -9.7223     -8.0651    139.7435
          (     148.1616     62.3085      0.5915 ) (     158.3055     62.3017      0.5915 )
    9     1     136.2234      4.9592    -11.7830         146.3706      4.9469    -11.7645
          2       0.2621    156.2780    -36.0623           0.2256    166.4404    -36.0600
          3      -2.3740    -32.2409    164.6987          -2.3697    -32.2306    174.8205
          (     152.4000     70.3875      0.6936 ) (     162.5439     70.3706      0.6931 )
   10     1     145.3852     -2.7286    -36.1826         155.5325     -2.7409    -36.1640
          2       0.2857    123.4400      4.6215           0.2491    133.6024      4.6237
          3     -30.5368     11.1572    151.4455         -30.5325     11.1675    161.5673
          (     140.0903     69.7241      0.6635 ) (     150.2341     69.6928      0.6637 )
   11     1     121.5721      4.2902    -11.8318         131.7194      4.2779    -11.8133
          2      -1.8707    139.0915    -28.7004          -1.9072    149.2539    -28.6982
          3      -6.9666    -20.5879    152.3744          -6.9623    -20.5776    162.4962
          (     137.6793     57.0535      0.6708 ) (     147.8232     57.0380      0.6696 )
   12     1     144.2424     -3.7415    -40.7366         154.3897     -3.7538    -40.7181
          2       2.0599    131.7983      8.6594           2.0234    141.9607      8.6617
          3     -34.2395     15.6509    166.6527         -34.2352     15.6612    176.7745
          (     147.5645     82.4861      0.5391 ) (     157.7083     82.4529      0.5393 )
   13     1     149.6205    -21.6373     43.9406         159.7678    -21.6496     43.9591
          2     -20.0334    105.0579    -21.3451         -20.0699    115.2203    -21.3429
          3      46.9703    -24.0288    139.6352          46.9746    -24.0185    149.7570
          (     131.4379    106.6000      0.8726 ) (     141.5817    106.5968      0.8734 )
   14     1      95.2347      2.3614     -4.7836         105.3820      2.3491     -4.7651
          2       0.9724    156.9235     50.7759           0.9359    167.0858     50.7781
          3      -8.6344     55.3730    133.0454          -8.6301     55.3833    143.1672
          (     128.4012    113.2773      0.7641 ) (     138.5450    113.2719      0.7648 )
   15     1     145.5263    -19.7319     44.1988         155.6736    -19.7442     44.2173
          2     -15.0390    100.5849    -20.5052         -15.0756    110.7473    -20.5029
          3      44.8031    -24.5908    137.2218          44.8074    -24.5805    147.3436
          (     127.7777    105.2761      0.8007 ) (     137.9215    105.2715      0.8015 )
   16     1      93.4177      3.1779     -5.6797         103.5650      3.1656     -5.6612
          2      -0.7566    153.9595     46.2847          -0.7931    164.1219     46.2869
          3      -7.2900     50.8548    139.5163          -7.2857     50.8651    149.6381
          (     128.9645    106.5721      0.7712 ) (     139.1083    106.5595      0.7721 )
   17     1     138.9361     19.6963      0.7987         149.0833     19.6840      0.8172
          2      16.1549    141.4879      2.7599          16.1184    151.6503      2.7621
          3      -8.0639    -12.7283    113.5653          -8.0596    -12.7180    123.6871
          (     131.3298     46.3241      0.5850 ) (     141.4736     46.3266      0.5827 )
   18     1     155.3563      9.1421      2.6150         165.5036      9.1298      2.6335
          2      11.4081    117.8187     -3.9849          11.3716    127.9811     -3.9827
          3     -11.2162     -1.8460    107.8029         -11.2119     -1.8357    117.9247
          (     126.9926     51.4987      0.6659 ) (     137.1365     51.5055      0.6642 )
   19     1     118.9777     18.0282     -3.6927         129.1250     18.0159     -3.6742
          2      19.9812    136.2493     -0.9317          19.9446    146.4117     -0.9295
          3      -9.1011    -13.6529    110.2388          -9.0968    -13.6426    120.3606
          (     121.8219     44.9321      0.8646 ) (     131.9657     44.8997      0.8655 )
   20     1     155.7287      8.6694     -5.8535         165.8760      8.6571     -5.8350
          2       8.9362    110.9323    -10.4699           8.8997    121.0947    -10.4676
          3     -13.1425    -10.7030    126.3907         -13.1382    -10.6927    136.5126
          (     131.0173     55.9498      0.2391 ) (     141.1611     55.9147      0.2394 )
   21     1     121.8631     12.7955     -6.4713         132.0104     12.7832     -6.4528
          2       9.2359    137.5027    -34.2316           9.1994    147.6651    -34.2293
          3       1.2838    -38.7688    141.1183           1.2881    -38.7585    151.2401
          (     133.4947     76.6511      0.4433 ) (     143.6386     76.6217      0.4434 )
   22     1     142.0168      3.3711    -33.4138         152.1641      3.3588    -33.3953
          2       3.3545    116.6029      6.0697           3.3180    126.7653      6.0720
          3     -28.7297     11.8379    138.7299         -28.7254     11.8482    148.8517
          (     132.4499     68.4233      0.4458 ) (     142.5937     68.3896      0.4460 )
   23     1     121.2900      6.9783     -7.0213         131.4373      6.9660     -7.0028
          2       2.5203    133.0585    -37.0889           2.4838    143.2209    -37.0867
          3       0.8079    -35.6618    149.3192           0.8122    -35.6515    159.4410
          (     134.5559     75.2319      0.5419 ) (     144.6997     75.2039      0.5419 )
   24     1     122.3853     -8.9797    -32.9097         132.5326     -8.9920    -32.8912
          2      -1.0906    111.1444      2.5939          -1.1271    121.3068      2.5961
          3     -26.9454      7.1273    145.3710         -26.9411      7.1376    155.4928
          (     126.3002     65.1839      0.7263 ) (     136.4441     65.1635      0.7257 )
   25     1     148.1186    -23.5731     41.0558         158.2658    -23.5854     41.0743
          2     -20.0614     95.9764    -23.5257         -20.0979    106.1388    -23.5234
          3      43.7745    -26.0338    133.1570          43.7788    -26.0235    143.2788
          (     125.7507    110.9666      0.7197 ) (     135.8945    110.9653      0.7205 )
   26     1      96.9523      6.0609     -2.4840         107.0996      6.0486     -2.4655
          2       3.0811    155.9755     47.0918           3.0445    166.1379     47.0941
          3      -4.7897     48.9783    135.8428          -4.7854     48.9886    145.9646
          (     129.5902    103.8249      0.7802 ) (     139.7341    103.8130      0.7811 )
   27     1     153.4726    -17.9440     44.7034         163.6198    -17.9563     44.7219
          2     -15.5208    103.1660    -19.2637         -15.5573    113.3284    -19.2614
          3      47.3452    -24.1929    134.2032          47.3495    -24.1826    144.3250
          (     130.2806    108.2411      0.7744 ) (     140.4244    108.2420      0.7751 )
   28     1      93.7658      6.6118     -2.5295         103.9131      6.5995     -2.5110
          2       3.5724    154.7951     49.1042           3.5358    164.9575     49.1065
          3      -5.5814     50.5295    134.3466          -5.5771     50.5398    144.4684
          (     127.6359    108.0742      0.7646 ) (     137.7797    108.0620      0.7655 )
   29     1     141.0602     30.0855     -7.0635         151.2075     30.0732     -7.0450
          2      25.2158    168.9226      7.4767          25.1793    179.0850      7.4790
          3     -11.6311     -0.2066    124.4625         -11.6268     -0.1964    134.5843
          (     144.8151     71.6515      0.4494 ) (     154.9589     71.6329      0.4496 )
   30     1     164.3372     11.7681     -2.1606         174.4845     11.7558     -2.1421
          2      19.7616    135.0365      0.3857          19.7251    145.1989      0.3880
          3     -11.8023      0.6142    114.5177         -11.7980      0.6245    124.6395
          (     137.9638     58.7281      0.4652 ) (     148.1076     58.7302      0.4636 )
   31     1     145.0486     23.9116     -7.5351         155.1959     23.8993     -7.5166
          2      23.0962    176.0027      1.4899          23.0597    186.1651      1.4922
          3      -9.7584     -6.7393    130.2117          -9.7541     -6.7291    140.3335
          (     150.4210     64.9141      0.6002 ) (     160.5648     64.9023      0.6000 )
   32     1     178.5640      5.6203      1.3828         188.7112      5.6080      1.4013
          2       6.5523    125.5204     -6.4316           6.5158    135.6828     -6.4293
          3      -7.9302     -9.1584    126.2259          -7.9259     -9.1481    136.3477
          (     143.4368     61.5880      0.5210 ) (     153.5806     61.5769      0.5213 )
   33     1     119.6802      8.9649    -14.6716         129.8275      8.9526    -14.6530
          2      -0.5531    132.9179    -32.0066          -0.5896    143.0803    -32.0043
          3      -4.6760    -22.2793    143.8266          -4.6717    -22.2690    153.9484
          (     132.1416     58.5121      0.6963 ) (     142.2854     58.4914      0.6954 )
   34     1     146.9917     -4.0053    -41.5107         157.1390     -4.0176    -41.4922
          2      -0.5932    132.2925      8.3563          -0.6297    142.4549      8.3586
          3     -29.1448     11.8368    152.8820         -29.1405     11.8471    163.0038
          (     144.0554     73.8485      0.4791 ) (     154.1992     73.8241      0.4791 )
   35     1     133.3736     10.1479     -8.7803         143.5209     10.1356     -8.7618
          2       4.9848    154.3881    -40.1999           4.9482    164.5505    -40.1976
          3      -0.8187    -35.1229    170.1318          -0.8144    -35.1126    180.2536
          (     152.6312     78.8584      0.7404 ) (     162.7750     78.8247      0.7407 )
   36     1     146.9298     -7.5532    -32.6778         157.0770     -7.5655    -32.6593
          2       2.9541    125.6921     -4.2718           2.9176    135.8545     -4.2695
          3     -22.5638      4.6861    158.6152         -22.5595      4.6963    168.7370
          (     143.7457     57.7033      0.8790 ) (     153.8895     57.6865      0.8779 )
   37     1     261.0331     93.7278    -18.6377         271.1804     93.7155    -18.6192
          2      75.3076    398.9680    -78.4479          75.2711    409.1304    -78.4456
          3      -9.2766    -88.7129    311.5273          -9.2723    -88.7026    321.6491
          (     323.8428    266.0959      0.5029 ) (     333.9866    266.0618      0.5030 )
   38     1     429.0169     -0.7516    -85.1636         439.1642     -0.7639    -85.1451
          2      14.8690    223.2225     14.5987          14.8325    233.3849     14.6010
          3     -90.3232     26.2391    321.2350         -90.3189     26.2494    331.3568
          (     324.4915    262.9315      0.5065 ) (     334.6353    262.9009      0.5067 )
   39     1     258.3627     83.7840    -17.2573         268.5100     83.7717    -17.2388
          2      63.3230    385.5008    -82.3506          63.2865    395.6632    -82.3484
          3      -9.2546    -95.4076    327.7846          -9.2503    -95.3973    337.9064
          (     323.8827    255.4267      0.4751 ) (     334.0265    255.3909      0.4752 )
   40     1     424.2460     -5.0954    -88.1636         434.3933     -5.1077    -88.1451
          2      13.1730    221.6986     15.2644          13.1365    231.8610     15.2667
          3     -95.0120     23.9743    329.6135         -95.0077     23.9846    339.7353
          (     325.1860    264.7581      0.5129 ) (     335.3299    264.7265      0.5130 )
   41     1     259.7251     89.6226    -16.9536         269.8724     89.6103    -16.9351
          2      72.0720    403.7025    -73.4987          72.0355    413.8649    -73.4964
          3     -11.7361    -81.3302    313.9855         -11.7318    -81.3199    324.1073
          (     325.8044    257.8690      0.5023 ) (     335.9482    257.8353      0.5025 )
   42     1     421.1103     -2.4212    -78.2755         431.2575     -2.4335    -78.2570
          2      17.3442    225.2913     11.6113          17.3077    235.4537     11.6136
          3     -83.2335     24.4860    327.1579         -83.2292     24.4962    337.2797
          (     324.5198    248.4134      0.4555 ) (     334.6636    248.3814      0.4556 )
   43     1     250.3611     89.1758    -22.8406         260.5084     89.1635    -22.8221
          2      69.7626    396.7126    -82.7349          69.7261    406.8750    -82.7326
          3     -14.8390    -89.5658    322.5793         -14.8347    -89.5555    332.7011
          (     323.2177    267.9415      0.5006 ) (     333.3615    267.9055      0.5007 )
   44     1     424.3118     -0.0109    -80.5102         434.4590     -0.0232    -80.4917
          2      22.3161    223.8051     11.6773          22.2796    233.9675     11.6796
          3     -87.2641     22.0795    324.9675         -87.2598     22.0898    335.0893
          (     324.3615    255.1161      0.4755 ) (     334.5053    255.0829      0.4756 )
   45     1     256.5193     90.0370    -16.6334         266.6665     90.0247    -16.6149
          2      66.3478    393.7670    -75.7536          66.3113    403.9294    -75.7513
          3      -9.2274    -87.6084    319.2848          -9.2231    -87.5981    329.4066
          (     323.1904    256.7906      0.4650 ) (     333.3342    256.7560      0.4652 )
   46     1     432.4597     -8.9506    -77.7931         442.6070     -8.9629    -77.7746
          2      13.7997    221.2134     11.9269          13.7632    231.3758     11.9292
          3     -85.0747     23.6519    316.7003         -85.0704     23.6622    326.8221
          (     323.4578    258.4514      0.5095 ) (     333.6016    258.4230      0.5097 )
   47     1     254.6918     77.3701    -14.1774         264.8391     77.3578    -14.1589
          2      60.3354    395.7226    -90.5868          60.2989    405.8850    -90.5845
          3      -6.5994   -100.7381    325.8953          -6.5951   -100.7278    336.0171
          (     325.4366    263.8394      0.5202 ) (     335.5804    263.8078      0.5203 )
   48     1     427.9670     -8.1359    -80.2925         438.1143     -8.1482    -80.2740
          2      12.8834    223.4510     18.3209          12.8469    233.6134     18.3232
          3     -88.5650     30.0320    318.3052         -88.5606     30.0423    328.4270
          (     323.2411    259.6961      0.4870 ) (     333.3849    259.6685      0.4871 )
   49     1    1213.1625     -0.8475      3.0196        1223.3098     -0.8598      3.0381
          2      -2.1722   1224.0210     -1.1711          -2.2088   1234.1834     -1.1689
          3       3.9909     -1.8712   1218.9353           3.9952     -1.8609   1229.0571
          (    1218.7063     13.5212     -0.2129 ) (    1228.8501     13.5539     -0.2107 )
   50     1    1204.5220     -3.9979      4.7273        1214.6693     -4.0102      4.7458
          2      -4.1642   1208.3088      1.2354          -4.2007   1218.4712      1.2376
          3       4.9453      0.3742   1213.8242           4.9496      0.3845   1223.9460
          (    1208.8850     15.6317     -0.2702 ) (    1219.0288     15.6475     -0.2756 )
   51     1    1221.0215     -4.9456      3.4715        1231.1688     -4.9579      3.4900
          2      -3.7865   1214.7484      5.2624          -3.8230   1224.9108      5.2646
          3       3.1377      5.6809   1214.7566           3.1420      5.6912   1224.8784
          (    1216.8422     16.1492     -0.5999 ) (    1226.9860     16.1975     -0.5978 )
   52     1    1205.3881     -1.8714      2.8642        1215.5353     -1.8837      2.8827
          2      -2.1616   1214.1236     -0.3760          -2.1981   1224.2860     -0.3737
          3       3.1466     -0.6558   1208.9194           3.1509     -0.6455   1219.0412
          (    1209.4770     11.3725     -0.1782 ) (    1219.6209     11.4172     -0.1752 )
   53     1    3165.6320     -9.4603      9.0142        3175.7793     -9.4726      9.0327
          2      -9.1272   3155.6704     11.2553          -9.1637   3165.8327     11.2576
          3       7.1834     11.0352   3164.9050           7.1877     11.0455   3175.0268
          (    3162.0691     31.6628     -0.8216 ) (    3172.2130     31.6796     -0.8236 )
   54     1    3175.4500     -8.1803      6.8382        3185.5973     -8.1926      6.8567
          2      -8.0490   3153.6185     13.7782          -8.0855   3163.7809     13.7805
          3       4.5900     16.4958   3157.3556           4.5944     16.5061   3167.4774
          (    3162.1414     40.5175     -0.6256 ) (    3172.2852     40.5536     -0.6249 )
   55     1    3169.4712     -5.3778      6.5972        3179.6185     -5.3901      6.6157
          2      -7.7518   3165.9357     14.3411          -7.7883   3176.0981     14.3434
          3       2.7569     14.5899   3161.1862           2.7612     14.6001   3171.3080
          (    3165.5310     32.5020     -0.5580 ) (    3175.6749     32.5425     -0.5580 )
   56     1    3158.2043     -3.6593      9.8505        3168.3516     -3.6716      9.8690
          2      -6.8452   3184.7785      0.2322          -6.8817   3194.9409      0.2344
          3      10.4463     -1.2529   3170.2612          10.4506     -1.2427   3180.3830
          (    3171.0813     34.3782     -0.3551 ) (    3181.2252     34.4226     -0.3539 )
   57     1   10108.9533    -28.5124     34.2355       10119.1005    -28.5247     34.2540
          2     -13.3108  10094.1525      5.5518         -13.3473  10104.3149      5.5541
          3      28.4708     12.8398  10172.8211          28.4751     12.8501  10182.9429
          (   10125.3090    113.3599      0.1935 ) (   10135.4528    113.3687      0.1927 )
   58     1   10125.8898    -12.7263     22.2396       10136.0370    -12.7386     22.2581
          2       0.4002  10110.6029     24.2917           0.3637  10120.7653     24.2940
          3      14.6885     34.9717  10114.1620          14.6928     34.9820  10124.2838
          (   10116.8849     70.5778     -0.4268 ) (   10127.0287     70.5959     -0.4279 )
   59     1   10082.4352     15.9623     32.0021       10092.5824     15.9500     32.0207
          2       7.1982  10123.4824     13.5389           7.1616  10133.6448     13.5412
          3      41.9039     -0.3828  10100.5205          41.9082     -0.3725  10110.6423
          (   10102.1460     86.2423     -0.4148 ) (   10112.2898     86.2520     -0.4154 )
   60     1   10071.3765     -0.0119     43.1083       10081.5238     -0.0242     43.1268
          2     -14.7325  10088.2833     11.3343         -14.7690  10098.4457     11.3366
          3      49.9649      2.2169  10111.5217          49.9692      2.2272  10121.6435
          (   10090.3938    103.3854      0.0054 ) (   10100.5377    103.4037      0.0046 )
```

The susceptibility's mean is -533.2. For a cell of 929.2 Å³ that is -0.953×10⁻⁶ by volume, so the sample's own field adds −(8π/3) × (-0.953) = 7.98 ppm. Atom 1's tensor without that term has the diagonal 151.46, 106.69, 138.16, whose mean is 132.10. With the term, and averaged over like atoms, O1 has 140.09 ppm. Like atoms differ by at most 0.00 ppm before they are averaged.

| Site | σ₁₁ | σ₂₂ | σ₃₃ | Isotropic |
| --- | --- | --- | --- | --- |
| O1 | 101.2 | 109.5 | 209.6 | 140.1 |
| O2 | 91.2 | 104.8 | 200.7 | 132.2 |
| O3 | 92.6 | 108.0 | 200.6 | 133.7 |
| O4 | 98.9 | 109.7 | 205.0 | 137.8 |
| O5 | 132.0 | 149.8 | 202.1 | 161.3 |
| O6 | 120.2 | 142.7 | 195.6 | 152.8 |
| O7 | 115.6 | 137.2 | 177.1 | 143.3 |
| O8 | 131.1 | 143.9 | 193.4 | 156.1 |
| O9 | 133.3 | 144.1 | 203.7 | 160.4 |
| O10 | 121.0 | 132.6 | 190.6 | 148.1 |
| O11 | 123.5 | 132.9 | 180.5 | 145.7 |
| O12 | 121.7 | 140.7 | 204.2 | 155.5 |
| O13 | 101.6 | 108.4 | 208.3 | 139.4 |
| O14 | 94.2 | 107.5 | 207.4 | 136.4 |
| O15 | 97.2 | 107.6 | 202.5 | 135.8 |
| O16 | 97.4 | 109.5 | 203.9 | 136.9 |
| O17 | 120.7 | 130.3 | 167.0 | 139.3 |
| O18 | 114.9 | 123.6 | 166.4 | 135.0 |
| O19 | 113.8 | 116.8 | 158.7 | 129.8 |
| O20 | 113.3 | 134.6 | 169.2 | 139.0 |
| O21 | 108.8 | 130.2 | 185.4 | 141.5 |
| O22 | 111.3 | 130.3 | 179.7 | 140.4 |
| O23 | 111.7 | 129.0 | 186.9 | 142.5 |
| O24 | 109.6 | 118.5 | 174.8 | 134.3 |
| O25 | 91.6 | 107.1 | 202.6 | 133.7 |
| O26 | 99.2 | 110.5 | 203.0 | 137.6 |
| O27 | 98.1 | 110.3 | 206.4 | 138.3 |
| O28 | 95.4 | 108.0 | 203.4 | 135.6 |
| O29 | 122.4 | 142.1 | 194.0 | 152.8 |
| O30 | 121.1 | 136.8 | 179.9 | 145.9 |
| O31 | 132.5 | 145.4 | 197.3 | 158.4 |
| O32 | 126.0 | 140.7 | 187.6 | 151.4 |
| O33 | 117.7 | 126.6 | 176.1 | 140.1 |
| O34 | 121.0 | 140.2 | 194.8 | 152.0 |
| O35 | 130.9 | 141.2 | 209.8 | 160.6 |
| O36 | 131.3 | 134.8 | 189.0 | 151.7 |
| P1 | 221.1 | 287.2 | 487.1 | 331.8 |
| P2 | 223.2 | 288.1 | 486.1 | 332.5 |
| P3 | 224.4 | 291.4 | 479.8 | 331.9 |
| P4 | 223.4 | 287.9 | 488.2 | 333.2 |
| P5 | 226.5 | 290.6 | 484.3 | 333.8 |
| P6 | 227.2 | 294.8 | 475.6 | 332.5 |
| P7 | 219.6 | 286.5 | 487.5 | 331.2 |
| P8 | 225.0 | 291.9 | 480.1 | 332.3 |
| P9 | 222.7 | 291.4 | 479.4 | 331.2 |
| P10 | 224.2 | 287.6 | 482.6 | 331.4 |
| P11 | 224.4 | 287.7 | 488.2 | 333.4 |
| P12 | 222.5 | 289.1 | 482.1 | 331.2 |
| K1 | 1219.4 | 1227.7 | 1233.0 | 1226.7 |
| K2 | 1208.3 | 1218.3 | 1224.0 | 1216.9 |
| K3 | 1215.1 | 1228.1 | 1231.3 | 1224.8 |
| K4 | 1211.4 | 1218.1 | 1222.8 | 1217.5 |
| Rb1 | 3149.9 | 3178.7 | 3181.6 | 3170.1 |
| Rb2 | 3145.6 | 3178.6 | 3186.2 | 3170.1 |
| Rb3 | 3154.2 | 3179.6 | 3186.7 | 3173.5 |
| Rb4 | 3159.8 | 3183.1 | 3194.2 | 3179.1 |
| Tl1 | 10080.2 | 10126.0 | 10193.6 | 10133.3 |
| Tl2 | 10084.5 | 10134.9 | 10155.1 | 10124.9 |
| Tl3 | 10061.0 | 10122.1 | 10147.3 | 10110.1 |
| Tl4 | 10046.8 | 10098.2 | 10150.2 | 10098.4 |

The coarser mesh makes the crystal repeat after at least 10.4 Å, with 2 k-points. On it r²SCAN-L's least direct gap is 5.12 eV. VASP's susceptibility, in 10⁻⁶ cm³ per mole of cells, and its tensors, in ppm, are:

```
Approximate magnetic susceptibility, vGv (10^-6 cm^3/mole)
     1       -532.572512          1.445664         -2.528357
     2          1.628278       -532.490149         -0.521322
     3         -2.854416         -0.145238       -534.081530

CSA tensor (J. Mason, Solid State Nucl. Magn. Reson. 2, 285 (1993))
  for chemical shielding  (including the isotropic core contribution)
  BDIR labels direction of applied magnetic field (i.e. B0)
  For BDIR==1, B0 along x-axis, etc.
  Induced field listed along cartesian directions for each BDIR
 ------------------------------------------------------------------------------------------
                 EXCLUDING G=0 CONTRIBUTION              INCLUDING G=0 CONTRIBUTION
 ------------------------------------------------------------------------------------------
  ion  BDIR            X           Y           Z                X           Y           Z
          (   iso_shield        span        skew ) (   iso_shield        span        skew )
 ------------------------------------------------------------------------------------------
    1     1     152.6557    -22.6576     46.8092         162.7362    -22.6724     46.8308
          2     -18.7514    106.8868    -22.0188         -18.7663    117.0172    -22.0016
          3      45.7045    -25.1657    137.8262          45.7450    -25.1673    147.9613
          (     132.4562    109.0328      0.8395 ) (     142.5716    109.0385      0.8406 )
    2     1      86.0483      9.6069     -7.7253          96.1289      9.5921     -7.7037
          2       1.6900    155.6457     49.6605           1.6751    165.7761     49.6777
          3     -11.0895     46.9683    127.9824         -11.0490     46.9667    138.1175
          (     123.2255    114.5404      0.6069 ) (     133.3408    114.5493      0.6079 )
    3     1     149.3948    -19.5355     43.6230         159.4754    -19.5502     43.6447
          2     -15.0978     99.0072    -22.2099         -15.1127    109.1375    -22.1927
          3      44.6578    -26.4914    131.5557          44.6983    -26.4930    141.6908
          (     126.6526    109.4099      0.7089 ) (     136.7679    109.4128      0.7100 )
    4     1      85.6273      1.7785      7.9253          95.7079      1.7638      7.9469
          2       3.6925    155.4691     46.4814           3.6776    165.5994     46.4986
          3      -1.3357     53.9455    139.7871          -1.2952     53.9439    149.9222
          (     126.9612    113.1841      0.7981 ) (     137.0765    113.2488      0.7972 )
    5     1     142.8934     28.5514     -7.8682         152.9739     28.5367     -7.8466
          2      28.6970    177.1796      4.4435          28.6821    187.3099      4.4607
          3     -18.2558     -7.8578    135.0152         -18.2154     -7.8594    145.1503
          (     151.6961     75.2378      0.4125 ) (     161.8114     75.2010      0.4129 )
    6     1     188.0983      6.6751      1.7614         198.1788      6.6603      1.7830
          2       8.0411    121.5977    -11.6704           8.0262    131.7281    -11.6532
          3      -3.4739     -9.7245    125.4979          -3.4335     -9.7262    135.6330
          (     145.0646     76.6437      0.4370 ) (     155.1800     76.5812      0.4367 )
    7     1     125.2454     28.0911     -8.4904         135.3260     28.0763     -8.4688
          2      24.3538    150.8181      0.2178          24.3389    160.9484      0.2350
          3     -15.1808     -1.3645    123.4398         -15.1403     -1.3661    133.5749
          (     133.1678     64.4221      0.2685 ) (     143.2831     64.3871      0.2684 )
    8     1     186.7709      3.3916      0.4264         196.8514      3.3768      0.4480
          2       5.5045    130.8565     -5.2545           5.4896    140.9869     -5.2373
          3     -10.1064     -7.2611    130.3903         -10.0659     -7.2628    140.5254
          (     149.3392     63.2633      0.6308 ) (     159.4546     63.1955      0.6307 )
    9     1     141.6081      5.0679    -12.4093         151.6887      5.0532    -12.3876
          2      -0.0975    155.8456    -36.2078          -0.1124    165.9760    -36.1906
          3      -3.2872    -30.4250    166.5433          -3.2467    -30.4267    176.6784
          (     154.6657     69.2758      0.5798 ) (     164.7810     69.2497      0.5812 )
   10     1     150.4882      1.2654    -35.7428         160.5688      1.2507    -35.7212
          2      -0.2788    123.3508      5.2169          -0.2937    133.4811      5.2341
          3     -28.6983      8.2224    146.4013         -28.6578      8.2208    156.5364
          (     140.0801     67.7002      0.6305 ) (     150.1954     67.6355      0.6306 )
   11     1     116.4686     -0.0071    -14.8171         126.5492     -0.0218    -14.7955
          2      -0.3996    139.6743    -28.9641          -0.4145    149.8047    -28.9469
          3     -11.0510    -18.6975    152.9818         -11.0105    -18.6991    163.1169
          (     136.3749     63.4365      0.4590 ) (     146.4902     63.4356      0.4588 )
   12     1     129.0752    -10.8867    -35.3536         139.1558    -10.9014    -35.3320
          2       3.8576    133.1674      7.4943           3.8427    143.2977      7.5115
          3     -34.5539     15.0548    167.8467         -34.5135     15.0532    177.9818
          (     143.3631     82.5504      0.4428 ) (     153.4784     82.5266      0.4428 )
   13     1     152.3184    -22.9362     42.8561         162.3989    -22.9510     42.8777
          2     -20.0951    105.1815    -21.5103         -20.1100    115.3119    -21.4931
          3      48.0147    -25.4125    138.5097          48.0552    -25.4142    148.6448
          (     132.0032    108.8555      0.8435 ) (     142.1186    108.8565      0.8447 )
   14     1      96.4134      3.1558     -3.2443         106.4940      3.1410     -3.2227
          2       0.4041    157.8515     49.7522           0.3892    167.9819     49.7694
          3     -10.5944     59.3725    126.7594         -10.5539     59.3709    136.8945
          (     127.0081    116.6694      0.7082 ) (     137.1234    116.6648      0.7095 )
   15     1     136.1313    -21.2648     44.5703         146.2119    -21.2795     44.5919
          2     -13.1292    101.0292    -20.5687         -13.1441    111.1596    -20.5515
          3      45.0980    -25.9084    133.9178          45.1385    -25.9100    144.0529
          (     123.6928    102.6414      0.8257 ) (     133.8081    102.6614      0.8264 )
   16     1      95.4021      4.5593     -7.2672         105.4827      4.5446     -7.2456
          2      -0.9679    153.3811     46.6281          -0.9828    163.5115     46.6454
          3      -7.5833     50.1607    144.4824          -7.5428     50.1591    154.6175
          (     131.0885    107.0161      0.7326 ) (     141.2039    107.0293      0.7335 )
   17     1     140.9994     19.0667      1.3845         151.0800     19.0519      1.4062
          2      15.9591    141.9003      3.3317          15.9442    152.0307      3.3489
          3      -5.9622    -13.5054    112.6445          -5.9218    -13.5070    122.7796
          (     131.8481     47.7927      0.4784 ) (     141.9634     47.7431      0.4784 )
   18     1     149.9034     10.0265      2.0997         159.9840     10.0117      2.1214
          2      13.1392    118.1260     -4.3249          13.1243    128.2564     -4.3077
          3     -13.3185     -2.8792    105.7238         -13.2780     -2.8808    115.8589
          (     124.5844     49.9455      0.5975 ) (     134.6997     49.8734      0.5971 )
   19     1     118.4482     17.5701     -3.5174         128.5287     17.5553     -3.4957
          2      19.8639    134.4717     -1.0894          19.8490    144.6020     -1.0721
          3      -8.6901    -14.3181    108.6251          -8.6496    -14.3197    118.7602
          (     120.5150     43.8368      0.9240 ) (     130.6303     43.7901      0.9251 )
   20     1     155.1592     10.6803     -5.9351         165.2398     10.6655     -5.9135
          2       8.6895    111.1030    -10.8143           8.6746    121.2333    -10.7971
          3     -14.2569    -10.4903    128.0587         -14.2164    -10.4919    138.1938
          (     131.4403     56.1712      0.2325 ) (     141.5556     56.0974      0.2311 )
   21     1     113.4992     16.6381      2.5471         123.5798     16.6234      2.5688
          2       8.6231    138.9389    -34.9116           8.6082    149.0693    -34.8944
          3      11.8012    -46.4609    131.8368          11.8417    -46.4626    141.9719
          (     128.0916     89.3420      0.2548 ) (     138.2070     89.3444      0.2550 )
   22     1     145.2233      9.1469    -34.1323         155.3039      9.1321    -34.1107
          2       2.0548    117.3163      6.7052           2.0399    127.4467      6.7224
          3     -29.3726     11.9244    134.0482         -29.3322     11.9228    144.1832
          (     132.1959     71.4127      0.3385 ) (     142.3113     71.3437      0.3382 )
   23     1     111.7447      7.4227      4.2284         121.8253      7.4080      4.2501
          2       1.7383    135.5301    -37.2084           1.7234    145.6605    -37.1912
          3      12.4278    -42.8896    140.1786          12.4683    -42.8912    150.3137
          (     129.1511     84.8200      0.4626 ) (     139.2665     84.8280      0.4632 )
   24     1     133.1255      1.3906    -40.6975         143.2061      1.3759    -40.6758
          2      -4.7803    107.4160      3.4863          -4.7952    117.5463      3.5035
          3     -28.6817      6.6975    145.2575         -28.6412      6.6958    155.3926
          (     128.5997     71.7664      0.8607 ) (     138.7150     71.7116      0.8610 )
   25     1     149.6474    -23.5645     41.6009         159.7280    -23.5792     41.6225
          2     -20.3945     96.1780    -23.9650         -20.4094    106.3084    -23.9477
          3      44.0558    -25.8524    134.7101          44.0963    -25.8540    144.8452
          (     126.8452    112.5163      0.7114 ) (     136.9605    112.5172      0.7126 )
   26     1      88.4364     -7.2825      4.1773          98.5170     -7.2972      4.1990
          2       4.0125    157.9147     44.8073           3.9976    168.0450     44.8245
          3     -10.5990     55.8038    122.7640         -10.5585     55.8022    132.8991
          (     123.0384    107.8184      0.9336 ) (     133.1537    107.8139      0.9350 )
   27     1     145.0904    -16.8241     48.1818         155.1709    -16.8388     48.2035
          2     -14.8648    103.1554    -19.2909         -14.8798    113.2858    -19.2736
          3      45.9909    -23.4390    132.9287          46.0314    -23.4406    143.0638
          (     127.0582    106.1158      0.7828 ) (     137.1735    106.1376      0.7833 )
   28     1      96.4717      7.8174     -4.3918         106.5523      7.8027     -4.3701
          2       3.3171    154.1756     49.4177           3.3022    164.3059     49.4349
          3      -5.4729     51.0699    138.7260          -5.4325     51.0683    148.8611
          (     129.7911    108.6364      0.7283 ) (     139.9064    108.6394      0.7295 )
   29     1     136.1625     29.5318     -7.7814         146.2431     29.5170     -7.7597
          2      25.3058    169.5486      7.0622          25.2909    179.6790      7.0794
          3     -12.3376      1.9730    122.2433         -12.2972      1.9714    132.3784
          (     142.6515     74.4873      0.4090 ) (     152.7668     74.4500      0.4098 )
   30     1     157.8844     10.6105      1.6455         167.9650     10.5958      1.6671
          2      18.4390    136.3859      0.0774          18.4241    146.5163      0.0946
          3     -14.1119      3.3335    113.8557         -14.0714      3.3318    123.9908
          (     136.0420     53.3510      0.3302 ) (     146.1573     53.2816      0.3298 )
   31     1     140.8155     22.6924     -7.5576         150.8961     22.6777     -7.5360
          2      24.0494    176.5560      1.6071          24.0345    186.6863      1.6244
          3     -12.9630     -7.8275    128.6622         -12.9225     -7.8291    138.7973
          (     148.6779     68.2994      0.5433 ) (     158.7932     68.2591      0.5444 )
   32     1     181.3131      5.7282      0.9416         191.3937      5.7134      0.9632
          2       6.6742    125.6177     -6.4691           6.6593    135.7480     -6.4518
          3      -8.7967     -9.6295    127.0970          -8.7562     -9.6312    137.2320
          (     144.6759     64.2047      0.5269 ) (     154.7912     64.1379      0.5266 )
   33     1     120.5947      7.3002    -16.7394         130.6753      7.2854    -16.7177
          2       0.0003    132.9481    -32.4616          -0.0146    143.0784    -32.4444
          3      -6.4029    -18.3644    145.9714          -6.3624    -18.3661    156.1065
          (     133.1714     57.5886      0.6724 ) (     143.2867     57.5612      0.6734 )
   34     1     136.1827     -7.4435    -36.6927         146.2633     -7.4582    -36.6710
          2       0.3673    133.0661      7.3869           0.3524    143.1965      7.4042
          3     -32.1462     12.6393    152.5024         -32.1057     12.6377    162.6375
          (     140.5837     73.3349      0.3718 ) (     150.6991     73.2925      0.3719 )
   35     1     134.4298      3.1910     -6.9675         144.5104      3.1763     -6.9458
          2       5.8053    155.4582    -40.9218           5.7904    165.5885    -40.9046
          3      -4.0099    -32.4098    170.7099          -3.9694    -32.4115    180.8450
          (     153.5326     75.6542      0.7874 ) (     163.6479     75.6325      0.7887 )
   36     1     148.6111     -9.3311    -33.1130         158.6917     -9.3458    -33.0914
          2       3.5571    126.1039     -4.2190           3.5422    136.2343     -4.2018
          3     -22.9790      4.7593    161.1283         -22.9385      4.7577    171.2633
          (     145.2811     59.6759      0.8604 ) (     155.3964     59.6375      0.8598 )
   37     1     261.1203     93.9444    -18.8371         271.2008     93.9297    -18.8155
          2      75.0797    399.1752    -78.2183          75.0648    409.3055    -78.2011
          3     -10.1472    -87.7318    311.7791         -10.1068    -87.7335    321.9142
          (     324.0248    265.4184      0.5059 ) (     334.1402    265.4222      0.5056 )
   38     1     430.1671     -0.7927    -85.5418         440.2477     -0.8074    -85.5201
          2      14.9377    223.2211     14.5976          14.9228    233.3515     14.6149
          3     -90.8968     26.1333    321.4514         -90.8563     26.1317    331.5865
          (     324.9465    264.2341      0.5092 ) (     335.0619    264.1692      0.5089 )
   39     1     259.5433     83.8397    -16.7903         269.6239     83.8250    -16.7686
          2      63.3538    385.2191    -82.5085          63.3389    395.3494    -82.4913
          3      -8.7051    -95.8653    328.3439          -8.6647    -95.8669    338.4790
          (     324.3688    255.2887      0.4702 ) (     334.4841    255.2936      0.4698 )
   40     1     421.9427     -5.0041    -87.3587         432.0233     -5.0188    -87.3371
          2      12.7714    221.7762     15.4934          12.7565    231.9065     15.5106
          3     -94.5347     23.5712    329.5187         -94.4942     23.5696    339.6538
          (     324.4125    262.3406      0.5111 ) (     334.5279    262.2775      0.5109 )
   41     1     259.6853     89.1916    -16.3528         269.7659     89.1768    -16.3311
          2      71.9937    403.6479    -73.4269          71.9788    413.7782    -73.4097
          3     -11.3262    -81.5470    314.3932         -11.2857    -81.5486    324.5283
          (     325.9088    257.7097      0.4972 ) (     336.0241    257.7165      0.4968 )
   42     1     421.3424     -2.8951    -78.2476         431.4230     -2.9098    -78.2259
          2      17.9073    225.3621     11.3801          17.8924    235.4925     11.3973
          3     -83.8935     24.5041    326.7048         -83.8530     24.5025    336.8399
          (     324.4698    248.6910      0.4609 ) (     334.5851    248.6266      0.4606 )
   43     1     251.0411     88.1242    -22.1426         261.1217     88.1095    -22.1210
          2      69.4905    396.9652    -82.7497          69.4756    407.0956    -82.7324
          3     -14.1738    -89.7637    323.0769         -14.1333    -89.7653    333.2120
          (     323.6944    266.9963      0.4996 ) (     333.8098    267.0032      0.4992 )
   44     1     424.2305     -2.1208    -81.0486         434.3111     -2.1355    -81.0270
          2      22.6176    224.2770     11.8487          22.6027    234.4074     11.8659
          3     -87.6833     22.0882    325.4674         -87.6428     22.0866    335.6025
          (     324.6583    254.9383      0.4820 ) (     334.7737    254.8729      0.4817 )
   45     1     257.5911     89.8493    -16.1248         267.6717     89.8346    -16.1032
          2      66.4772    393.5423    -75.7137          66.4623    403.6726    -75.6965
          3      -8.9455    -87.8689    319.7223          -8.9050    -87.8705    329.8573
          (     323.6185    256.2796      0.4621 ) (     333.7339    256.2855      0.4617 )
   46     1     429.2559     -8.7624    -78.1989         439.3365     -8.7771    -78.1772
          2      13.5794    221.5976     12.0520          13.5645    231.7280     12.0692
          3     -84.0758     23.4469    316.1281         -84.0354     23.4453    326.2632
          (     322.3272    255.2514      0.5123 ) (     332.4425    255.1879      0.5121 )
   47     1     255.3824     76.8041    -14.3353         265.4630     76.7894    -14.3136
          2      59.9983    396.2692    -90.6621          59.9834    406.3996    -90.6449
          3      -7.2226    -99.6668    325.8033          -7.1821    -99.6684    335.9384
          (     325.8183    262.4106      0.5278 ) (     335.9337    262.4203      0.5275 )
   48     1     428.0011     -7.6428    -79.9945         438.0817     -7.6575    -79.9729
          2      13.0262    223.2404     18.1644          13.0113    233.3707     18.1816
          3     -89.0729     29.8985    318.5156         -89.0325     29.8969    328.6507
          (     323.2524    259.9970      0.4858 ) (     333.3677    259.9334      0.4856 )
   49     1    1215.6110     -1.4258      2.0027        1225.6916     -1.4405      2.0243
          2      -1.9285   1224.3332     -0.9876          -1.9434   1234.4635     -0.9704
          3       4.2186     -2.6882   1216.7235           4.2591     -2.6898   1226.8586
          (    1218.8892     12.3524      0.1424 ) (    1229.0046     12.4154      0.1359 )
   50     1    1208.0710     -5.3743      4.9437        1218.1516     -5.3890      4.9654
          2      -5.0084   1208.7024      1.4511          -5.0233   1218.8327      1.4683
          3       4.9141      1.8703   1213.7790           4.9546      1.8686   1223.9141
          (    1210.1841     15.5209     -0.4217 ) (    1220.2995     15.5946     -0.4219 )
   51     1    1223.1581     -6.3589      3.1158        1233.2387     -6.3736      3.1375
          2      -3.7097   1215.1756      5.2955          -3.7246   1225.3059      5.3127
          3       3.7318      5.4366   1213.0776           3.7723      5.4350   1223.2127
          (    1217.1371     19.0782     -0.3226 ) (    1227.2524     19.0827     -0.3269 )
   52     1    1207.6741     -3.2615      3.2338        1217.7547     -3.2762      3.2554
          2      -1.9474   1214.3152     -0.2732          -1.9623   1224.4455     -0.2560
          3       3.9648      0.8484   1207.8668           4.0052      0.8468   1218.0019
          (    1209.9520     11.5973     -0.2076 ) (    1220.0674     11.6626     -0.2131 )
   53     1    3173.1021    -12.9215     12.9571        3183.1827    -12.9362     12.9788
          2      -8.8368   3155.7649     10.7867          -8.8517   3165.8953     10.8039
          3      13.7429     11.3094   3167.5219          13.7834     11.3077   3177.6570
          (    3165.4630     43.3099     -0.4234 ) (    3175.5783     43.3502     -0.4237 )
   54     1    3178.7703     -9.2713     11.7829        3188.8509     -9.2861     11.8046
          2      -8.1474   3153.0574     13.5228          -8.1623   3163.1877     13.5401
          3      11.4984     15.7964   3157.1108          11.5389     15.7948   3167.2459
          (    3162.9795     48.4679     -0.3921 ) (    3173.0948     48.4768     -0.3932 )
   55     1    3179.8656     -8.8941      7.4153        3189.9461     -8.9089      7.4370
          2      -7.4313   3165.3018     13.8180          -7.4462   3175.4321     13.8352
          3       3.0728     15.3065   3164.9841           3.1133     15.3048   3175.1192
          (    3170.0505     35.9210     -0.7209 ) (    3180.1658     35.9173     -0.7233 )
   56     1    3167.5604     -5.3138      5.5521        3177.6410     -5.3286      5.5737
          2      -8.1926   3186.3287      2.3205          -8.2075   3196.4591      2.3377
          3       9.4380     -2.4663   3165.7517           9.4784     -2.4679   3175.8868
          (    3173.2136     30.4125      0.0701 ) (    3183.3290     30.4740      0.0677 )
   57     1   10110.9328    -32.8835     34.3463       10121.0134    -32.8982     34.3680
          2     -10.6024  10096.0066      7.9364         -10.6173  10106.1369      7.9537
          3      30.8245     11.5245  10169.4889          30.8650     11.5228  10179.6240
          (   10125.4761    111.6337      0.1464 ) (   10135.5914    111.7009      0.1464 )
   58     1   10128.7749    -14.4435     25.2423       10138.8555    -14.4583     25.2639
          2      -2.0706  10112.0734     23.1237          -2.0855  10122.2037     23.1409
          3      20.3450     33.6954  10113.4648          20.3855     33.6937  10123.5999
          (   10118.1044     74.3160     -0.4661 ) (   10128.2197     74.3587     -0.4658 )
   59     1   10081.4342     18.0810     28.6614       10091.5148     18.0662     28.6831
          2       9.0585  10122.4003     12.8673           9.0436  10132.5306     12.8845
          3      41.7074     -0.9346  10098.2429          41.7479     -0.9362  10108.3780
          (   10100.6925     84.7292     -0.3813 ) (   10110.8078     84.7868     -0.3819 )
   60     1   10065.5182     -0.9686     40.9956       10075.5987     -0.9833     41.0173
          2     -13.5244  10088.2865      8.4050         -13.5393  10098.4168      8.4222
          3      50.2984      0.5196  10107.6724          50.3389      0.5180  10117.8075
          (   10087.1590    101.9145     -0.0731 ) (   10097.2744    101.9975     -0.0736 )
```

The susceptibility's mean is -533.0. For a cell of 929.2 Å³ that is -0.953×10⁻⁶ by volume, so the sample's own field adds −(8π/3) × (-0.953) = 7.98 ppm. Atom 1's tensor without that term has the diagonal 152.66, 106.89, 137.83, whose mean is 132.46. With the term, and averaged over like atoms, O1 has 140.44 ppm. Like atoms differ by at most 0.00 ppm before they are averaged.

| Site | σ₁₁ | σ₂₂ | σ₃₃ | Isotropic |
| --- | --- | --- | --- | --- |
| O1 | 101.2 | 109.9 | 210.3 | 140.4 |
| O2 | 85.6 | 108.0 | 200.1 | 131.2 |
| O3 | 92.9 | 108.7 | 202.3 | 134.6 |
| O4 | 93.4 | 104.8 | 206.6 | 134.9 |
| O5 | 127.3 | 149.3 | 202.4 | 159.7 |
| O6 | 120.3 | 141.9 | 196.9 | 153.0 |
| O7 | 111.9 | 135.4 | 176.2 | 141.1 |
| O8 | 132.3 | 144.0 | 195.6 | 157.3 |
| O9 | 134.7 | 149.3 | 204.0 | 162.6 |
| O10 | 121.4 | 133.8 | 189.0 | 148.1 |
| O11 | 117.5 | 134.6 | 180.9 | 144.4 |
| O12 | 116.2 | 139.1 | 198.7 | 151.3 |
| O13 | 100.9 | 109.3 | 209.8 | 140.0 |
| O14 | 90.5 | 107.4 | 207.1 | 135.0 |
| O15 | 94.5 | 103.4 | 197.2 | 131.7 |
| O16 | 98.7 | 112.9 | 205.6 | 139.1 |
| O17 | 119.8 | 132.2 | 167.5 | 139.8 |
| O18 | 112.6 | 122.6 | 162.5 | 132.6 |
| O19 | 113.4 | 115.0 | 157.1 | 128.5 |
| O20 | 113.5 | 135.1 | 169.6 | 139.4 |
| O21 | 95.2 | 128.5 | 184.5 | 136.1 |
| O22 | 108.5 | 132.1 | 179.9 | 140.2 |
| O23 | 101.3 | 124.1 | 186.1 | 137.1 |
| O24 | 111.0 | 116.0 | 182.7 | 136.6 |
| O25 | 91.9 | 108.1 | 204.5 | 134.8 |
| O26 | 93.9 | 97.4 | 201.7 | 131.0 |
| O27 | 95.8 | 107.3 | 202.0 | 135.0 |
| O28 | 96.7 | 111.4 | 205.3 | 137.8 |
| O29 | 118.5 | 140.5 | 192.9 | 150.6 |
| O30 | 120.3 | 138.2 | 173.6 | 144.0 |
| O31 | 128.7 | 144.3 | 197.0 | 156.7 |
| O32 | 126.2 | 141.4 | 190.4 | 152.7 |
| O33 | 118.8 | 128.2 | 176.4 | 141.2 |
| O34 | 116.5 | 139.5 | 189.8 | 148.6 |
| O35 | 133.6 | 141.7 | 209.3 | 161.5 |
| O36 | 132.0 | 136.2 | 191.6 | 153.3 |
| P1 | 221.7 | 287.3 | 487.1 | 332.0 |
| P2 | 223.2 | 288.1 | 487.4 | 332.9 |
| P3 | 224.7 | 292.4 | 480.0 | 332.3 |
| P4 | 223.6 | 287.7 | 485.9 | 332.4 |
| P5 | 226.4 | 291.2 | 484.1 | 333.9 |
| P6 | 227.2 | 294.3 | 475.9 | 332.4 |
| P7 | 220.4 | 287.2 | 487.4 | 331.7 |
| P8 | 225.6 | 291.7 | 480.5 | 332.6 |
| P9 | 223.2 | 292.2 | 479.4 | 331.6 |
| P10 | 224.5 | 286.8 | 479.7 | 330.3 |
| P11 | 225.7 | 287.7 | 488.1 | 333.8 |
| P12 | 222.3 | 289.2 | 482.2 | 331.2 |
| K1 | 1220.9 | 1226.3 | 1233.3 | 1226.9 |
| K2 | 1209.3 | 1220.3 | 1224.9 | 1218.2 |
| K3 | 1214.5 | 1227.2 | 1233.6 | 1225.1 |
| K4 | 1211.7 | 1218.8 | 1223.3 | 1217.9 |
| Rb1 | 3148.7 | 3179.6 | 3192.1 | 3173.4 |
| Rb2 | 3143.5 | 3177.3 | 3192.1 | 3171.0 |
| Rb3 | 3155.7 | 3186.7 | 3191.7 | 3178.0 |
| Rb4 | 3166.3 | 3180.5 | 3196.8 | 3181.2 |
| Tl1 | 10080.3 | 10128.0 | 10192.0 | 10133.5 |
| Tl2 | 10083.1 | 10137.6 | 10157.5 | 10126.1 |
| Tl3 | 10060.9 | 10119.5 | 10145.7 | 10108.7 |
| Tl4 | 10042.9 | 10097.6 | 10144.9 | 10095.1 |

| Site | Atoms | Isotropic shielding (ppm) | Span (ppm) | Skew |
| --- | --- | --- | --- | --- |
| O1 | 1 | 140.1 ± 0.4 | 108.4 ± 0.7 | +0.85 |
| O2 | 1 | 132.2 ± 1.0 | 109.5 ± 5.0 | +0.75 |
| O3 | 1 | 133.7 ± 0.9 | 107.9 ± 1.5 | +0.72 |
| O4 | 1 | 137.8 ± 2.9 | 106.1 ± 7.1 | +0.80 |
| O5 | 1 | 161.3 ± 1.6 | 70.1 ± 5.1 | +0.49 |
| O6 | 1 | 152.8 ± 0.2 | 75.4 ± 1.2 | +0.40 |
| O7 | 1 | 143.3 ± 2.1 | 61.5 ± 2.8 | +0.30 |
| O8 | 1 | 156.1 ± 1.2 | 62.3 ± 0.9 | +0.59 |
| O9 | 1 | 160.4 ± 2.3 | 70.4 ± 1.1 | +0.69 |
| O10 | 1 | 148.1 ± <0.1 | 69.7 ± 2.1 | +0.66 |
| O11 | 1 | 145.7 ± 1.3 | 57.0 ± 6.4 | +0.67 |
| O12 | 1 | 155.5 ± 4.2 | 82.4 ± 0.1 | +0.54 |
| O13 | 1 | 139.4 ± 0.6 | 106.6 ± 2.3 | +0.87 |
| O14 | 1 | 136.4 ± 1.4 | 113.2 ± 3.4 | +0.76 |
| O15 | 1 | 135.8 ± 4.1 | 105.3 ± 2.6 | +0.80 |
| O16 | 1 | 136.9 ± 2.1 | 106.5 ± 0.5 | +0.77 |
| O17 | 1 | 139.3 ± 0.5 | 46.3 ± 1.4 | +0.58 |
| O18 | 1 | 135.0 ± 2.4 | 51.5 ± 1.6 | +0.67 |
| O19 | 1 | 129.8 ± 1.3 | 44.9 ± 1.1 | +0.87 |
| O20 | 1 | 139.0 ± 0.4 | 55.9 ± 0.2 | +0.24 |
| O21 | 1 | 141.5 ± 5.4 | 76.6 ± 12.7 | +0.44 |
| O22 | 1 | 140.4 ± 0.3 | 68.4 ± 3.0 | +0.45 |
| O23 | 1 | 142.5 ± 5.4 | 75.2 ± 9.6 | +0.54 |
| O24 | 1 | 134.3 ± 2.3 | 65.1 ± 6.5 | +0.73 |
| O25 | 1 | 133.7 ± 1.1 | 111.0 ± 1.6 | +0.72 |
| O26 | 1 | 137.6 ± 6.6 | 103.8 ± 4.0 | +0.78 |
| O27 | 1 | 138.3 ± 3.2 | 108.3 ± 2.1 | +0.78 |
| O28 | 1 | 135.6 ± 2.2 | 108.0 ± 0.6 | +0.77 |
| O29 | 1 | 152.8 ± 2.2 | 71.6 ± 2.8 | +0.45 |
| O30 | 1 | 145.9 ± 1.9 | 58.7 ± 5.4 | +0.46 |
| O31 | 1 | 158.4 ± 1.7 | 64.9 ± 3.4 | +0.60 |
| O32 | 1 | 151.4 ± 1.2 | 61.6 ± 2.6 | +0.52 |
| O33 | 1 | 140.1 ± 1.0 | 58.5 ± 0.9 | +0.70 |
| O34 | 1 | 152.0 ± 3.5 | 73.8 ± 0.5 | +0.48 |
| O35 | 1 | 160.6 ± 0.9 | 78.8 ± 3.2 | +0.74 |
| O36 | 1 | 151.7 ± 1.5 | 57.7 ± 2.0 | +0.88 |
| P1 | 1 | 331.8 ± 0.2 | 266.1 ± 0.7 | +0.50 |
| P2 | 1 | 332.5 ± 0.5 | 262.9 ± 1.3 | +0.51 |
| P3 | 1 | 331.9 ± 0.5 | 255.4 ± 0.1 | +0.48 |
| P4 | 1 | 333.2 ± 0.8 | 264.8 ± 2.4 | +0.51 |
| P5 | 1 | 333.8 ± 0.1 | 257.8 ± 0.1 | +0.50 |
| P6 | 1 | 332.5 ± 0.1 | 248.4 ± 0.2 | +0.46 |
| P7 | 1 | 331.2 ± 0.5 | 267.9 ± 0.9 | +0.50 |
| P8 | 1 | 332.3 ± 0.3 | 255.1 ± 0.2 | +0.48 |
| P9 | 1 | 331.2 ± 0.4 | 256.7 ± 0.5 | +0.47 |
| P10 | 1 | 331.4 ± 1.1 | 258.4 ± 3.2 | +0.51 |
| P11 | 1 | 333.4 ± 0.4 | 263.8 ± 1.4 | +0.52 |
| P12 | 1 | 331.2 ± <0.1 | 259.7 ± 0.3 | +0.49 |
| K1 | 1 | 1226.7 ± 0.2 | 13.5 ± 1.1 | -0.21 |
| K2 | 1 | 1216.9 ± 1.3 | 15.7 ± 0.1 | -0.27 |
| K3 | 1 | 1224.8 ± 0.3 | 16.2 ± 2.9 | -0.60 |
| K4 | 1 | 1217.5 ± 0.5 | 11.4 ± 0.3 | -0.18 |
| Rb1 | 1 | 3170.1 ± 3.4 | 31.7 ± 11.7 | -0.82 |
| Rb2 | 1 | 3170.1 ± 0.8 | 40.6 ± 8.0 | -0.62 |
| Rb3 | 1 | 3173.5 ± 4.5 | 32.5 ± 3.4 | -0.56 |
| Rb4 | 1 | 3179.1 ± 2.1 | 34.4 ± 3.9 | -0.36 |
| Tl1 | 1 | 10133.3 ± 0.2 | 113.4 ± 1.7 | +0.19 |
| Tl2 | 1 | 10124.9 ± 1.2 | 70.6 ± 3.8 | -0.43 |
| Tl3 | 1 | 10110.1 ± 1.5 | 86.2 ± 1.5 | -0.42 |
| Tl4 | 1 | 10098.4 ± 3.2 | 103.4 ± 1.4 | +0.01 |

### RbPO3, a competing phase

Within 0.02 Å its space group is P21/c, and its cell of 20 atoms has these vectors in Å, which fix x, y and z: a₁ = (0.0000, -4.1941, 0.0000); a₂ = (-6.4082, 0.0000, 0.0000); a₃ = (-1.3894, 0.0000, -11.9604). Each atom's number in VASP's tables for this cell (a supercell has its own), its site and its fractional coordinates are:

```
  1 O1    0.34982 0.52648 0.82367
  2 O1    0.84982 0.97352 0.67633
  3 O1    0.65018 0.47352 0.17633
  4 O1    0.15018 0.02648 0.32367
  5 O2    0.66330 0.21303 0.92314
  6 O2    0.16330 0.28697 0.57686
  7 O2    0.33670 0.78697 0.07686
  8 O2    0.83670 0.71303 0.42314
  9 O3    0.24603 0.65033 0.28216
 10 O3    0.74603 0.84967 0.21784
 11 O3    0.75397 0.34967 0.71784
 12 O3    0.25397 0.15033 0.78216
 13 P1    0.50550 0.31860 0.82141
 14 P1    0.00550 0.18140 0.67859
 15 P1    0.49450 0.68140 0.17859
 16 P1    0.99450 0.81860 0.32141
 17 Rb1   0.85639 0.77612 0.90901
 18 Rb1   0.35639 0.72388 0.59099
 19 Rb1   0.14361 0.22388 0.09099
 20 Rb1   0.64361 0.27612 0.40901
```

| Site | Atoms in the cell | Neighbours (within 1.2 times either atom's nearest, as they are or scaled by covalent radii, with no atom but hydrogen between; a cation among anions lists only those) |
| --- | --- | --- |
| O1 | 4 | 1 P at 1.49 Å; 3 Rb at 2.88–2.94 Å |
| O2 | 4 | 1 P at 1.48 Å; 3 Rb at 2.86–2.98 Å |
| O3 | 4 | 2 P at 1.62 Å; 1 Rb at 3.17 Å |
| P1 | 4 | 4 O at 1.48–1.62 Å |
| Rb1 | 4 | 7 O at 2.86–3.17 Å |

The main mesh makes the crystal repeat after at least 24.1 Å, with 56 k-points. On it r²SCAN-L's least direct gap is 6.08 eV. VASP's susceptibility, in 10⁻⁶ cm³ per mole of cells, and its tensors, in ppm, are:

```
Approximate magnetic susceptibility, vGv (10^-6 cm^3/mole)
     1       -187.215429          0.000000         -0.293190
     2          0.000000       -185.896782          0.000000
     3         -0.215369          0.000000       -186.857649

CSA tensor (J. Mason, Solid State Nucl. Magn. Reson. 2, 285 (1993))
  for chemical shielding  (including the isotropic core contribution)
  BDIR labels direction of applied magnetic field (i.e. B0)
  For BDIR==1, B0 along x-axis, etc.
  Induced field listed along cartesian directions for each BDIR
 ------------------------------------------------------------------------------------------
                 EXCLUDING G=0 CONTRIBUTION              INCLUDING G=0 CONTRIBUTION
 ------------------------------------------------------------------------------------------
  ion  BDIR            X           Y           Z                X           Y           Z
          (   iso_shield        span        skew ) (   iso_shield        span        skew )
 ------------------------------------------------------------------------------------------
    1     1     177.2428    -22.2102     -1.6936         187.4038    -22.2102     -1.7055
          2     -19.0413    137.6401     -5.9842         -19.0413    147.8012     -5.9842
          3      -9.9610     -2.3582    129.4880          -9.9744     -2.3582    139.6526
          (     148.1236     63.3478      0.6141 ) (     158.2859     63.3533      0.6138 )
    2     1     177.2428     22.2102     -1.6936         187.4038     22.2102     -1.7055
          2      19.0413    137.6401      5.9842          19.0413    147.8012      5.9842
          3      -9.9610      2.3582    129.4880          -9.9744      2.3582    139.6526
          (     148.1236     63.3478      0.6141 ) (     158.2859     63.3533      0.6138 )
    3     1     177.2428    -22.2102     -1.6936         187.4038    -22.2102     -1.7055
          2     -19.0413    137.6401     -5.9842         -19.0413    147.8012     -5.9842
          3      -9.9610     -2.3582    129.4880          -9.9744     -2.3582    139.6526
          (     148.1236     63.3478      0.6141 ) (     158.2859     63.3533      0.6138 )
    4     1     177.2428     22.2102     -1.6936         187.4038     22.2102     -1.7055
          2      19.0413    137.6401      5.9842          19.0413    147.8012      5.9842
          3      -9.9610      2.3582    129.4880          -9.9744      2.3582    139.6526
          (     148.1236     63.3478      0.6141 ) (     158.2859     63.3533      0.6138 )
    5     1     142.0400    -11.9781    -28.4196         152.2011    -11.9781    -28.4315
          2      -6.5346    140.0224     25.3992          -6.5346    150.1834     25.3992
          3     -19.2604     26.2568    165.3132         -19.2738     26.2568    175.4778
          (     149.1252     72.1076      0.7106 ) (     159.2874     72.1238      0.7106 )
    6     1     142.0400     11.9781    -28.4196         152.2011     11.9781    -28.4315
          2       6.5346    140.0224    -25.3992           6.5346    150.1834    -25.3992
          3     -19.2604    -26.2568    165.3132         -19.2738    -26.2568    175.4778
          (     149.1252     72.1076      0.7106 ) (     159.2874     72.1238      0.7106 )
    7     1     142.0400    -11.9781    -28.4196         152.2011    -11.9781    -28.4315
          2      -6.5346    140.0224     25.3992          -6.5346    150.1834     25.3992
          3     -19.2604     26.2568    165.3132         -19.2738     26.2568    175.4778
          (     149.1252     72.1076      0.7106 ) (     159.2874     72.1238      0.7106 )
    8     1     142.0400     11.9781    -28.4196         152.2011     11.9781    -28.4315
          2       6.5346    140.0224    -25.3992           6.5346    150.1834    -25.3992
          3     -19.2604    -26.2568    165.3132         -19.2738    -26.2568    175.4778
          (     149.1252     72.1076      0.7106 ) (     159.2874     72.1238      0.7106 )
    9     1     118.8859    -30.2151     24.6468         129.0469    -30.2151     24.6349
          2     -27.1567    137.6776    -42.9047         -27.1567    147.8387    -42.9047
          3      23.9407    -46.4511    140.1090          23.9272    -46.4511    150.2736
          (     132.2242    107.7682      0.8136 ) (     142.3864    107.7664      0.8133 )
   10     1     118.8859     30.2151     24.6468         129.0469     30.2151     24.6349
          2      27.1567    137.6776     42.9047          27.1567    147.8387     42.9047
          3      23.9407     46.4511    140.1090          23.9272     46.4511    150.2736
          (     132.2242    107.7682      0.8136 ) (     142.3864    107.7664      0.8133 )
   11     1     118.8859    -30.2151     24.6468         129.0469    -30.2151     24.6349
          2     -27.1567    137.6776    -42.9047         -27.1567    147.8387    -42.9047
          3      23.9407    -46.4511    140.1090          23.9272    -46.4511    150.2736
          (     132.2242    107.7682      0.8136 ) (     142.3864    107.7664      0.8133 )
   12     1     118.8859     30.2151     24.6468         129.0469     30.2151     24.6349
          2      27.1567    137.6776     42.9047          27.1567    147.8387     42.9047
          3      23.9407     46.4511    140.1090          23.9272     46.4511    150.2736
          (     132.2242    107.7682      0.8136 ) (     142.3864    107.7664      0.8133 )
   13     1     373.1299   -105.4737    -59.4891         383.2910   -105.4737    -59.5010
          2     -84.5986    280.1854     56.1110         -84.5986    290.3465     56.1110
          3     -59.2986     68.6498    318.7026         -59.3121     68.6498    328.8672
          (     324.0060    262.4379      0.4962 ) (     334.1682    262.4441      0.4963 )
   14     1     373.1299    105.4737    -59.4891         383.2910    105.4737    -59.5010
          2      84.5986    280.1854    -56.1110          84.5986    290.3465    -56.1110
          3     -59.2986    -68.6498    318.7026         -59.3121    -68.6498    328.8672
          (     324.0060    262.4379      0.4962 ) (     334.1682    262.4441      0.4963 )
   15     1     373.1299   -105.4737    -59.4891         383.2910   -105.4737    -59.5010
          2     -84.5986    280.1854     56.1110         -84.5986    290.3465     56.1110
          3     -59.2986     68.6498    318.7026         -59.3121     68.6498    328.8672
          (     324.0060    262.4379      0.4962 ) (     334.1682    262.4441      0.4963 )
   16     1     373.1299    105.4737    -59.4891         383.2910    105.4737    -59.5010
          2      84.5986    280.1854    -56.1110          84.5986    290.3465    -56.1110
          3     -59.2986    -68.6498    318.7026         -59.3121    -68.6498    328.8672
          (     324.0060    262.4379      0.4962 ) (     334.1682    262.4441      0.4963 )
   17     1    3174.3126     -8.4591      8.1151        3184.4737     -8.4591      8.1031
          2      -7.2759   3188.9632      7.1708          -7.2759   3199.1243      7.1708
          3       8.3654      8.7417   3175.9905           8.3519      8.7417   3186.1551
          (    3179.7555     31.4583     -0.3479 ) (    3189.9177     31.4483     -0.3469 )
   18     1    3174.3126      8.4591      8.1151        3184.4737      8.4591      8.1031
          2       7.2759   3188.9632     -7.1708           7.2759   3199.1243     -7.1708
          3       8.3654     -8.7417   3175.9905           8.3519     -8.7417   3186.1551
          (    3179.7555     31.4583     -0.3479 ) (    3189.9177     31.4483     -0.3469 )
   19     1    3174.3126     -8.4591      8.1151        3184.4737     -8.4591      8.1031
          2      -7.2759   3188.9632      7.1708          -7.2759   3199.1243      7.1708
          3       8.3654      8.7417   3175.9905           8.3519      8.7417   3186.1551
          (    3179.7555     31.4583     -0.3479 ) (    3189.9177     31.4483     -0.3469 )
   20     1    3174.3126      8.4591      8.1151        3184.4737      8.4591      8.1031
          2       7.2759   3188.9632     -7.1708           7.2759   3199.1243     -7.1708
          3       8.3654     -8.7417   3175.9905           8.3519     -8.7417   3186.1551
          (    3179.7555     31.4583     -0.3479 ) (    3189.9177     31.4483     -0.3469 )
```

The susceptibility's mean is -186.7. For a cell of 321.5 Å³ that is -0.964×10⁻⁶ by volume, so the sample's own field adds −(8π/3) × (-0.964) = 8.08 ppm. Atom 1's tensor without that term has the diagonal 177.24, 137.64, 129.49, whose mean is 148.12. With the term, and averaged over like atoms, O1 has 156.20 ppm. Like atoms differ by at most 0.00 ppm before they are averaged.

| Site | σ₁₁ | σ₂₂ | σ₃₃ | Isotropic |
| --- | --- | --- | --- | --- |
| O1 | 131.0 | 143.2 | 194.4 | 156.2 |
| O2 | 129.7 | 140.1 | 201.8 | 157.2 |
| O3 | 101.0 | 111.1 | 208.8 | 140.3 |
| P1 | 222.5 | 288.7 | 485.0 | 332.1 |
| Rb1 | 3170.3 | 3191.5 | 3201.7 | 3187.8 |

The coarser mesh makes the crystal repeat after at least 19.2 Å, with 30 k-points. On it r²SCAN-L's least direct gap is 6.23 eV. VASP's susceptibility, in 10⁻⁶ cm³ per mole of cells, and its tensors, in ppm, are:

```
Approximate magnetic susceptibility, vGv (10^-6 cm^3/mole)
     1       -189.523742          0.000000         -0.399387
     2          0.000000       -188.192300          0.000000
     3         -0.528808          0.000000       -189.360038

CSA tensor (J. Mason, Solid State Nucl. Magn. Reson. 2, 285 (1993))
  for chemical shielding  (including the isotropic core contribution)
  BDIR labels direction of applied magnetic field (i.e. B0)
  For BDIR==1, B0 along x-axis, etc.
  Induced field listed along cartesian directions for each BDIR
 ------------------------------------------------------------------------------------------
                 EXCLUDING G=0 CONTRIBUTION              INCLUDING G=0 CONTRIBUTION
 ------------------------------------------------------------------------------------------
  ion  BDIR            X           Y           Z                X           Y           Z
          (   iso_shield        span        skew ) (   iso_shield        span        skew )
 ------------------------------------------------------------------------------------------
    1     1     177.2439    -22.2049     -1.7101         187.5069    -22.2049     -1.7080
          2     -19.0203    137.6691     -5.9861         -19.0203    147.9335     -5.9861
          3      -9.9648     -2.3540    129.5766          -9.9607     -2.3540    139.8582
          (     148.1632     63.2886      0.6135 ) (     158.4329     63.2776      0.6135 )
    2     1     177.2439     22.2049     -1.7101         187.5069     22.2049     -1.7080
          2      19.0203    137.6691      5.9861          19.0203    147.9335      5.9861
          3      -9.9648      2.3540    129.5766          -9.9607      2.3540    139.8582
          (     148.1632     63.2886      0.6135 ) (     158.4329     63.2776      0.6135 )
    3     1     177.2439    -22.2049     -1.7101         187.5069    -22.2049     -1.7080
          2     -19.0203    137.6691     -5.9861         -19.0203    147.9335     -5.9861
          3      -9.9648     -2.3540    129.5766          -9.9607     -2.3540    139.8582
          (     148.1632     63.2886      0.6135 ) (     158.4329     63.2776      0.6135 )
    4     1     177.2439     22.2049     -1.7101         187.5069     22.2049     -1.7080
          2      19.0203    137.6691      5.9861          19.0203    147.9335      5.9861
          3      -9.9648      2.3540    129.5766          -9.9607      2.3540    139.8582
          (     148.1632     63.2886      0.6135 ) (     158.4329     63.2776      0.6135 )
    5     1     142.0638    -11.9798    -28.4118         152.3267    -11.9798    -28.4097
          2      -6.5247    140.0306     25.3816          -6.5247    150.2951     25.3816
          3     -19.2666     26.2437    165.3260         -19.2625     26.2437    175.6076
          (     149.1401     72.0852      0.7106 ) (     159.4098     72.0852      0.7108 )
    6     1     142.0638     11.9798    -28.4118         152.3267     11.9798    -28.4097
          2       6.5247    140.0306    -25.3816           6.5247    150.2951    -25.3816
          3     -19.2666    -26.2437    165.3260         -19.2625    -26.2437    175.6076
          (     149.1401     72.0852      0.7106 ) (     159.4098     72.0852      0.7108 )
    7     1     142.0638    -11.9798    -28.4118         152.3267    -11.9798    -28.4097
          2      -6.5247    140.0306     25.3816          -6.5247    150.2951     25.3816
          3     -19.2666     26.2437    165.3260         -19.2625     26.2437    175.6076
          (     149.1401     72.0852      0.7106 ) (     159.4098     72.0852      0.7108 )
    8     1     142.0638     11.9798    -28.4118         152.3267     11.9798    -28.4097
          2       6.5247    140.0306    -25.3816           6.5247    150.2951    -25.3816
          3     -19.2666    -26.2437    165.3260         -19.2625    -26.2437    175.6076
          (     149.1401     72.0852      0.7106 ) (     159.4098     72.0852      0.7108 )
    9     1     118.8909    -30.2161     24.6393         129.1539    -30.2161     24.6414
          2     -27.1458    137.6645    -42.8996         -27.1458    147.9290    -42.8996
          3      23.9335    -46.4517    140.1147          23.9376    -46.4517    150.3964
          (     132.2234    107.7613      0.8133 ) (     142.4931    107.7635      0.8134 )
   10     1     118.8909     30.2161     24.6393         129.1539     30.2161     24.6414
          2      27.1458    137.6645     42.8996          27.1458    147.9290     42.8996
          3      23.9335     46.4517    140.1147          23.9376     46.4517    150.3964
          (     132.2234    107.7613      0.8133 ) (     142.4931    107.7635      0.8134 )
   11     1     118.8909    -30.2161     24.6393         129.1539    -30.2161     24.6414
          2     -27.1458    137.6645    -42.8996         -27.1458    147.9290    -42.8996
          3      23.9335    -46.4517    140.1147          23.9376    -46.4517    150.3964
          (     132.2234    107.7613      0.8133 ) (     142.4931    107.7635      0.8134 )
   12     1     118.8909     30.2161     24.6393         129.1539     30.2161     24.6414
          2      27.1458    137.6645     42.8996          27.1458    147.9290     42.8996
          3      23.9335     46.4517    140.1147          23.9376     46.4517    150.3964
          (     132.2234    107.7613      0.8133 ) (     142.4931    107.7635      0.8134 )
   13     1     373.1297   -105.4783    -59.4869         383.3927   -105.4783    -59.4848
          2     -84.6006    280.1814     56.1096         -84.6006    290.4458     56.1096
          3     -59.2992     68.6486    318.7068         -59.2951     68.6486    328.9884
          (     324.0060    262.4436      0.4962 ) (     334.2756    262.4441      0.4960 )
   14     1     373.1297    105.4783    -59.4869         383.3927    105.4783    -59.4848
          2      84.6006    280.1814    -56.1096          84.6006    290.4458    -56.1096
          3     -59.2992    -68.6486    318.7068         -59.2951    -68.6486    328.9884
          (     324.0060    262.4436      0.4962 ) (     334.2756    262.4441      0.4960 )
   15     1     373.1297   -105.4783    -59.4869         383.3927   -105.4783    -59.4848
          2     -84.6006    280.1814     56.1096         -84.6006    290.4458     56.1096
          3     -59.2992     68.6486    318.7068         -59.2951     68.6486    328.9884
          (     324.0060    262.4436      0.4962 ) (     334.2756    262.4441      0.4960 )
   16     1     373.1297    105.4783    -59.4869         383.3927    105.4783    -59.4848
          2      84.6006    280.1814    -56.1096          84.6006    290.4458    -56.1096
          3     -59.2992    -68.6486    318.7068         -59.2951    -68.6486    328.9884
          (     324.0060    262.4436      0.4962 ) (     334.2756    262.4441      0.4960 )
   17     1    3174.4005     -8.4875      8.0941        3184.6634     -8.4875      8.0962
          2      -7.2663   3189.1481      7.1723          -7.2663   3199.4126      7.1723
          3       8.3479      8.7799   3176.1155           8.3521      8.7799   3186.3972
          (    3179.8880     31.5314     -0.3428 ) (    3190.1577     31.5290     -0.3434 )
   18     1    3174.4005      8.4875      8.0941        3184.6634      8.4875      8.0962
          2       7.2663   3189.1481     -7.1723           7.2663   3199.4126     -7.1723
          3       8.3479     -8.7799   3176.1155           8.3521     -8.7799   3186.3972
          (    3179.8880     31.5314     -0.3428 ) (    3190.1577     31.5290     -0.3434 )
   19     1    3174.4005     -8.4875      8.0941        3184.6634     -8.4875      8.0962
          2      -7.2663   3189.1481      7.1723          -7.2663   3199.4126      7.1723
          3       8.3479      8.7799   3176.1155           8.3521      8.7799   3186.3972
          (    3179.8880     31.5314     -0.3428 ) (    3190.1577     31.5290     -0.3434 )
   20     1    3174.4005      8.4875      8.0941        3184.6634      8.4875      8.0962
          2       7.2663   3189.1481     -7.1723           7.2663   3199.4126     -7.1723
          3       8.3479     -8.7799   3176.1155           8.3521     -8.7799   3186.3972
          (    3179.8880     31.5314     -0.3428 ) (    3190.1577     31.5290     -0.3434 )
```

The susceptibility's mean is -189.0. For a cell of 321.5 Å³ that is -0.976×10⁻⁶ by volume, so the sample's own field adds −(8π/3) × (-0.976) = 8.18 ppm. Atom 1's tensor without that term has the diagonal 177.24, 137.67, 129.58, whose mean is 148.16. With the term, and averaged over like atoms, O1 has 156.34 ppm. Like atoms differ by at most 0.00 ppm before they are averaged.

| Site | σ₁₁ | σ₂₂ | σ₃₃ | Isotropic |
| --- | --- | --- | --- | --- |
| O1 | 131.2 | 143.4 | 194.5 | 156.3 |
| O2 | 129.8 | 140.2 | 201.9 | 157.3 |
| O3 | 101.1 | 111.2 | 208.9 | 140.4 |
| P1 | 222.6 | 288.8 | 485.1 | 332.2 |
| Rb1 | 3170.5 | 3191.7 | 3202.0 | 3188.1 |

| Site | Atoms | Isotropic shielding (ppm) | Span (ppm) | Skew |
| --- | --- | --- | --- | --- |
| O1 | 4 | 156.2 ± 0.1 | 63.4 ± 0.1 | +0.61 |
| O2 | 4 | 157.2 ± 0.1 | 72.1 ± <0.1 | +0.71 |
| O3 | 4 | 140.3 ± 0.1 | 107.8 ± <0.1 | +0.81 |
| P1 | 4 | 332.1 ± 0.1 | 262.5 ± <0.1 | +0.50 |
| Rb1 | 4 | 3187.8 ± 0.2 | 31.4 ± 0.1 | -0.35 |

### TlPO3, a competing phase

Within 0.02 Å its space group is P-421c, and its cell of 40 atoms has these vectors in Å, which fix x, y and z: a₁ = (7.5337, 0.0000, 0.0000); a₂ = (0.0000, 7.5337, 0.0000); a₃ = (0.0000, 0.0000, 10.9614). Each atom's number in VASP's tables for this cell (a supercell has its own), its site and its fractional coordinates are:

```
  1 O1    0.68983 0.11141 0.03431
  2 O1    0.31018 0.88859 0.03431
  3 O1    0.61141 0.18983 0.53431
  4 O1    0.88859 0.68983 0.96569
  5 O1    0.11141 0.31018 0.96569
  6 O1    0.18983 0.38859 0.46569
  7 O1    0.81018 0.61141 0.46569
  8 O1    0.38859 0.81018 0.53431
  9 O2    0.72909 0.30209 0.84180
 10 O2    0.27091 0.69791 0.84180
 11 O2    0.80209 0.22909 0.34180
 12 O2    0.69791 0.72909 0.15820
 13 O2    0.30209 0.27091 0.15820
 14 O2    0.22909 0.19791 0.65820
 15 O2    0.77091 0.80209 0.65820
 16 O2    0.19791 0.77091 0.34180
 17 O3    0.05974 0.80255 0.55509
 18 O3    0.80255 0.94026 0.44491
 19 O3    0.19745 0.05974 0.44491
 20 O3    0.44026 0.30255 0.94491
 21 O3    0.55974 0.69745 0.94491
 22 O3    0.94026 0.19745 0.55509
 23 O3    0.30255 0.55974 0.05509
 24 O3    0.69745 0.44026 0.05509
 25 P1    0.65155 0.27748 0.96596
 26 P1    0.34845 0.72253 0.96596
 27 P1    0.77748 0.15155 0.46596
 28 P1    0.72253 0.65155 0.03404
 29 P1    0.27748 0.34845 0.03404
 30 P1    0.15155 0.22253 0.53404
 31 P1    0.84845 0.77748 0.53404
 32 P1    0.22253 0.84845 0.46596
 33 Tl1   0.00000 0.00000 0.83364
 34 Tl1   0.00000 0.00000 0.16636
 35 Tl1   0.50000 0.50000 0.66636
 36 Tl1   0.50000 0.50000 0.33364
 37 Tl2   0.00000 0.50000 0.77066
 38 Tl2   0.50000 0.00000 0.22934
 39 Tl2   0.50000 0.00000 0.72934
 40 Tl2   0.00000 0.50000 0.27066
```

| Site | Atoms in the cell | Neighbours (within 1.2 times either atom's nearest, as they are or scaled by covalent radii, with no atom but hydrogen between; a cation among anions lists only those) |
| --- | --- | --- |
| O1 | 8 | 1 P at 1.49 Å; 2 Tl at 2.71–2.87 Å; 1 Tl at 3.32 Å |
| O2 | 8 | 1 P at 1.49 Å; 4 Tl at 2.65–3.11 Å |
| O3 | 8 | 2 P at 1.61–1.62 Å; 1 Tl at 3.43 Å |
| P1 | 8 | 4 O at 1.49–1.62 Å |
| Tl1 | 4 | 10 O at 2.87–3.43 Å |
| Tl2 | 4 | 4 O at 2.65–2.71 Å; 2 O at 3.11 Å |

The main mesh makes the crystal repeat after at least 30.1 Å, with 48 k-points. On it r²SCAN-L's least direct gap is 3.82 eV. VASP's susceptibility, in 10⁻⁶ cm³ per mole of cells, and its tensors, in ppm, are:

```
Approximate magnetic susceptibility, vGv (10^-6 cm^3/mole)
     1       -356.845826          0.000000          0.000000
     2          0.000000       -356.845826          0.000000
     3          0.000000          0.000000       -356.932534

CSA tensor (J. Mason, Solid State Nucl. Magn. Reson. 2, 285 (1993))
  for chemical shielding  (including the isotropic core contribution)
  BDIR labels direction of applied magnetic field (i.e. B0)
  For BDIR==1, B0 along x-axis, etc.
  Induced field listed along cartesian directions for each BDIR
 ------------------------------------------------------------------------------------------
                 EXCLUDING G=0 CONTRIBUTION              INCLUDING G=0 CONTRIBUTION
 ------------------------------------------------------------------------------------------
  ion  BDIR            X           Y           Z                X           Y           Z
          (   iso_shield        span        skew ) (   iso_shield        span        skew )
 ------------------------------------------------------------------------------------------
    1     1     113.6120     -2.4203     10.8888         124.9392     -2.4203     10.8888
          2      -0.7623    140.1485    -24.6675          -0.7623    151.4757    -24.6675
          3      12.5894    -33.1594    143.3046          12.5894    -33.1594    154.5717
          (     132.3551     66.7230      0.5904 ) (     143.6622     66.7092      0.5900 )
    2     1     113.6120     -2.4203    -10.8888         124.9392     -2.4203    -10.8888
          2      -0.7623    140.1485     24.6675          -0.7623    151.4757     24.6675
          3     -12.5894     33.1594    143.3046         -12.5894     33.1594    154.5717
          (     132.3551     66.7230      0.5904 ) (     143.6622     66.7092      0.5900 )
    3     1     140.1485     -0.7623    -24.6675         151.4757     -0.7623    -24.6675
          2      -2.4203    113.6120     10.8888          -2.4203    124.9392     10.8888
          3     -33.1594     12.5894    143.3046         -33.1594     12.5894    154.5717
          (     132.3551     66.7230      0.5904 ) (     143.6622     66.7092      0.5900 )
    4     1     140.1485      0.7623    -24.6675         151.4757      0.7623    -24.6675
          2       2.4203    113.6120    -10.8888           2.4203    124.9392    -10.8888
          3     -33.1594    -12.5894    143.3046         -33.1594    -12.5894    154.5717
          (     132.3551     66.7230      0.5904 ) (     143.6622     66.7092      0.5900 )
    5     1     140.1485      0.7623     24.6675         151.4757      0.7623     24.6675
          2       2.4203    113.6120     10.8888           2.4203    124.9392     10.8888
          3      33.1594     12.5894    143.3046          33.1594     12.5894    154.5717
          (     132.3551     66.7230      0.5904 ) (     143.6622     66.7092      0.5900 )
    6     1     113.6120      2.4203    -10.8888         124.9392      2.4203    -10.8888
          2       0.7623    140.1485    -24.6675           0.7623    151.4757    -24.6675
          3     -12.5894    -33.1594    143.3046         -12.5894    -33.1594    154.5717
          (     132.3551     66.7230      0.5904 ) (     143.6622     66.7092      0.5900 )
    7     1     113.6120      2.4203     10.8888         124.9392      2.4203     10.8888
          2       0.7623    140.1485     24.6675           0.7623    151.4757     24.6675
          3      12.5894     33.1594    143.3046          12.5894     33.1594    154.5717
          (     132.3551     66.7230      0.5904 ) (     143.6622     66.7092      0.5900 )
    8     1     140.1485     -0.7623     24.6675         151.4757     -0.7623     24.6675
          2      -2.4203    113.6120    -10.8888          -2.4203    124.9392    -10.8888
          3      33.1594    -12.5894    143.3046          33.1594    -12.5894    154.5717
          (     132.3551     66.7230      0.5904 ) (     143.6622     66.7092      0.5900 )
    9     1     123.5598      7.3001    -12.0173         134.8870      7.3001    -12.0173
          2      10.3444    104.0344    -26.6953          10.3444    115.3615    -26.6953
          3     -10.7290    -18.0880    136.1060         -10.7290    -18.0880    147.3730
          (     121.2334     61.8992      0.1930 ) (     132.5405     61.8722      0.1926 )
   10     1     123.5598      7.3001     12.0173         134.8870      7.3001     12.0173
          2      10.3444    104.0344     26.6953          10.3444    115.3615     26.6953
          3      10.7290     18.0880    136.1060          10.7290     18.0880    147.3730
          (     121.2334     61.8992      0.1930 ) (     132.5405     61.8722      0.1926 )
   11     1     104.0344     10.3444    -26.6953         115.3615     10.3444    -26.6953
          2       7.3001    123.5598    -12.0173           7.3001    134.8870    -12.0173
          3     -18.0880    -10.7290    136.1060         -18.0880    -10.7290    147.3730
          (     121.2334     61.8992      0.1930 ) (     132.5405     61.8722      0.1926 )
   12     1     104.0344    -10.3444    -26.6953         115.3615    -10.3444    -26.6953
          2      -7.3001    123.5598     12.0173          -7.3001    134.8870     12.0173
          3     -18.0880     10.7290    136.1060         -18.0880     10.7290    147.3730
          (     121.2334     61.8992      0.1930 ) (     132.5405     61.8722      0.1926 )
   13     1     104.0344    -10.3444     26.6953         115.3615    -10.3444     26.6953
          2      -7.3001    123.5598    -12.0173          -7.3001    134.8870    -12.0173
          3      18.0880    -10.7290    136.1060          18.0880    -10.7290    147.3730
          (     121.2334     61.8992      0.1930 ) (     132.5405     61.8722      0.1926 )
   14     1     123.5598     -7.3001     12.0173         134.8870     -7.3001     12.0173
          2     -10.3444    104.0344    -26.6953         -10.3444    115.3615    -26.6953
          3      10.7290    -18.0880    136.1060          10.7290    -18.0880    147.3730
          (     121.2334     61.8992      0.1930 ) (     132.5405     61.8722      0.1926 )
   15     1     123.5598     -7.3001    -12.0173         134.8870     -7.3001    -12.0173
          2     -10.3444    104.0344     26.6953         -10.3444    115.3615     26.6953
          3     -10.7290     18.0880    136.1060         -10.7290     18.0880    147.3730
          (     121.2334     61.8992      0.1930 ) (     132.5405     61.8722      0.1926 )
   16     1     104.0344     10.3444     26.6953         115.3615     10.3444     26.6953
          2       7.3001    123.5598     12.0173           7.3001    134.8870     12.0173
          3      18.0880     10.7290    136.1060          18.0880     10.7290    147.3730
          (     121.2334     61.8992      0.1930 ) (     132.5405     61.8722      0.1926 )
   17     1     186.0714     14.8016    -29.6092         197.3986     14.8016    -29.6092
          2      11.5532     91.2914     -6.5789          11.5532    102.6185     -6.5789
          3     -31.5191    -10.9384    107.1080         -31.5191    -10.9384    118.3750
          (     128.1569    111.3062      0.8028 ) (     139.4640    111.3102      0.8034 )
   18     1      91.2914    -11.5532      6.5789         102.6185    -11.5532      6.5789
          2     -14.8016    186.0714    -29.6092         -14.8016    197.3986    -29.6092
          3      10.9384    -31.5191    107.1080          10.9384    -31.5191    118.3750
          (     128.1569    111.3062      0.8028 ) (     139.4640    111.3102      0.8034 )
   19     1      91.2914    -11.5532     -6.5789         102.6185    -11.5532     -6.5789
          2     -14.8016    186.0714     29.6092         -14.8016    197.3986     29.6092
          3     -10.9384     31.5191    107.1080         -10.9384     31.5191    118.3750
          (     128.1569    111.3062      0.8028 ) (     139.4640    111.3102      0.8034 )
   20     1     186.0714    -14.8016    -29.6092         197.3986    -14.8016    -29.6092
          2     -11.5532     91.2914      6.5789         -11.5532    102.6185      6.5789
          3     -31.5191     10.9384    107.1080         -31.5191     10.9384    118.3750
          (     128.1569    111.3062      0.8028 ) (     139.4640    111.3102      0.8034 )
   21     1     186.0714    -14.8016     29.6092         197.3986    -14.8016     29.6092
          2     -11.5532     91.2914     -6.5789         -11.5532    102.6185     -6.5789
          3      31.5191    -10.9384    107.1080          31.5191    -10.9384    118.3750
          (     128.1569    111.3062      0.8028 ) (     139.4640    111.3102      0.8034 )
   22     1     186.0714     14.8016     29.6092         197.3986     14.8016     29.6092
          2      11.5532     91.2914      6.5789          11.5532    102.6185      6.5789
          3      31.5191     10.9384    107.1080          31.5191     10.9384    118.3750
          (     128.1569    111.3062      0.8028 ) (     139.4640    111.3102      0.8034 )
   23     1      91.2914     11.5532     -6.5789         102.6185     11.5532     -6.5789
          2      14.8016    186.0714    -29.6092          14.8016    197.3986    -29.6092
          3     -10.9384    -31.5191    107.1080         -10.9384    -31.5191    118.3750
          (     128.1569    111.3062      0.8028 ) (     139.4640    111.3102      0.8034 )
   24     1      91.2914     11.5532      6.5789         102.6185     11.5532      6.5789
          2      14.8016    186.0714     29.6092          14.8016    197.3986     29.6092
          3      10.9384     31.5191    107.1080          10.9384     31.5191    118.3750
          (     128.1569    111.3062      0.8028 ) (     139.4640    111.3102      0.8034 )
   25     1     243.6537    -12.4096    -21.4287         254.9808    -12.4096    -21.4287
          2      -5.6209    340.9908    -95.1503          -5.6209    352.3179    -95.1503
          3     -39.0410   -110.7694    394.6303         -39.0410   -110.7694    405.8974
          (     326.4249    251.1782      0.5655 ) (     337.7320    251.1497      0.5654 )
   26     1     243.6537    -12.4096     21.4287         254.9808    -12.4096     21.4287
          2      -5.6209    340.9908     95.1503          -5.6209    352.3179     95.1503
          3      39.0410    110.7694    394.6303          39.0410    110.7694    405.8974
          (     326.4249    251.1782      0.5655 ) (     337.7320    251.1497      0.5654 )
   27     1     340.9908     -5.6209    -95.1503         352.3179     -5.6209    -95.1503
          2     -12.4096    243.6537    -21.4287         -12.4096    254.9808    -21.4287
          3    -110.7694    -39.0410    394.6303        -110.7694    -39.0410    405.8974
          (     326.4249    251.1782      0.5655 ) (     337.7320    251.1497      0.5654 )
   28     1     340.9908      5.6209    -95.1503         352.3179      5.6209    -95.1503
          2      12.4096    243.6537     21.4287          12.4096    254.9808     21.4287
          3    -110.7694     39.0410    394.6303        -110.7694     39.0410    405.8974
          (     326.4249    251.1782      0.5655 ) (     337.7320    251.1497      0.5654 )
   29     1     340.9908      5.6209     95.1503         352.3179      5.6209     95.1503
          2      12.4096    243.6537    -21.4287          12.4096    254.9808    -21.4287
          3     110.7694    -39.0410    394.6303         110.7694    -39.0410    405.8974
          (     326.4249    251.1782      0.5655 ) (     337.7320    251.1497      0.5654 )
   30     1     243.6537     12.4096     21.4287         254.9808     12.4096     21.4287
          2       5.6209    340.9908    -95.1503           5.6209    352.3179    -95.1503
          3      39.0410   -110.7694    394.6303          39.0410   -110.7694    405.8974
          (     326.4249    251.1782      0.5655 ) (     337.7320    251.1497      0.5654 )
   31     1     243.6537     12.4096    -21.4287         254.9808     12.4096    -21.4287
          2       5.6209    340.9908     95.1503           5.6209    352.3179     95.1503
          3     -39.0410    110.7694    394.6303         -39.0410    110.7694    405.8974
          (     326.4249    251.1782      0.5655 ) (     337.7320    251.1497      0.5654 )
   32     1     340.9908     -5.6209     95.1503         352.3179     -5.6209     95.1503
          2     -12.4096    243.6537     21.4287         -12.4096    254.9808     21.4287
          3     110.7694     39.0410    394.6303         110.7694     39.0410    405.8974
          (     326.4249    251.1782      0.5655 ) (     337.7320    251.1497      0.5654 )
   33     1   10188.4336     93.5945      0.0000       10199.7608     93.5945     -0.0000
          2      63.0582  10350.7400      0.0000          63.0582  10362.0672      0.0000
          3       0.0000      0.0000  10167.8920           0.0000      0.0000  10179.1591
          (   10235.6886    225.5736      0.9017 ) (   10246.9957    225.5736      0.9022 )
   34     1   10350.7400    -63.0582      0.0000       10362.0672    -63.0582     -0.0000
          2     -93.5945  10188.4336      0.0000         -93.5945  10199.7608      0.0000
          3      -0.0000      0.0000  10167.8920          -0.0000      0.0000  10179.1591
          (   10235.6886    225.5736      0.9017 ) (   10246.9957    225.5736      0.9022 )
   35     1   10188.4336    -93.5945      0.0000       10199.7608    -93.5945      0.0000
          2     -63.0582  10350.7400     -0.0000         -63.0582  10362.0672     -0.0000
          3       0.0000     -0.0000  10167.8920           0.0000     -0.0000  10179.1591
          (   10235.6886    225.5736      0.9017 ) (   10246.9957    225.5736      0.9022 )
   36     1   10350.7400     63.0582      0.0000       10362.0672     63.0582     -0.0000
          2      93.5945  10188.4336     -0.0000          93.5945  10199.7608     -0.0000
          3      -0.0000      0.0000  10167.8920          -0.0000      0.0000  10179.1591
          (   10235.6886    225.5736      0.9017 ) (   10246.9957    225.5736      0.9022 )
   37     1    9890.2982     42.5911      0.0000        9901.6254     42.5911     -0.0000
          2      62.4253   9875.3623     -0.0000          62.4253   9886.6894     -0.0000
          3       0.0000      0.0000   9962.6271           0.0000      0.0000   9973.8941
          (    9909.4292    132.8334     -0.5971 ) (    9920.7363    132.7733     -0.5978 )
   38     1    9875.3623    -62.4253      0.0000        9886.6894    -62.4253      0.0000
          2     -42.5911   9890.2982      0.0000         -42.5911   9901.6254      0.0000
          3       0.0000      0.0000   9962.6271           0.0000      0.0000   9973.8941
          (    9909.4292    132.8334     -0.5971 ) (    9920.7363    132.7733     -0.5978 )
   39     1    9890.2982    -42.5911      0.0000        9901.6254    -42.5911     -0.0000
          2     -62.4253   9875.3623      0.0000         -62.4253   9886.6894      0.0000
          3      -0.0000     -0.0000   9962.6271          -0.0000     -0.0000   9973.8941
          (    9909.4292    132.8334     -0.5971 ) (    9920.7363    132.7733     -0.5978 )
   40     1    9875.3623     62.4253      0.0000        9886.6894     62.4253     -0.0000
          2      42.5911   9890.2982      0.0000          42.5911   9901.6254      0.0000
          3       0.0000      0.0000   9962.6271           0.0000      0.0000   9973.8941
          (    9909.4292    132.8334     -0.5971 ) (    9920.7363    132.7733     -0.5978 )
```

The susceptibility's mean is -356.9. For a cell of 622.1 Å³ that is -0.953×10⁻⁶ by volume, so the sample's own field adds −(8π/3) × (-0.953) = 7.98 ppm. Atom 1's tensor without that term has the diagonal 113.61, 140.15, 143.30, whose mean is 132.36. With the term, and averaged over like atoms, O1 has 140.33 ppm. Like atoms differ by at most 0.00 ppm before they are averaged.

| Site | σ₁₁ | σ₂₂ | σ₃₃ | Isotropic |
| --- | --- | --- | --- | --- |
| O1 | 113.5 | 127.2 | 180.3 | 140.3 |
| O2 | 100.3 | 125.2 | 162.2 | 129.2 |
| O3 | 95.4 | 106.4 | 206.7 | 136.1 |
| P1 | 232.5 | 287.1 | 483.7 | 334.4 |
| Tl1 | 10164.8 | 10175.9 | 10390.4 | 10243.7 |
| Tl2 | 9837.8 | 9943.8 | 9970.6 | 9917.4 |

The coarser mesh makes the crystal repeat after at least 21.9 Å, with 18 k-points. On it r²SCAN-L's least direct gap is 3.95 eV. VASP's susceptibility, in 10⁻⁶ cm³ per mole of cells, and its tensors, in ppm, are:

```
Approximate magnetic susceptibility, vGv (10^-6 cm^3/mole)
     1       -356.978975          0.000000         -0.000000
     2          0.000000       -356.978975          0.000000
     3          0.000000          0.000000       -358.735126

CSA tensor (J. Mason, Solid State Nucl. Magn. Reson. 2, 285 (1993))
  for chemical shielding  (including the isotropic core contribution)
  BDIR labels direction of applied magnetic field (i.e. B0)
  For BDIR==1, B0 along x-axis, etc.
  Induced field listed along cartesian directions for each BDIR
 ------------------------------------------------------------------------------------------
                 EXCLUDING G=0 CONTRIBUTION              INCLUDING G=0 CONTRIBUTION
 ------------------------------------------------------------------------------------------
  ion  BDIR            X           Y           Z                X           Y           Z
          (   iso_shield        span        skew ) (   iso_shield        span        skew )
 ------------------------------------------------------------------------------------------
    1     1     113.5090     -2.4359     10.8773         124.8346     -2.4359     10.8773
          2      -0.8123    140.3911    -24.7580          -0.8123    151.7166    -24.7580
          3      12.4660    -33.0964    142.9163          12.4660    -33.0964    154.1944
          (     132.2721     66.6870      0.5911 ) (     143.5819     66.6765      0.5909 )
    2     1     113.5090     -2.4359    -10.8773         124.8346     -2.4359    -10.8773
          2      -0.8123    140.3911     24.7580          -0.8123    151.7166     24.7580
          3     -12.4660     33.0964    142.9163         -12.4660     33.0964    154.1944
          (     132.2721     66.6870      0.5911 ) (     143.5819     66.6765      0.5909 )
    3     1     140.3911     -0.8123    -24.7580         151.7166     -0.8123    -24.7580
          2      -2.4359    113.5090     10.8773          -2.4359    124.8346     10.8773
          3     -33.0964     12.4660    142.9163         -33.0964     12.4660    154.1944
          (     132.2721     66.6870      0.5911 ) (     143.5819     66.6765      0.5909 )
    4     1     140.3911      0.8123    -24.7580         151.7166      0.8123    -24.7580
          2       2.4359    113.5090    -10.8773           2.4359    124.8346    -10.8773
          3     -33.0964    -12.4660    142.9163         -33.0964    -12.4660    154.1944
          (     132.2721     66.6870      0.5911 ) (     143.5819     66.6765      0.5909 )
    5     1     140.3911      0.8123     24.7580         151.7166      0.8123     24.7580
          2       2.4359    113.5090     10.8773           2.4359    124.8346     10.8773
          3      33.0964     12.4660    142.9163          33.0964     12.4660    154.1944
          (     132.2721     66.6870      0.5911 ) (     143.5819     66.6765      0.5909 )
    6     1     113.5090      2.4359    -10.8773         124.8346      2.4359    -10.8773
          2       0.8123    140.3911    -24.7580           0.8123    151.7166    -24.7580
          3     -12.4660    -33.0964    142.9163         -12.4660    -33.0964    154.1944
          (     132.2721     66.6870      0.5911 ) (     143.5819     66.6765      0.5909 )
    7     1     113.5090      2.4359     10.8773         124.8346      2.4359     10.8773
          2       0.8123    140.3911     24.7580           0.8123    151.7166     24.7580
          3      12.4660     33.0964    142.9163          12.4660     33.0964    154.1944
          (     132.2721     66.6870      0.5911 ) (     143.5819     66.6765      0.5909 )
    8     1     140.3911     -0.8123     24.7580         151.7166     -0.8123     24.7580
          2      -2.4359    113.5090    -10.8773          -2.4359    124.8346    -10.8773
          3      33.0964    -12.4660    142.9163          33.0964    -12.4660    154.1944
          (     132.2721     66.6870      0.5911 ) (     143.5819     66.6765      0.5909 )
    9     1     123.6812      7.4021    -12.0607         135.0067      7.4021    -12.0607
          2      10.1990    104.3811    -26.6003          10.1990    115.7066    -26.6003
          3     -10.8656    -18.1283    136.2347         -10.8656    -18.1283    147.5129
          (     121.4323     61.7649      0.2002 ) (     132.7421     61.7437      0.1999 )
   10     1     123.6812      7.4021     12.0607         135.0067      7.4021     12.0607
          2      10.1990    104.3811     26.6003          10.1990    115.7066     26.6003
          3      10.8656     18.1283    136.2347          10.8656     18.1283    147.5129
          (     121.4323     61.7649      0.2002 ) (     132.7421     61.7437      0.1999 )
   11     1     104.3811     10.1990    -26.6003         115.7066     10.1990    -26.6003
          2       7.4021    123.6812    -12.0607           7.4021    135.0067    -12.0607
          3     -18.1283    -10.8656    136.2347         -18.1283    -10.8656    147.5129
          (     121.4323     61.7649      0.2002 ) (     132.7421     61.7437      0.1999 )
   12     1     104.3811    -10.1990    -26.6003         115.7066    -10.1990    -26.6003
          2      -7.4021    123.6812     12.0607          -7.4021    135.0067     12.0607
          3     -18.1283     10.8656    136.2347         -18.1283     10.8656    147.5129
          (     121.4323     61.7649      0.2002 ) (     132.7421     61.7437      0.1999 )
   13     1     104.3811    -10.1990     26.6003         115.7066    -10.1990     26.6003
          2      -7.4021    123.6812    -12.0607          -7.4021    135.0067    -12.0607
          3      18.1283    -10.8656    136.2347          18.1283    -10.8656    147.5129
          (     121.4323     61.7649      0.2002 ) (     132.7421     61.7437      0.1999 )
   14     1     123.6812     -7.4021     12.0607         135.0067     -7.4021     12.0607
          2     -10.1990    104.3811    -26.6003         -10.1990    115.7066    -26.6003
          3      10.8656    -18.1283    136.2347          10.8656    -18.1283    147.5129
          (     121.4323     61.7649      0.2002 ) (     132.7421     61.7437      0.1999 )
   15     1     123.6812     -7.4021    -12.0607         135.0067     -7.4021    -12.0607
          2     -10.1990    104.3811     26.6003         -10.1990    115.7066     26.6003
          3     -10.8656     18.1283    136.2347         -10.8656     18.1283    147.5129
          (     121.4323     61.7649      0.2002 ) (     132.7421     61.7437      0.1999 )
   16     1     104.3811     10.1990     26.6003         115.7066     10.1990     26.6003
          2       7.4021    123.6812     12.0607           7.4021    135.0067     12.0607
          3      18.1283     10.8656    136.2347          18.1283     10.8656    147.5129
          (     121.4323     61.7649      0.2002 ) (     132.7421     61.7437      0.1999 )
   17     1     186.1273     14.7693    -29.5716         197.4529     14.7693    -29.5716
          2      11.5466     91.2618     -6.5319          11.5466    102.5874     -6.5319
          3     -31.5289    -10.9554    106.9772         -31.5289    -10.9554    118.2553
          (     128.1221    111.3616      0.8038 ) (     139.4319    111.3649      0.8043 )
   18     1      91.2618    -11.5466      6.5319         102.5874    -11.5466      6.5319
          2     -14.7693    186.1273    -29.5716         -14.7693    197.4529    -29.5716
          3      10.9554    -31.5289    106.9772          10.9554    -31.5289    118.2553
          (     128.1221    111.3616      0.8038 ) (     139.4319    111.3649      0.8043 )
   19     1      91.2618    -11.5466     -6.5319         102.5874    -11.5466     -6.5319
          2     -14.7693    186.1273     29.5716         -14.7693    197.4529     29.5716
          3     -10.9554     31.5289    106.9772         -10.9554     31.5289    118.2553
          (     128.1221    111.3616      0.8038 ) (     139.4319    111.3649      0.8043 )
   20     1     186.1273    -14.7693    -29.5716         197.4529    -14.7693    -29.5716
          2     -11.5466     91.2618      6.5319         -11.5466    102.5874      6.5319
          3     -31.5289     10.9554    106.9772         -31.5289     10.9554    118.2553
          (     128.1221    111.3616      0.8038 ) (     139.4319    111.3649      0.8043 )
   21     1     186.1273    -14.7693     29.5716         197.4529    -14.7693     29.5716
          2     -11.5466     91.2618     -6.5319         -11.5466    102.5874     -6.5319
          3      31.5289    -10.9554    106.9772          31.5289    -10.9554    118.2553
          (     128.1221    111.3616      0.8038 ) (     139.4319    111.3649      0.8043 )
   22     1     186.1273     14.7693     29.5716         197.4529     14.7693     29.5716
          2      11.5466     91.2618      6.5319          11.5466    102.5874      6.5319
          3      31.5289     10.9554    106.9772          31.5289     10.9554    118.2553
          (     128.1221    111.3616      0.8038 ) (     139.4319    111.3649      0.8043 )
   23     1      91.2618     11.5466     -6.5319         102.5874     11.5466     -6.5319
          2      14.7693    186.1273    -29.5716          14.7693    197.4529    -29.5716
          3     -10.9554    -31.5289    106.9772         -10.9554    -31.5289    118.2553
          (     128.1221    111.3616      0.8038 ) (     139.4319    111.3649      0.8043 )
   24     1      91.2618     11.5466      6.5319         102.5874     11.5466      6.5319
          2      14.7693    186.1273     29.5716          14.7693    197.4529     29.5716
          3      10.9554     31.5289    106.9772          10.9554     31.5289    118.2553
          (     128.1221    111.3616      0.8038 ) (     139.4319    111.3649      0.8043 )
   25     1     243.6099    -12.3944    -21.3935         254.9354    -12.3944    -21.3935
          2      -5.6246    340.9823    -95.1835          -5.6246    352.3078    -95.1835
          3     -39.0329   -110.8204    394.6763         -39.0329   -110.8204    405.9545
          (     326.4228    251.2614      0.5659 ) (     337.7326    251.2390      0.5658 )
   26     1     243.6099    -12.3944     21.3935         254.9354    -12.3944     21.3935
          2      -5.6246    340.9823     95.1835          -5.6246    352.3078     95.1835
          3      39.0329    110.8204    394.6763          39.0329    110.8204    405.9545
          (     326.4228    251.2614      0.5659 ) (     337.7326    251.2390      0.5658 )
   27     1     340.9823     -5.6246    -95.1835         352.3078     -5.6246    -95.1835
          2     -12.3944    243.6099    -21.3935         -12.3944    254.9354    -21.3935
          3    -110.8204    -39.0329    394.6763        -110.8204    -39.0329    405.9545
          (     326.4228    251.2614      0.5659 ) (     337.7326    251.2390      0.5658 )
   28     1     340.9823      5.6246    -95.1835         352.3078      5.6246    -95.1835
          2      12.3944    243.6099     21.3935          12.3944    254.9354     21.3935
          3    -110.8204     39.0329    394.6763        -110.8204     39.0329    405.9545
          (     326.4228    251.2614      0.5659 ) (     337.7326    251.2390      0.5658 )
   29     1     340.9823      5.6246     95.1835         352.3078      5.6246     95.1835
          2      12.3944    243.6099    -21.3935          12.3944    254.9354    -21.3935
          3     110.8204    -39.0329    394.6763         110.8204    -39.0329    405.9545
          (     326.4228    251.2614      0.5659 ) (     337.7326    251.2390      0.5658 )
   30     1     243.6099     12.3944     21.3935         254.9354     12.3944     21.3935
          2       5.6246    340.9823    -95.1835           5.6246    352.3078    -95.1835
          3      39.0329   -110.8204    394.6763          39.0329   -110.8204    405.9545
          (     326.4228    251.2614      0.5659 ) (     337.7326    251.2390      0.5658 )
   31     1     243.6099     12.3944    -21.3935         254.9354     12.3944    -21.3935
          2       5.6246    340.9823     95.1835           5.6246    352.3078     95.1835
          3     -39.0329    110.8204    394.6763         -39.0329    110.8204    405.9545
          (     326.4228    251.2614      0.5659 ) (     337.7326    251.2390      0.5658 )
   32     1     340.9823     -5.6246     95.1835         352.3078     -5.6246     95.1835
          2     -12.3944    243.6099     21.3935         -12.3944    254.9354     21.3935
          3     110.8204     39.0329    394.6763         110.8204     39.0329    405.9545
          (     326.4228    251.2614      0.5659 ) (     337.7326    251.2390      0.5658 )
   33     1   10188.5915     93.5860      0.0000       10199.9170     93.5860      0.0000
          2      62.9258  10350.7946      0.0000          62.9258  10362.1201      0.0000
          3       0.0000      0.0000  10168.1479          -0.0000      0.0000  10179.4260
          (   10235.8447    225.4014      0.9010 ) (   10247.1544    225.4014      0.9014 )
   34     1   10350.7946    -62.9258      0.0000       10362.1201    -62.9258      0.0000
          2     -93.5860  10188.5915      0.0000         -93.5860  10199.9170      0.0000
          3       0.0000      0.0000  10168.1479           0.0000      0.0000  10179.4260
          (   10235.8447    225.4014      0.9010 ) (   10247.1544    225.4014      0.9014 )
   35     1   10188.5915    -93.5860      0.0000       10199.9170    -93.5860      0.0000
          2     -62.9258  10350.7946      0.0000         -62.9258  10362.1201      0.0000
          3      -0.0000      0.0000  10168.1479          -0.0000      0.0000  10179.4260
          (   10235.8447    225.4014      0.9010 ) (   10247.1544    225.4014      0.9014 )
   36     1   10350.7946     62.9258      0.0000       10362.1201     62.9258      0.0000
          2      93.5860  10188.5915      0.0000          93.5860  10199.9170      0.0000
          3       0.0000      0.0000  10168.1479           0.0000      0.0000  10179.4260
          (   10235.8447    225.4014      0.9010 ) (   10247.1544    225.4014      0.9014 )
   37     1    9889.7608     42.2973      0.0000        9901.0863     42.2973      0.0000
          2      62.4108   9875.7924      0.0000          62.4108   9887.1179      0.0000
          3      -0.0000      0.0000   9962.4527          -0.0000      0.0000   9973.7309
          (    9909.3353    132.4940     -0.5946 ) (    9920.6450    132.4466     -0.5951 )
   38     1    9875.7924    -62.4108     -0.0000        9887.1179    -62.4108     -0.0000
          2     -42.2973   9889.7608     -0.0000         -42.2973   9901.0863     -0.0000
          3       0.0000      0.0000   9962.4527          -0.0000      0.0000   9973.7309
          (    9909.3353    132.4940     -0.5946 ) (    9920.6450    132.4466     -0.5951 )
   39     1    9889.7608    -42.2973      0.0000        9901.0863    -42.2973      0.0000
          2     -62.4108   9875.7924      0.0000         -62.4108   9887.1179      0.0000
          3      -0.0000      0.0000   9962.4527          -0.0000      0.0000   9973.7309
          (    9909.3353    132.4940     -0.5946 ) (    9920.6450    132.4466     -0.5951 )
   40     1    9875.7924     62.4108      0.0000        9887.1179     62.4108      0.0000
          2      42.2973   9889.7608      0.0000          42.2973   9901.0863      0.0000
          3       0.0000      0.0000   9962.4527          -0.0000      0.0000   9973.7309
          (    9909.3353    132.4940     -0.5946 ) (    9920.6450    132.4466     -0.5951 )
```

The susceptibility's mean is -357.6. For a cell of 622.1 Å³ that is -0.954×10⁻⁶ by volume, so the sample's own field adds −(8π/3) × (-0.954) = 8.00 ppm. Atom 1's tensor without that term has the diagonal 113.51, 140.39, 142.92, whose mean is 132.27. With the term, and averaged over like atoms, O1 has 140.27 ppm. Like atoms differ by at most 0.00 ppm before they are averaged.

| Site | σ₁₁ | σ₂₂ | σ₃₃ | Isotropic |
| --- | --- | --- | --- | --- |
| O1 | 113.5 | 127.1 | 180.2 | 140.3 |
| O2 | 100.6 | 125.3 | 162.4 | 129.4 |
| O3 | 95.3 | 106.3 | 206.7 | 136.1 |
| P1 | 232.5 | 287.0 | 483.8 | 334.4 |
| Tl1 | 10165.0 | 10176.2 | 10390.4 | 10243.8 |
| Tl2 | 9837.9 | 9943.6 | 9970.5 | 9917.3 |

| Site | Atoms | Isotropic shielding (ppm) | Span (ppm) | Skew |
| --- | --- | --- | --- | --- |
| O1 | 8 | 140.3 ± 0.1 | 66.7 ± <0.1 | +0.59 |
| O2 | 8 | 129.2 ± 0.2 | 61.9 ± 0.1 | +0.19 |
| O3 | 8 | 136.1 ± <0.1 | 111.3 ± 0.1 | +0.80 |
| P1 | 8 | 334.4 ± <0.1 | 251.2 ± 0.1 | +0.57 |
| Tl1 | 4 | 10243.7 ± 0.2 | 225.6 ± 0.2 | +0.90 |
| Tl2 | 4 | 9917.4 ± 0.1 | 132.8 ± 0.3 | -0.60 |

### KPO3, a competing phase

Within 0.02 Å its space group is P21/c, and its cell of 40 atoms has these vectors in Å, which fix x, y and z: a₁ = (0.0000, -4.5294, 0.0000); a₂ = (-10.1027, 0.0000, 0.0000); a₃ = (2.6012, 0.0000, -13.7241). Each atom's number in VASP's tables for this cell (a supercell has its own), its site and its fractional coordinates are:

```
  1 O1    0.36646 0.77369 0.44002
  2 O1    0.86646 0.22631 0.05998
  3 O1    0.63353 0.22631 0.55998
  4 O1    0.13354 0.77369 0.94002
  5 O2    0.86798 0.82518 0.39489
  6 O2    0.36798 0.17482 0.10511
  7 O2    0.13201 0.17482 0.60511
  8 O2    0.63202 0.82518 0.89489
  9 O3    0.21349 0.70000 0.26265
 10 O3    0.71349 0.30000 0.23735
 11 O3    0.78651 0.30000 0.73735
 12 O3    0.28651 0.70000 0.76265
 13 O4    0.27363 0.95089 0.33444
 14 O4    0.77363 0.04911 0.16555
 15 O4    0.72637 0.04911 0.66556
 16 O4    0.22637 0.95089 0.83445
 17 O5    0.77700 0.57965 0.88316
 18 O5    0.27700 0.42035 0.61684
 19 O5    0.22300 0.42035 0.11684
 20 O5    0.72300 0.57965 0.38316
 21 O6    0.26825 0.26304 0.94868
 22 O6    0.76825 0.73696 0.55132
 23 O6    0.73175 0.73696 0.05132
 24 O6    0.23175 0.26304 0.44868
 25 P1    0.69614 0.71482 0.44599
 26 P1    0.19614 0.28518 0.05401
 27 P1    0.30386 0.28518 0.55401
 28 P1    0.80386 0.71482 0.94599
 29 P2    0.19386 0.81296 0.34773
 30 P2    0.69386 0.18704 0.15227
 31 P2    0.80614 0.18704 0.65227
 32 P2    0.30614 0.81296 0.84773
 33 K1    0.21771 0.43417 0.32537
 34 K1    0.71771 0.56583 0.17463
 35 K1    0.78229 0.56583 0.67463
 36 K1    0.28229 0.43417 0.82537
 37 K2    0.76300 0.10710 0.36834
 38 K2    0.26300 0.89290 0.13166
 39 K2    0.23700 0.89290 0.63166
 40 K2    0.73700 0.10710 0.86834
```

| Site | Atoms in the cell | Neighbours (within 1.2 times either atom's nearest, as they are or scaled by covalent radii, with no atom but hydrogen between; a cation among anions lists only those) |
| --- | --- | --- |
| O1 | 4 | 2 P at 1.62 Å; 1 K at 2.79 Å |
| O2 | 4 | 2 P at 1.61–1.63 Å; 1 K at 2.98 Å |
| O3 | 4 | 1 P at 1.49 Å; 4 K at 2.79–2.98 Å |
| O4 | 4 | 1 P at 1.48 Å; 3 K at 2.71–2.79 Å |
| O5 | 4 | 1 P at 1.48 Å; 3 K at 2.72–2.89 Å |
| O6 | 4 | 1 P at 1.48 Å; 3 K at 2.66–2.98 Å |
| P1 | 4 | 4 O at 1.48–1.63 Å |
| P2 | 4 | 4 O at 1.48–1.62 Å |
| K1 | 4 | 7 O at 2.66–2.98 Å |
| K2 | 4 | 8 O at 2.71–2.98 Å |

The main mesh makes the crystal repeat after at least 20.2 Å, with 20 k-points. On it r²SCAN-L's least direct gap is 5.87 eV. VASP's susceptibility, in 10⁻⁶ cm³ per mole of cells, and its tensors, in ppm, are:

```
Approximate magnetic susceptibility, vGv (10^-6 cm^3/mole)
     1       -326.132006          0.000000         -1.592937
     2          0.000000       -323.533633          0.000000
     3         -1.774463          0.000000       -325.175306

CSA tensor (J. Mason, Solid State Nucl. Magn. Reson. 2, 285 (1993))
  for chemical shielding  (including the isotropic core contribution)
  BDIR labels direction of applied magnetic field (i.e. B0)
  For BDIR==1, B0 along x-axis, etc.
  Induced field listed along cartesian directions for each BDIR
 ------------------------------------------------------------------------------------------
                 EXCLUDING G=0 CONTRIBUTION              INCLUDING G=0 CONTRIBUTION
 ------------------------------------------------------------------------------------------
  ion  BDIR            X           Y           Z                X           Y           Z
          (   iso_shield        span        skew ) (   iso_shield        span        skew )
 ------------------------------------------------------------------------------------------
    1     1     113.3073    -27.6251    -22.8510         121.3905    -27.6251    -22.8018
          2     -23.8759    151.4664     28.4253         -23.8759    159.6073     28.4253
          3     -24.5279     29.7153    125.9634         -24.4775     29.7153    134.0344
          (     130.2457     91.9336      0.6888 ) (     138.3441     91.8979      0.6897 )
    2     1     113.3073     27.6251    -22.8510         121.3905     27.6251    -22.8018
          2      23.8759    151.4664    -28.4253          23.8759    159.6073    -28.4253
          3     -24.5279    -29.7153    125.9634         -24.4775    -29.7153    134.0344
          (     130.2457     91.9336      0.6888 ) (     138.3441     91.8979      0.6897 )
    3     1     113.3073    -27.6251    -22.8510         121.3905    -27.6251    -22.8018
          2     -23.8759    151.4664     28.4253         -23.8759    159.6073     28.4253
          3     -24.5279     29.7153    125.9634         -24.4775     29.7153    134.0344
          (     130.2457     91.9336      0.6888 ) (     138.3441     91.8979      0.6897 )
    4     1     113.3073     27.6251    -22.8510         121.3905     27.6251    -22.8018
          2      23.8759    151.4664    -28.4253          23.8759    159.6073    -28.4253
          3     -24.5279    -29.7153    125.9634         -24.4775    -29.7153    134.0344
          (     130.2457     91.9336      0.6888 ) (     138.3441     91.8979      0.6897 )
    5     1     119.0679     27.7733    -25.4454         127.1510     27.7733    -25.3962
          2      26.8838    151.6715    -26.5645          26.8838    159.8124    -26.5645
          3     -25.0535    -30.0194    117.0255         -25.0031    -30.0194    125.0965
          (     129.2550     94.3361      0.6750 ) (     137.3533     94.3005      0.6759 )
    6     1     119.0679    -27.7733    -25.4454         127.1510    -27.7733    -25.3962
          2     -26.8838    151.6715     26.5645         -26.8838    159.8124     26.5645
          3     -25.0535     30.0194    117.0255         -25.0031     30.0194    125.0965
          (     129.2550     94.3361      0.6750 ) (     137.3533     94.3005      0.6759 )
    7     1     119.0679     27.7733    -25.4454         127.1510     27.7733    -25.3962
          2      26.8838    151.6715    -26.5645          26.8838    159.8124    -26.5645
          3     -25.0535    -30.0194    117.0255         -25.0031    -30.0194    125.0965
          (     129.2550     94.3361      0.6750 ) (     137.3533     94.3005      0.6759 )
    8     1     119.0679    -27.7733    -25.4454         127.1510    -27.7733    -25.3962
          2     -26.8838    151.6715     26.5645         -26.8838    159.8124     26.5645
          3     -25.0535     30.0194    117.0255         -25.0031     30.0194    125.0965
          (     129.2550     94.3361      0.6750 ) (     137.3533     94.3005      0.6759 )
    9     1     164.5963     -3.3001     34.4606         172.6794     -3.3001     34.5097
          2       2.7036    146.1284      5.3565           2.7036    154.2692      5.3565
          3      29.0915      3.0318    161.0984          29.1419      3.0318    169.1694
          (     157.2744     64.4694      0.4941 ) (     165.3727     64.5648      0.4916 )
   10     1     164.5963      3.3001     34.4606         172.6794      3.3001     34.5097
          2      -2.7036    146.1284     -5.3565          -2.7036    154.2692     -5.3565
          3      29.0915     -3.0318    161.0984          29.1419     -3.0318    169.1694
          (     157.2744     64.4694      0.4941 ) (     165.3727     64.5648      0.4916 )
   11     1     164.5963     -3.3001     34.4606         172.6794     -3.3001     34.5097
          2       2.7036    146.1284      5.3565           2.7036    154.2692      5.3565
          3      29.0915      3.0318    161.0984          29.1419      3.0318    169.1694
          (     157.2744     64.4694      0.4941 ) (     165.3727     64.5648      0.4916 )
   12     1     164.5963      3.3001     34.4606         172.6794      3.3001     34.5097
          2      -2.7036    146.1284     -5.3565          -2.7036    154.2692     -5.3565
          3      29.0915     -3.0318    161.0984          29.1419     -3.0318    169.1694
          (     157.2744     64.4694      0.4941 ) (     165.3727     64.5648      0.4916 )
   13     1     195.8371     15.6266      5.5939         203.9203     15.6266      5.6431
          2       9.9673    142.0691      0.5359           9.9673    150.2099      0.5359
          3      15.6182      2.3327    129.5240          15.6686      2.3327    137.5949
          (     155.8101     72.4901      0.6852 ) (     163.9084     72.5346      0.6830 )
   14     1     195.8371    -15.6266      5.5939         203.9203    -15.6266      5.6431
          2      -9.9673    142.0691     -0.5359          -9.9673    150.2099     -0.5359
          3      15.6182     -2.3327    129.5240          15.6686     -2.3327    137.5949
          (     155.8101     72.4901      0.6852 ) (     163.9084     72.5346      0.6830 )
   15     1     195.8371     15.6266      5.5939         203.9203     15.6266      5.6431
          2       9.9673    142.0691      0.5359           9.9673    150.2099      0.5359
          3      15.6182      2.3327    129.5240          15.6686      2.3327    137.5949
          (     155.8101     72.4901      0.6852 ) (     163.9084     72.5346      0.6830 )
   16     1     195.8371    -15.6266      5.5939         203.9203    -15.6266      5.6431
          2      -9.9673    142.0691     -0.5359          -9.9673    150.2099     -0.5359
          3      15.6182     -2.3327    129.5240          15.6686     -2.3327    137.5949
          (     155.8101     72.4901      0.6852 ) (     163.9084     72.5346      0.6830 )
   17     1     168.4882     -0.8159     35.7119         176.5713     -0.8159     35.7611
          2      -1.4558    141.0747     -2.2228          -1.4558    149.2155     -2.2228
          3      39.0413      2.5795    159.1386          39.0917      2.5795    167.2096
          (     156.2338     75.3969      0.6014 ) (     164.3321     75.4968      0.5990 )
   18     1     168.4882      0.8159     35.7119         176.5713      0.8159     35.7611
          2       1.4558    141.0747      2.2228           1.4558    149.2155      2.2228
          3      39.0413     -2.5795    159.1386          39.0917     -2.5795    167.2096
          (     156.2338     75.3969      0.6014 ) (     164.3321     75.4968      0.5990 )
   19     1     168.4882     -0.8159     35.7119         176.5713     -0.8159     35.7611
          2      -1.4558    141.0747     -2.2228          -1.4558    149.2155     -2.2228
          3      39.0413      2.5795    159.1386          39.0917      2.5795    167.2096
          (     156.2338     75.3969      0.6014 ) (     164.3321     75.4968      0.5990 )
   20     1     168.4882      0.8159     35.7119         176.5713      0.8159     35.7611
          2       1.4558    141.0747      2.2228           1.4558    149.2155      2.2228
          3      39.0413     -2.5795    159.1386          39.0917     -2.5795    167.2096
          (     156.2338     75.3969      0.6014 ) (     164.3321     75.4968      0.5990 )
   21     1     137.4008     -3.2973      5.6745         145.4840     -3.2973      5.7236
          2      -2.5685    136.8713    -12.3777          -2.5685    145.0122    -12.3777
          3       1.6003    -15.8708    208.4646           1.6507    -15.8708    216.5355
          (     160.9122     78.3592      0.8643 ) (     169.0106     78.3048      0.8655 )
   22     1     137.4008      3.2973      5.6745         145.4840      3.2973      5.7236
          2       2.5685    136.8713     12.3777           2.5685    145.0122     12.3777
          3       1.6003     15.8708    208.4646           1.6507     15.8708    216.5355
          (     160.9122     78.3592      0.8643 ) (     169.0106     78.3048      0.8655 )
   23     1     137.4008     -3.2973      5.6745         145.4840     -3.2973      5.7236
          2      -2.5685    136.8713    -12.3777          -2.5685    145.0122    -12.3777
          3       1.6003    -15.8708    208.4646           1.6507    -15.8708    216.5355
          (     160.9122     78.3592      0.8643 ) (     169.0106     78.3048      0.8655 )
   24     1     137.4008      3.2973      5.6745         145.4840      3.2973      5.7236
          2       2.5685    136.8713     12.3777           2.5685    145.0122     12.3777
          3       1.6003     15.8708    208.4646           1.6507     15.8708    216.5355
          (     160.9122     78.3592      0.8643 ) (     169.0106     78.3048      0.8655 )
   25     1     305.2636     -9.1290     99.9781         313.3468     -9.1290    100.0273
          2       5.6851    218.2683     27.6910           5.6851    226.4091     27.6910
          3      93.4460     44.5761    447.1949          93.4964     44.5761    455.2658
          (     323.5756    291.5221      0.6253 ) (     331.6739    291.5094      0.6257 )
   26     1     305.2636      9.1290     99.9781         313.3468      9.1290    100.0273
          2      -5.6851    218.2683    -27.6910          -5.6851    226.4091    -27.6910
          3      93.4460    -44.5761    447.1949          93.4964    -44.5761    455.2658
          (     323.5756    291.5221      0.6253 ) (     331.6739    291.5094      0.6257 )
   27     1     305.2636     -9.1290     99.9781         313.3468     -9.1290    100.0273
          2       5.6851    218.2683     27.6910           5.6851    226.4091     27.6910
          3      93.4460     44.5761    447.1949          93.4964     44.5761    455.2658
          (     323.5756    291.5221      0.6253 ) (     331.6739    291.5094      0.6257 )
   28     1     305.2636      9.1290     99.9781         313.3468      9.1290    100.0273
          2      -5.6851    218.2683    -27.6910          -5.6851    226.4091    -27.6910
          3      93.4460    -44.5761    447.1949          93.4964    -44.5761    455.2658
          (     323.5756    291.5221      0.6253 ) (     331.6739    291.5094      0.6257 )
   29     1     444.0569     50.2632     73.4988         452.1401     50.2632     73.5479
          2      33.4693    226.2701      6.5531          33.4693    234.4110      6.5531
          3      82.7611    -10.2749    293.7408          82.8115    -10.2749    301.8117
          (     321.3559    269.0854      0.6022 ) (     329.4543    269.0782      0.6028 )
   30     1     444.0569    -50.2632     73.4988         452.1401    -50.2632     73.5479
          2     -33.4693    226.2701     -6.5531         -33.4693    234.4110     -6.5531
          3      82.7611     10.2749    293.7408          82.8115     10.2749    301.8117
          (     321.3559    269.0854      0.6022 ) (     329.4543    269.0782      0.6028 )
   31     1     444.0569     50.2632     73.4988         452.1401     50.2632     73.5479
          2      33.4693    226.2701      6.5531          33.4693    234.4110      6.5531
          3      82.7611    -10.2749    293.7408          82.8115    -10.2749    301.8117
          (     321.3559    269.0854      0.6022 ) (     329.4543    269.0782      0.6028 )
   32     1     444.0569    -50.2632     73.4988         452.1401    -50.2632     73.5479
          2     -33.4693    226.2701     -6.5531         -33.4693    234.4110     -6.5531
          3      82.7611     10.2749    293.7408          82.8115     10.2749    301.8117
          (     321.3559    269.0854      0.6022 ) (     329.4543    269.0782      0.6028 )
   33     1    1205.2813     -2.0360     -4.1054        1213.3645     -2.0360     -4.0562
          2      -1.9746   1209.6602      0.6546          -1.9746   1217.8010      0.6546
          3      -5.0406      0.4768   1199.5241          -4.9902      0.4768   1207.5950
          (    1204.8219     13.9944     -0.3618 ) (    1212.9202     13.9905     -0.3550 )
   34     1    1205.2813      2.0360     -4.1054        1213.3645      2.0360     -4.0562
          2       1.9746   1209.6602     -0.6546           1.9746   1217.8010     -0.6546
          3      -5.0406     -0.4768   1199.5241          -4.9902     -0.4768   1207.5950
          (    1204.8219     13.9944     -0.3618 ) (    1212.9202     13.9905     -0.3550 )
   35     1    1205.2813     -2.0360     -4.1054        1213.3645     -2.0360     -4.0562
          2      -1.9746   1209.6602      0.6546          -1.9746   1217.8010      0.6546
          3      -5.0406      0.4768   1199.5241          -4.9902      0.4768   1207.5950
          (    1204.8219     13.9944     -0.3618 ) (    1212.9202     13.9905     -0.3550 )
   36     1    1205.2813      2.0360     -4.1054        1213.3645      2.0360     -4.0562
          2       1.9746   1209.6602     -0.6546           1.9746   1217.8010     -0.6546
          3      -5.0406     -0.4768   1199.5241          -4.9902     -0.4768   1207.5950
          (    1204.8219     13.9944     -0.3618 ) (    1212.9202     13.9905     -0.3550 )
   37     1    1201.7939      5.3004      2.1637        1209.8771      5.3004      2.2128
          2       5.6489   1212.1298      3.8438           5.6489   1220.2707      3.8438
          3       3.0235      2.7016   1214.8582           3.0739      2.7016   1222.9291
          (    1209.5940     19.3910     -0.1692 ) (    1217.6923     19.4279     -0.1676 )
   38     1    1201.7939     -5.3004      2.1637        1209.8771     -5.3004      2.2128
          2      -5.6489   1212.1298     -3.8438          -5.6489   1220.2707     -3.8438
          3       3.0235     -2.7016   1214.8582           3.0739     -2.7016   1222.9291
          (    1209.5940     19.3910     -0.1692 ) (    1217.6923     19.4279     -0.1676 )
   39     1    1201.7939      5.3004      2.1637        1209.8771      5.3004      2.2128
          2       5.6489   1212.1298      3.8438           5.6489   1220.2707      3.8438
          3       3.0235      2.7016   1214.8582           3.0739      2.7016   1222.9291
          (    1209.5940     19.3910     -0.1692 ) (    1217.6923     19.4279     -0.1676 )
   40     1    1201.7939     -5.3004      2.1637        1209.8771     -5.3004      2.2128
          2      -5.6489   1212.1298     -3.8438          -5.6489   1220.2707     -3.8438
          3       3.0235     -2.7016   1214.8582           3.0739     -2.7016   1222.9291
          (    1209.5940     19.3910     -0.1692 ) (    1217.6923     19.4279     -0.1676 )
```

The susceptibility's mean is -324.9. For a cell of 628.0 Å³ that is -0.859×10⁻⁶ by volume, so the sample's own field adds −(8π/3) × (-0.859) = 7.20 ppm. Atom 1's tensor without that term has the diagonal 113.31, 151.47, 125.96, whose mean is 130.25. With the term, and averaged over like atoms, O1 has 137.44 ppm. Like atoms differ by at most 0.00 ppm before they are averaged.

| Site | σ₁₁ | σ₂₂ | σ₃₃ | Isotropic |
| --- | --- | --- | --- | --- |
| O1 | 102.1 | 116.3 | 193.9 | 137.4 |
| O2 | 99.9 | 115.2 | 194.2 | 136.5 |
| O3 | 137.5 | 153.8 | 202.1 | 164.5 |
| O4 | 135.0 | 146.4 | 207.6 | 163.0 |
| O5 | 133.3 | 148.3 | 208.7 | 163.4 |
| O6 | 140.2 | 145.5 | 218.6 | 168.1 |
| P1 | 215.4 | 270.0 | 507.0 | 330.8 |
| P2 | 221.0 | 274.5 | 490.2 | 328.6 |
| K1 | 1204.2 | 1213.7 | 1218.1 | 1212.0 |
| K2 | 1206.6 | 1217.9 | 1226.0 | 1216.8 |

The coarser mesh makes the crystal repeat after at least 14 Å, with 8 k-points. On it r²SCAN-L's least direct gap is 6.14 eV. VASP's susceptibility, in 10⁻⁶ cm³ per mole of cells, and its tensors, in ppm, are:

```
Approximate magnetic susceptibility, vGv (10^-6 cm^3/mole)
     1       -323.719180          0.000000         -0.805815
     2          0.000000       -321.841330          0.000000
     3         -1.204739          0.000000       -324.422219

CSA tensor (J. Mason, Solid State Nucl. Magn. Reson. 2, 285 (1993))
  for chemical shielding  (including the isotropic core contribution)
  BDIR labels direction of applied magnetic field (i.e. B0)
  For BDIR==1, B0 along x-axis, etc.
  Induced field listed along cartesian directions for each BDIR
 ------------------------------------------------------------------------------------------
                 EXCLUDING G=0 CONTRIBUTION              INCLUDING G=0 CONTRIBUTION
 ------------------------------------------------------------------------------------------
  ion  BDIR            X           Y           Z                X           Y           Z
          (   iso_shield        span        skew ) (   iso_shield        span        skew )
 ------------------------------------------------------------------------------------------
    1     1     113.6776    -27.5550    -22.8357         121.7190    -27.5550    -22.8133
          2     -23.7738    151.7014     28.3692         -23.7738    159.8082     28.3692
          3     -24.4361     29.7095    126.0342         -24.3980     29.7095    134.1097
          (     130.4711     91.7068      0.6906 ) (     138.5456     91.7002      0.6908 )
    2     1     113.6776     27.5550    -22.8357         121.7190     27.5550    -22.8133
          2      23.7738    151.7014    -28.3692          23.7738    159.8082    -28.3692
          3     -24.4361    -29.7095    126.0342         -24.3980    -29.7095    134.1097
          (     130.4711     91.7068      0.6906 ) (     138.5456     91.7002      0.6908 )
    3     1     113.6776    -27.5550    -22.8357         121.7190    -27.5550    -22.8133
          2     -23.7738    151.7014     28.3692         -23.7738    159.8082     28.3692
          3     -24.4361     29.7095    126.0342         -24.3980     29.7095    134.1097
          (     130.4711     91.7068      0.6906 ) (     138.5456     91.7002      0.6908 )
    4     1     113.6776     27.5550    -22.8357         121.7190     27.5550    -22.8133
          2      23.7738    151.7014    -28.3692          23.7738    159.8082    -28.3692
          3     -24.4361    -29.7095    126.0342         -24.3980    -29.7095    134.1097
          (     130.4711     91.7068      0.6906 ) (     138.5456     91.7002      0.6908 )
    5     1     119.3726     27.8178    -25.3768         127.4140     27.8178    -25.3544
          2      26.8447    151.8671    -26.5784          26.8447    159.9738    -26.5784
          3     -24.9923    -30.0223    117.1573         -24.9541    -30.0223    125.2327
          (     129.4656     94.2496      0.6767 ) (     137.5402     94.2305      0.6773 )
    6     1     119.3726    -27.8178    -25.3768         127.4140    -27.8178    -25.3544
          2     -26.8447    151.8671     26.5784         -26.8447    159.9738     26.5784
          3     -24.9923     30.0223    117.1573         -24.9541     30.0223    125.2327
          (     129.4656     94.2496      0.6767 ) (     137.5402     94.2305      0.6773 )
    7     1     119.3726     27.8178    -25.3768         127.4140     27.8178    -25.3544
          2      26.8447    151.8671    -26.5784          26.8447    159.9738    -26.5784
          3     -24.9923    -30.0223    117.1573         -24.9541    -30.0223    125.2327
          (     129.4656     94.2496      0.6767 ) (     137.5402     94.2305      0.6773 )
    8     1     119.3726    -27.8178    -25.3768         127.4140    -27.8178    -25.3544
          2     -26.8447    151.8671     26.5784         -26.8447    159.9738     26.5784
          3     -24.9923     30.0223    117.1573         -24.9541     30.0223    125.2327
          (     129.4656     94.2496      0.6767 ) (     137.5402     94.2305      0.6773 )
    9     1     165.4558     -3.2428     34.6435         173.4971     -3.2428     34.6659
          2       2.5248    146.5297      5.2627           2.5248    154.6365      5.2627
          3      29.2233      3.0437    161.1511          29.2614      3.0437    169.2266
          (     157.7122     64.8277      0.4923 ) (     165.7867     64.8825      0.4906 )
   10     1     165.4558      3.2428     34.6435         173.4971      3.2428     34.6659
          2      -2.5248    146.5297     -5.2627          -2.5248    154.6365     -5.2627
          3      29.2233     -3.0437    161.1511          29.2614     -3.0437    169.2266
          (     157.7122     64.8277      0.4923 ) (     165.7867     64.8825      0.4906 )
   11     1     165.4558     -3.2428     34.6435         173.4971     -3.2428     34.6659
          2       2.5248    146.5297      5.2627           2.5248    154.6365      5.2627
          3      29.2233      3.0437    161.1511          29.2614      3.0437    169.2266
          (     157.7122     64.8277      0.4923 ) (     165.7867     64.8825      0.4906 )
   12     1     165.4558      3.2428     34.6435         173.4971      3.2428     34.6659
          2      -2.5248    146.5297     -5.2627          -2.5248    154.6365     -5.2627
          3      29.2233     -3.0437    161.1511          29.2614     -3.0437    169.2266
          (     157.7122     64.8277      0.4923 ) (     165.7867     64.8825      0.4906 )
   13     1     196.1925     15.6269      5.6914         204.2339     15.6269      5.7138
          2      10.0545    142.4412      0.6118          10.0545    150.5480      0.6118
          3      15.8203      2.3789    129.6794          15.8584      2.3789    137.7548
          (     156.1044     72.7895      0.6801 ) (     164.1789     72.7787      0.6790 )
   14     1     196.1925    -15.6269      5.6914         204.2339    -15.6269      5.7138
          2     -10.0545    142.4412     -0.6118         -10.0545    150.5480     -0.6118
          3      15.8203     -2.3789    129.6794          15.8584     -2.3789    137.7548
          (     156.1044     72.7895      0.6801 ) (     164.1789     72.7787      0.6790 )
   15     1     196.1925     15.6269      5.6914         204.2339     15.6269      5.7138
          2      10.0545    142.4412      0.6118          10.0545    150.5480      0.6118
          3      15.8203      2.3789    129.6794          15.8584      2.3789    137.7548
          (     156.1044     72.7895      0.6801 ) (     164.1789     72.7787      0.6790 )
   16     1     196.1925    -15.6269      5.6914         204.2339    -15.6269      5.7138
          2     -10.0545    142.4412     -0.6118         -10.0545    150.5480     -0.6118
          3      15.8203     -2.3789    129.6794          15.8584     -2.3789    137.7548
          (     156.1044     72.7895      0.6801 ) (     164.1789     72.7787      0.6790 )
   17     1     168.7369     -0.8101     35.6942         176.7783     -0.8101     35.7167
          2      -1.4806    141.3190     -2.1129          -1.4806    149.4258     -2.1129
          3      39.0706      2.5820    159.2022          39.1087      2.5820    167.2776
          (     156.4194     75.4363      0.5986 ) (     164.4939     75.4918      0.5968 )
   18     1     168.7369      0.8101     35.6942         176.7783      0.8101     35.7167
          2       1.4806    141.3190      2.1129           1.4806    149.4258      2.1129
          3      39.0706     -2.5820    159.2022          39.1087     -2.5820    167.2776
          (     156.4194     75.4363      0.5986 ) (     164.4939     75.4918      0.5968 )
   19     1     168.7369     -0.8101     35.6942         176.7783     -0.8101     35.7167
          2      -1.4806    141.3190     -2.1129          -1.4806    149.4258     -2.1129
          3      39.0706      2.5820    159.2022          39.1087      2.5820    167.2776
          (     156.4194     75.4363      0.5986 ) (     164.4939     75.4918      0.5968 )
   20     1     168.7369      0.8101     35.6942         176.7783      0.8101     35.7167
          2       1.4806    141.3190      2.1129           1.4806    149.4258      2.1129
          3      39.0706     -2.5820    159.2022          39.1087     -2.5820    167.2776
          (     156.4194     75.4363      0.5986 ) (     164.4939     75.4918      0.5968 )
   21     1     138.2790     -3.2901      5.8002         146.3204     -3.2901      5.8226
          2      -2.7117    137.2420    -12.3293          -2.7117    145.3488    -12.3293
          3       1.7796    -15.8483    208.4894           1.8177    -15.8483    216.5648
          (     161.3368     77.9623      0.8548 ) (     169.4113     77.9450      0.8561 )
   22     1     138.2790      3.2901      5.8002         146.3204      3.2901      5.8226
          2       2.7117    137.2420     12.3293           2.7117    145.3488     12.3293
          3       1.7796     15.8483    208.4894           1.8177     15.8483    216.5648
          (     161.3368     77.9623      0.8548 ) (     169.4113     77.9450      0.8561 )
   23     1     138.2790     -3.2901      5.8002         146.3204     -3.2901      5.8226
          2      -2.7117    137.2420    -12.3293          -2.7117    145.3488    -12.3293
          3       1.7796    -15.8483    208.4894           1.8177    -15.8483    216.5648
          (     161.3368     77.9623      0.8548 ) (     169.4113     77.9450      0.8561 )
   24     1     138.2790      3.2901      5.8002         146.3204      3.2901      5.8226
          2       2.7117    137.2420     12.3293           2.7117    145.3488     12.3293
          3       1.7796     15.8483    208.4894           1.8177     15.8483    216.5648
          (     161.3368     77.9623      0.8548 ) (     169.4113     77.9450      0.8561 )
   25     1     305.2657     -9.1410     99.9716         313.3071     -9.1410     99.9940
          2       5.7276    218.2356     27.6810           5.7276    226.3424     27.6810
          3      93.4531     44.5799    447.2248          93.4913     44.5799    455.3003
          (     323.5754    291.5645      0.6253 ) (     331.6499    291.5611      0.6257 )
   26     1     305.2657      9.1410     99.9716         313.3071      9.1410     99.9940
          2      -5.7276    218.2356    -27.6810          -5.7276    226.3424    -27.6810
          3      93.4531    -44.5799    447.2248          93.4913    -44.5799    455.3003
          (     323.5754    291.5645      0.6253 ) (     331.6499    291.5611      0.6257 )
   27     1     305.2657     -9.1410     99.9716         313.3071     -9.1410     99.9940
          2       5.7276    218.2356     27.6810           5.7276    226.3424     27.6810
          3      93.4531     44.5799    447.2248          93.4913     44.5799    455.3003
          (     323.5754    291.5645      0.6253 ) (     331.6499    291.5611      0.6257 )
   28     1     305.2657      9.1410     99.9716         313.3071      9.1410     99.9940
          2      -5.7276    218.2356    -27.6810          -5.7276    226.3424    -27.6810
          3      93.4531    -44.5799    447.2248          93.4913    -44.5799    455.3003
          (     323.5754    291.5645      0.6253 ) (     331.6499    291.5611      0.6257 )
   29     1     444.0618     50.3366     73.4421         452.1031     50.3366     73.4645
          2      33.4712    226.2150      6.5776          33.4712    234.3217      6.5776
          3      82.7463    -10.2514    293.7333          82.7845    -10.2514    301.8087
          (     321.3367    269.1235      0.6019 ) (     329.4112    269.0965      0.6022 )
   30     1     444.0618    -50.3366     73.4421         452.1031    -50.3366     73.4645
          2     -33.4712    226.2150     -6.5776         -33.4712    234.3217     -6.5776
          3      82.7463     10.2514    293.7333          82.7845     10.2514    301.8087
          (     321.3367    269.1235      0.6019 ) (     329.4112    269.0965      0.6022 )
   31     1     444.0618     50.3366     73.4421         452.1031     50.3366     73.4645
          2      33.4712    226.2150      6.5776          33.4712    234.3217      6.5776
          3      82.7463    -10.2514    293.7333          82.7845    -10.2514    301.8087
          (     321.3367    269.1235      0.6019 ) (     329.4112    269.0965      0.6022 )
   32     1     444.0618    -50.3366     73.4421         452.1031    -50.3366     73.4645
          2     -33.4712    226.2150     -6.5776         -33.4712    234.3217     -6.5776
          3      82.7463     10.2514    293.7333          82.7845     10.2514    301.8087
          (     321.3367    269.1235      0.6019 ) (     329.4112    269.0965      0.6022 )
   33     1    1205.4171     -1.9891     -3.9985        1213.4585     -1.9891     -3.9760
          2      -1.9399   1210.2313      0.6963          -1.9399   1218.3380      0.6963
          3      -5.0611      0.4787   1199.6017          -5.0229      0.4787   1207.6771
          (    1205.0834     14.2806     -0.3490 ) (    1213.1579     14.2740     -0.3427 )
   34     1    1205.4171      1.9891     -3.9985        1213.4585      1.9891     -3.9760
          2       1.9399   1210.2313     -0.6963           1.9399   1218.3380     -0.6963
          3      -5.0611     -0.4787   1199.6017          -5.0229     -0.4787   1207.6771
          (    1205.0834     14.2806     -0.3490 ) (    1213.1579     14.2740     -0.3427 )
   35     1    1205.4171     -1.9891     -3.9985        1213.4585     -1.9891     -3.9760
          2      -1.9399   1210.2313      0.6963          -1.9399   1218.3380      0.6963
          3      -5.0611      0.4787   1199.6017          -5.0229      0.4787   1207.6771
          (    1205.0834     14.2806     -0.3490 ) (    1213.1579     14.2740     -0.3427 )
   36     1    1205.4171      1.9891     -3.9985        1213.4585      1.9891     -3.9760
          2       1.9399   1210.2313     -0.6963           1.9399   1218.3380     -0.6963
          3      -5.0611     -0.4787   1199.6017          -5.0229     -0.4787   1207.6771
          (    1205.0834     14.2806     -0.3490 ) (    1213.1579     14.2740     -0.3427 )
   37     1    1202.1311      5.1615      2.2775        1210.1725      5.1615      2.2999
          2       5.6306   1212.4766      3.6982           5.6306   1220.5834      3.6982
          3       3.0343      2.6567   1214.9797           3.0725      2.6567   1223.0551
          (    1209.8625     19.1558     -0.1743 ) (    1217.9370     19.2078     -0.1746 )
   38     1    1202.1311     -5.1615      2.2775        1210.1725     -5.1615      2.2999
          2      -5.6306   1212.4766     -3.6982          -5.6306   1220.5834     -3.6982
          3       3.0343     -2.6567   1214.9797           3.0725     -2.6567   1223.0551
          (    1209.8625     19.1558     -0.1743 ) (    1217.9370     19.2078     -0.1746 )
   39     1    1202.1311      5.1615      2.2775        1210.1725      5.1615      2.2999
          2       5.6306   1212.4766      3.6982           5.6306   1220.5834      3.6982
          3       3.0343      2.6567   1214.9797           3.0725      2.6567   1223.0551
          (    1209.8625     19.1558     -0.1743 ) (    1217.9370     19.2078     -0.1746 )
   40     1    1202.1311     -5.1615      2.2775        1210.1725     -5.1615      2.2999
          2      -5.6306   1212.4766     -3.6982          -5.6306   1220.5834     -3.6982
          3       3.0343     -2.6567   1214.9797           3.0725     -2.6567   1223.0551
          (    1209.8625     19.1558     -0.1743 ) (    1217.9370     19.2078     -0.1746 )
```

The susceptibility's mean is -323.3. For a cell of 628.0 Å³ that is -0.855×10⁻⁶ by volume, so the sample's own field adds −(8π/3) × (-0.855) = 7.16 ppm. Atom 1's tensor without that term has the diagonal 113.68, 151.70, 126.03, whose mean is 130.47. With the term, and averaged over like atoms, O1 has 137.63 ppm. Like atoms differ by at most 0.00 ppm before they are averaged.

| Site | σ₁₁ | σ₂₂ | σ₃₃ | Isotropic |
| --- | --- | --- | --- | --- |
| O1 | 102.4 | 116.5 | 194.0 | 137.6 |
| O2 | 100.2 | 115.3 | 194.4 | 136.6 |
| O3 | 137.8 | 154.2 | 202.6 | 164.9 |
| O4 | 135.1 | 146.7 | 207.9 | 163.3 |
| O5 | 133.4 | 148.5 | 208.9 | 163.6 |
| O6 | 140.6 | 146.3 | 218.6 | 168.5 |
| P1 | 215.3 | 270.0 | 506.9 | 330.7 |
| P2 | 220.9 | 274.5 | 490.1 | 328.5 |
| K1 | 1204.3 | 1213.9 | 1218.5 | 1212.2 |
| K2 | 1206.9 | 1218.1 | 1226.1 | 1217.0 |

| Site | Atoms | Isotropic shielding (ppm) | Span (ppm) | Skew |
| --- | --- | --- | --- | --- |
| O1 | 4 | 137.4 ± 0.2 | 91.9 ± 0.2 | +0.69 |
| O2 | 4 | 136.5 ± 0.2 | 94.3 ± 0.1 | +0.68 |
| O3 | 4 | 164.5 ± 0.4 | 64.5 ± 0.3 | +0.49 |
| O4 | 4 | 163.0 ± 0.3 | 72.5 ± 0.3 | +0.69 |
| O5 | 4 | 163.4 ± 0.1 | 75.5 ± <0.1 | +0.60 |
| O6 | 4 | 168.1 ± 0.4 | 78.4 ± 0.4 | +0.86 |
| P1 | 4 | 330.8 ± <0.1 | 291.6 ± <0.1 | +0.63 |
| P2 | 4 | 328.6 ± 0.1 | 269.2 ± <0.1 | +0.60 |
| K1 | 4 | 1212.0 ± 0.2 | 13.9 ± 0.3 | -0.36 |
| K2 | 4 | 1216.8 ± 0.2 | 19.4 ± 0.2 | -0.17 |

### Shifts

O's mean shielding in RbPO3 is 151.2 ppm, so O1 has a shift of 151.2 − (135.6) = +15.6 ppm. The others follow in the same way.

| Element | Reference | Its mean shielding (ppm) |
| --- | --- | --- |
| O | RbPO3 | 151.2 |
| P | RbPO3 | 332.1 |
| K | KPO3 | 1214.4 |
| Rb | RbPO3 | 3187.8 |
| Tl | TlPO3 | 10080.5 |

| Phase | Site | Reference | Shift (ppm) |
| --- | --- | --- | --- |
| F1-1250 | O1 | RbPO3 | +15.6 ± 3.8 |
| F1-1250 | O2 | RbPO3 | +14.5 ± 2.3 |
| F1-1250 | O3 | RbPO3 | +14.1 ± 0.6 |
| F1-1250 | O4 | RbPO3 | +18.1 ± 2.6 |
| F1-1250 | O5 | RbPO3 | +6.4 ± 0.6 |
| F1-1250 | O6 | RbPO3 | -6.2 ± 1.8 |
| F1-1250 | O7 | RbPO3 | -3.8 ± <0.1 |
| F1-1250 | O8 | RbPO3 | +17.3 ± 3.7 |
| F1-1250 | O9 | RbPO3 | +12.7 ± 5.9 |
| F1-1250 | O10 | RbPO3 | +4.4 ± 4.0 |
| F1-1250 | O11 | RbPO3 | +1.3 ± 2.5 |
| F1-1250 | O12 | RbPO3 | -0.4 ± 0.2 |
| F1-1250 | O13 | RbPO3 | +16.3 ± 3.4 |
| F1-1250 | O14 | RbPO3 | +12.9 ± 1.4 |
| F1-1250 | O15 | RbPO3 | +16.4 ± 0.7 |
| F1-1250 | O16 | RbPO3 | +16.9 ± 1.4 |
| F1-1250 | O17 | RbPO3 | +7.6 ± 1.9 |
| F1-1250 | O18 | RbPO3 | -3.2 ± 0.2 |
| F1-1250 | O19 | RbPO3 | +3.8 ± 0.1 |
| F1-1250 | O20 | RbPO3 | +13.8 ± 1.5 |
| F1-1250 | O21 | RbPO3 | -2.8 ± 1.3 |
| F1-1250 | O22 | RbPO3 | +15.6 ± 3.0 |
| F1-1250 | O23 | RbPO3 | -2.1 ± 2.4 |
| F1-1250 | O24 | RbPO3 | +6.1 ± 0.3 |
| F1-1250 | O25 | RbPO3 | +13.2 ± 1.2 |
| F1-1250 | O26 | RbPO3 | +12.9 ± 2.6 |
| F1-1250 | O27 | RbPO3 | +15.5 ± 0.7 |
| F1-1250 | O28 | RbPO3 | +18.4 ± 6.9 |
| F1-1250 | O29 | RbPO3 | +7.0 ± 1.2 |
| F1-1250 | O30 | RbPO3 | +8.6 ± 0.4 |
| F1-1250 | O31 | RbPO3 | +7.8 ± 0.3 |
| F1-1250 | O32 | RbPO3 | +2.7 ± 1.0 |
| F1-1250 | O33 | RbPO3 | +5.2 ± 0.5 |
| F1-1250 | O34 | RbPO3 | +4.6 ± 0.4 |
| F1-1250 | O35 | RbPO3 | +8.5 ± 5.8 |
| F1-1250 | O36 | RbPO3 | +4.3 ± 4.7 |
| F1-287 | O1 | RbPO3 | +11.1 ± 0.2 |
| F1-287 | O2 | RbPO3 | +19.0 ± 1.2 |
| F1-287 | O3 | RbPO3 | +17.5 ± 0.8 |
| F1-287 | O4 | RbPO3 | +13.4 ± 3.0 |
| F1-287 | O5 | RbPO3 | -10.1 ± 1.8 |
| F1-287 | O6 | RbPO3 | -1.6 ± 0.1 |
| F1-287 | O7 | RbPO3 | +7.9 ± 2.3 |
| F1-287 | O8 | RbPO3 | -4.9 ± 1.1 |
| F1-287 | O9 | RbPO3 | -9.1 ± 2.1 |
| F1-287 | O10 | RbPO3 | +3.2 ± 0.1 |
| F1-287 | O11 | RbPO3 | +5.6 ± 1.4 |
| F1-287 | O12 | RbPO3 | -4.3 ± 4.3 |
| F1-287 | O13 | RbPO3 | +11.8 ± 0.4 |
| F1-287 | O14 | RbPO3 | +14.9 ± 1.5 |
| F1-287 | O15 | RbPO3 | +15.5 ± 4.2 |
| F1-287 | O16 | RbPO3 | +14.3 ± 2.0 |
| F1-287 | O17 | RbPO3 | +11.9 ± 0.4 |
| F1-287 | O18 | RbPO3 | +16.3 ± 2.5 |
| F1-287 | O19 | RbPO3 | +21.4 ± 1.4 |
| F1-287 | O20 | RbPO3 | +12.2 ± 0.3 |
| F1-287 | O21 | RbPO3 | +9.8 ± 5.5 |
| F1-287 | O22 | RbPO3 | +10.8 ± 0.4 |
| F1-287 | O23 | RbPO3 | +8.7 ± 5.5 |
| F1-287 | O24 | RbPO3 | +17.0 ± 2.2 |
| F1-287 | O25 | RbPO3 | +17.5 ± 1.0 |
| F1-287 | O26 | RbPO3 | +13.7 ± 6.7 |
| F1-287 | O27 | RbPO3 | +13.0 ± 3.3 |
| F1-287 | O28 | RbPO3 | +15.6 ± 2.0 |
| F1-287 | O29 | RbPO3 | -1.6 ± 2.3 |
| F1-287 | O30 | RbPO3 | +5.3 ± 2.0 |
| F1-287 | O31 | RbPO3 | -7.2 ± 1.9 |
| F1-287 | O32 | RbPO3 | -0.2 ± 1.1 |
| F1-287 | O33 | RbPO3 | +11.1 ± 0.9 |
| F1-287 | O34 | RbPO3 | -0.8 ± 3.6 |
| F1-287 | O35 | RbPO3 | -9.4 ± 0.8 |
| F1-287 | O36 | RbPO3 | -0.5 ± 1.4 |
| RbPO3 | O1 | RbPO3 | -5.0 ± <0.1 |
| RbPO3 | O2 | RbPO3 | -6.0 ± <0.1 |
| RbPO3 | O3 | RbPO3 | +10.9 ± <0.1 |
| TlPO3 | O1 | RbPO3 | +10.9 ± 0.2 |
| TlPO3 | O2 | RbPO3 | +22.0 ± 0.1 |
| TlPO3 | O3 | RbPO3 | +15.1 ± 0.1 |
| KPO3 | O1 | RbPO3 | +13.8 ± 0.1 |
| KPO3 | O2 | RbPO3 | +14.8 ± 0.1 |
| KPO3 | O3 | RbPO3 | -13.2 ± 0.3 |
| KPO3 | O4 | RbPO3 | -11.8 ± 0.1 |
| KPO3 | O5 | RbPO3 | -12.2 ± <0.1 |
| KPO3 | O6 | RbPO3 | -16.9 ± 0.3 |
| F1-1250 | P1 | RbPO3 | +0.3 ± 0.3 |
| F1-1250 | P2 | RbPO3 | +1.5 ± 1.0 |
| F1-1250 | P3 | RbPO3 | -0.8 ± 0.9 |
| F1-1250 | P4 | RbPO3 | -0.7 ± <0.1 |
| F1-1250 | P5 | RbPO3 | -0.5 ± <0.1 |
| F1-1250 | P6 | RbPO3 | -2.0 ± 0.1 |
| F1-1250 | P7 | RbPO3 | +0.0 ± 0.1 |
| F1-1250 | P8 | RbPO3 | +0.6 ± 0.3 |
| F1-1250 | P9 | RbPO3 | -0.9 ± 1.1 |
| F1-1250 | P10 | RbPO3 | +0.2 ± 0.7 |
| F1-1250 | P11 | RbPO3 | +1.2 ± 0.2 |
| F1-1250 | P12 | RbPO3 | -0.4 ± 0.8 |
| F1-287 | P1 | RbPO3 | +0.3 ± 0.1 |
| F1-287 | P2 | RbPO3 | -0.4 ± 0.4 |
| F1-287 | P3 | RbPO3 | +0.2 ± 0.4 |
| F1-287 | P4 | RbPO3 | -1.1 ± 0.9 |
| F1-287 | P5 | RbPO3 | -1.7 ± <0.1 |
| F1-287 | P6 | RbPO3 | -0.4 ± 0.2 |
| F1-287 | P7 | RbPO3 | +0.9 ± 0.4 |
| F1-287 | P8 | RbPO3 | -0.3 ± 0.2 |
| F1-287 | P9 | RbPO3 | +0.9 ± 0.3 |
| F1-287 | P10 | RbPO3 | +0.6 ± 1.2 |
| F1-287 | P11 | RbPO3 | -1.3 ± 0.3 |
| F1-287 | P12 | RbPO3 | +0.9 ± 0.1 |
| TlPO3 | P1 | RbPO3 | -2.3 ± 0.1 |
| KPO3 | P1 | RbPO3 | +1.3 ± 0.1 |
| KPO3 | P2 | RbPO3 | +3.5 ± 0.2 |
| F1-1250 | K1 | KPO3 | -13.7 ± 1.6 |
| F1-1250 | K2 | KPO3 | -5.5 ± 0.4 |
| F1-1250 | K3 | KPO3 | -6.7 ± 0.3 |
| F1-1250 | K4 | KPO3 | -1.7 ± 0.4 |
| F1-287 | K1 | KPO3 | -12.3 ± <0.1 |
| F1-287 | K2 | KPO3 | -2.5 ± 1.1 |
| F1-287 | K3 | KPO3 | -10.4 ± 0.1 |
| F1-287 | K4 | KPO3 | -3.1 ± 0.2 |
| KPO3 | K1 | KPO3 | +2.4 ± <0.1 |
| KPO3 | K2 | KPO3 | -2.4 ± <0.1 |
| F1-1250 | Rb1 | RbPO3 | +16.1 ± 1.5 |
| F1-1250 | Rb2 | RbPO3 | +22.2 ± 0.1 |
| F1-1250 | Rb3 | RbPO3 | +21.5 ± 3.3 |
| F1-1250 | Rb4 | RbPO3 | +14.1 ± 0.9 |
| F1-287 | Rb1 | RbPO3 | +17.8 ± 3.2 |
| F1-287 | Rb2 | RbPO3 | +17.7 ± 0.6 |
| F1-287 | Rb3 | RbPO3 | +14.3 ± 4.3 |
| F1-287 | Rb4 | RbPO3 | +8.8 ± 1.9 |
| F1-1250 | Tl1 | TlPO3 | -69.5 ± 2.1 |
| F1-1250 | Tl2 | TlPO3 | -32.2 ± 1.5 |
| F1-1250 | Tl3 | TlPO3 | -59.0 ± 1.8 |
| F1-1250 | Tl4 | TlPO3 | -38.2 ± 0.7 |
| F1-287 | Tl1 | TlPO3 | -52.8 ± 0.1 |
| F1-287 | Tl2 | TlPO3 | -44.3 ± 1.2 |
| F1-287 | Tl3 | TlPO3 | -29.6 ± 1.5 |
| F1-287 | Tl4 | TlPO3 | -17.8 ± 3.3 |
| TlPO3 | Tl1 | TlPO3 | -163.1 ± 0.1 |
| TlPO3 | Tl2 | TlPO3 | +163.1 ± 0.1 |

### Pictures

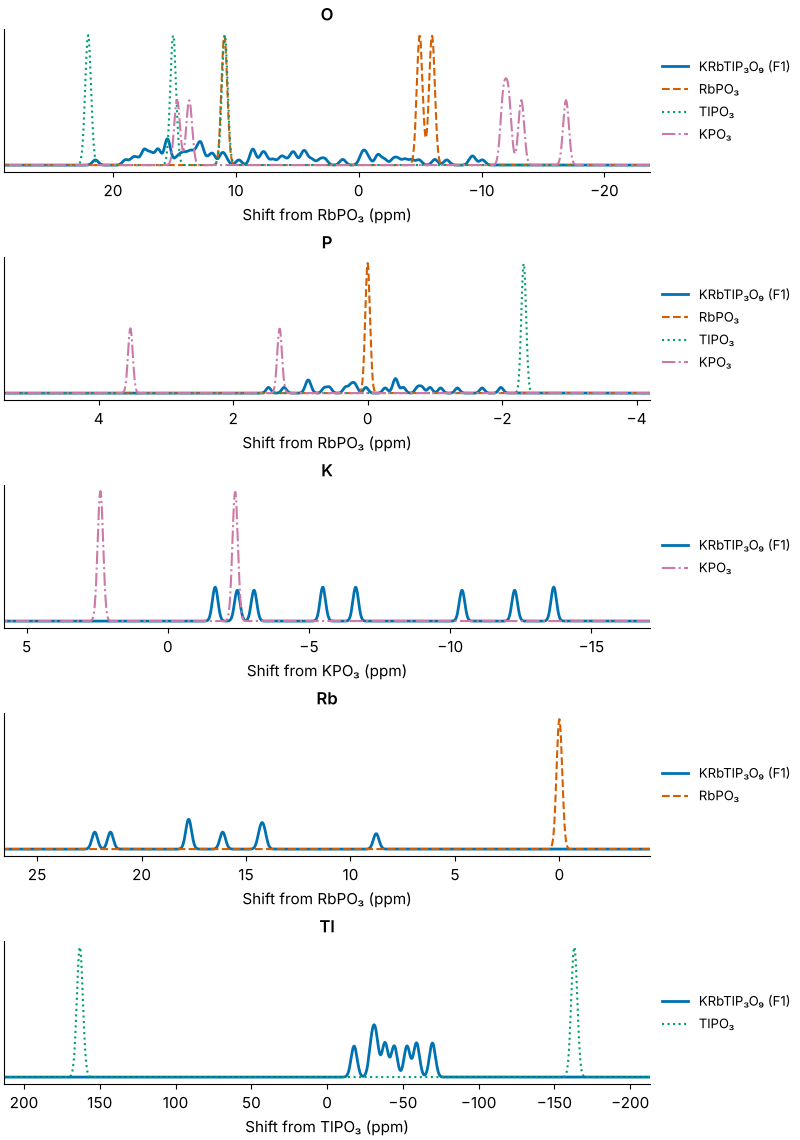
The isotropic NMR lines of KRbTlP3O9 (F1) and of its competing phases, as fast spinning would leave them, in r²SCAN-L. Areas follow the numbers of atoms. The widths are only for drawing, and quadrupolar shifts and broadening are left out.

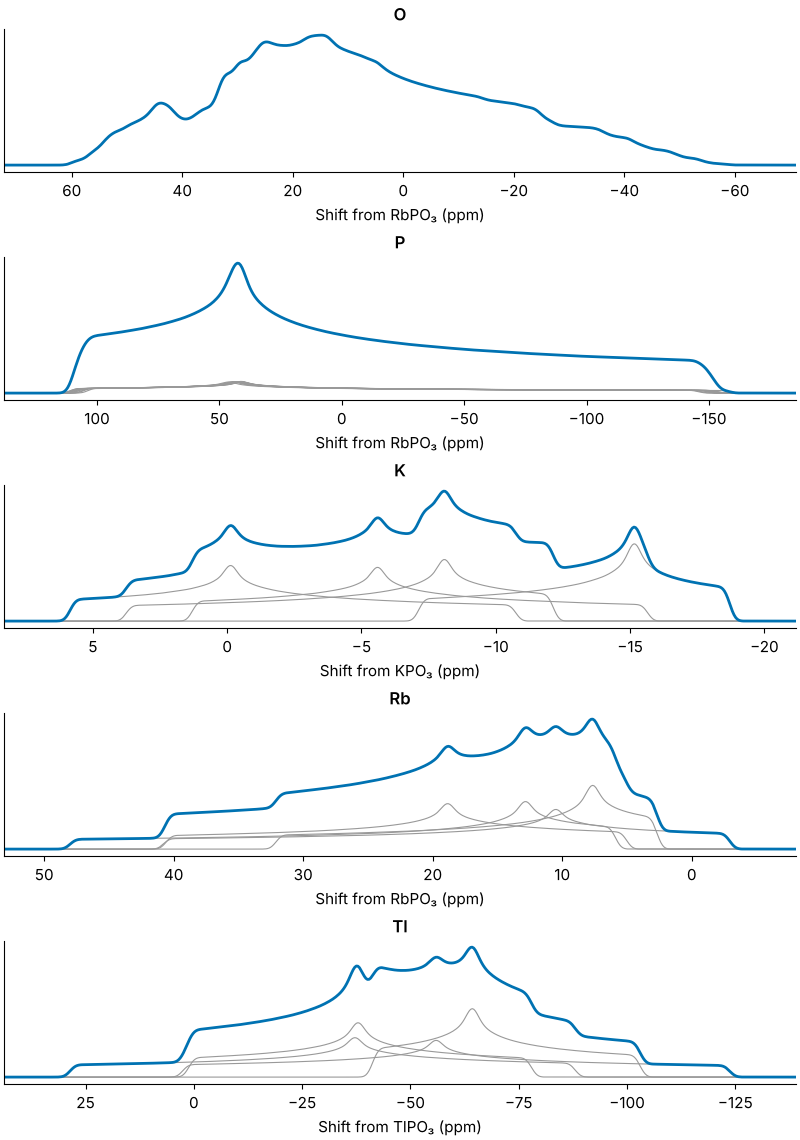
The lines of a powder of KRbTlP3O9 (F1-1250) at rest, from the shieldings' anisotropy alone. Thick lines are the sums, and thin ones single sites. Quadrupolar and dipolar broadening are left out.

### Wall times

Each is the whole time from the start to the converged result. Like runs can differ several times over from one machine to another.

```
VASP, r²SCAN-L, NMR shieldings, KRbTlP3O9 (F1-1250), 60 atoms, 600 eV, 4 k-points: 139.4 min on 16 virtual CPU cores (AMD EPYC)
VASP, r²SCAN-L, NMR shieldings, KRbTlP3O9 (F1-1250), 60 atoms, 600 eV, 2 k-points: 85.7 min on 16 virtual CPU cores (AMD EPYC)
VASP, r²SCAN-L, NMR shieldings, KRbTlP3O9 (F1-287), 60 atoms, 600 eV, 4 k-points: 151.1 min on 16 virtual CPU cores (AMD EPYC)
VASP, r²SCAN-L, NMR shieldings, KRbTlP3O9 (F1-287), 60 atoms, 600 eV, 2 k-points: 40.3 min on 16 virtual CPU cores (AMD EPYC)
VASP, r²SCAN-L, NMR shieldings, RbPO3, 20 atoms, 600 eV, 56 k-points: 35.6 min on 16 virtual CPU cores (AMD EPYC)
VASP, r²SCAN-L, NMR shieldings, RbPO3, 20 atoms, 600 eV, 30 k-points: 14.7 min on 16 virtual CPU cores (AMD EPYC)
VASP, r²SCAN-L, NMR shieldings, TlPO3, 40 atoms, 600 eV, 48 k-points: 97.5 min on 16 virtual CPU cores (AMD EPYC)
VASP, r²SCAN-L, NMR shieldings, TlPO3, 40 atoms, 600 eV, 18 k-points: 62.1 min on 16 virtual CPU cores (AMD EPYC)
VASP, r²SCAN-L, NMR shieldings, KPO3, 40 atoms, 600 eV, 20 k-points: 57.3 min on 16 virtual CPU cores (AMD EPYC)
VASP, r²SCAN-L, NMR shieldings, KPO3, 40 atoms, 600 eV, 8 k-points: 16.5 min on 16 virtual CPU cores (AMD EPYC)
```

## Valence photoemission of KRbTlP3O9, polymorph F1

An X-ray ejects a valence electron from close to a nucleus, where its orbital is much as in the free atom. So the spectrum is the density of filled states, with each element's s, p, d and f parts weighted by that atomic shell's cross-section: I(E) = Σ (σ/s) × D(E), with s the share that is explained below. The weights fall at different rates as the photons harden, so two photon energies tell the orbitals apart.

The states are from r²SCAN, at a cutoff of 500 eV, on the structure that r²SCAN+rVV10 relaxed, and are repeated in LAK, a meta-GGA of another design, for an error bar. Their energies are Kohn–Sham levels, which put localised bands at too small a binding energy. Spin–orbit splitting, satellites, lifetimes and the angle of emission are left out. Spectra are broadened to 0.6 eV at half height.

A cross-section is for a whole electron, while D(E) counts only the part of each state that lies inside the atoms' spheres. So each cross-section is divided by the share of the free atom's orbital that lies inside the same sphere. That is rough where the share is small, as for a cation's empty outer shells.

Nothing bound by more than 34 eV is shown.

Orderings of polymorph F1: F1-1250, P1, 60 atoms, standing for orderings with 39% of the polymorph's weight at 300 K; F1-287, P1, 60 atoms, standing for orderings with 36% of the polymorph's weight at 300 K.

For reference, RbPO3, TlPO3 and KPO3 are relaxed in the same way and put through the same calculation. They made up the lowest mixture of competing phases at 0 K in the learned potential of the structure search. DFT may favour another mixture, so a sample that split could hold other phases, with other spectra.

The cross-sections are calculated for free atoms in their ground configurations, in the Hartree–Fock–Slater model, without relativity. For each electron of a shell l they are σ = (4π²αω/3)[l R(l − 1)² + (l + 1) R(l + 1)²]/(2l + 1), with R the radial dipole integral to the continuum. Each orbital is given the cross-section of the element's outermost shell of that kind. Where the filled s or p shell beneath is in the valence too, states within 6 eV of that deep band's peak are given the deep shell's cross-section instead. A d or f part with no such shell in the valence is mostly the neighbours' tails, and gets no weight.

| Shell | Level in the free atom (eV) | Barns per electron at 1.5 keV | Barns per electron at 6 keV | Radius set for the sphere (Å) | Share inside it |
| --- | --- | --- | --- | --- | --- |
| O 2s | -29.2 | 934 | 18.3 | 0.85 | 0.85 |
| O 2p | -14.2 | 63.5 | 0.31 | 0.85 | 0.778 |
| P 3s | -17.1 | 743 | 24.1 | 1.1 | 0.687 |
| P 3p | -8.4 | 162 | 1.45 | 1.1 | 0.496 |
| K 4s | -4.2 | 92.7 | 3.65 | 1.45 | 0.0918 |
| K 3s | -40.2 | 1890 | 75.2 | 1.45 | 0.992 |
| K 4p | -2.7 | 19.1 | 0.226 | 1.45 | 0.0236 |
| K 3p | -23.6 | 799 | 9.34 | 1.45 | 0.975 |
| Rb 5s | -4.0 | 94.8 | 5.84 | 1.45 | 0.0643 |
| Rb 4s | -35.6 | 1690 | 105 | 1.45 | 0.981 |
| Rb 5p | -2.5 | 39.7 | 1.16 | 1.45 | 0.0171 |
| Rb 4p | -20.1 | 1380 | 40.5 | 1.45 | 0.94 |
| Tl 6s | -10.0 | 470 | 36.6 | 1.45 | 0.576 |
| Tl 5d | -24.0 | 3410 | 132 | 1.45 | 0.985 |
| Tl 6p | -4.6 | 237 | 17.1 | 1.45 | 0.273 |

### KRbTlP3O9, polymorph F1, ordering F1-1250

In r²SCAN, on a 4×3×3 mesh, the highest filled level is at 1.3934 eV. The settings and the last cycles are below, and then, as a sample of VASP's projections, those of the highest filled band at the first k-point. The atoms are 36 O, 12 P, 4 K, 4 Rb, 4 Tl, in that order.

```
ENCUT = 500
ISMEAR = 0
SIGMA = 0.03
METAGGA = R2SCAN
LORBIT = 1
RWIGS = 0.85 1.1 1.45 1.45 1.45

       N       E                     dE             d eps       ncg     rms          rms(c)
DAV:  10    -0.772870574806E+03   -0.15753E-04   -0.85980E-04 16360   0.122E-01    0.172E-01
DAV:  11    -0.772870517541E+03    0.57265E-04   -0.14230E-04  8680   0.805E-02
   1 F= -.77287052E+03 E0= -.77287052E+03  d E =-.687798-123

band   204 # energy    1.33790827 # occ.  2.00000000
ion      s     py     pz     px    dxy    dyz    dz2    dxz  x2-y2  fy3x2   fxyz   fyz2    fz3   fxz2   fzx2    fx3    tot
    1  0.000  0.000  0.000  0.000  0.000  0.000  0.000  0.000  0.000  0.000  0.000  0.000  0.000  0.000  0.000  0.000  0.000
    2  0.000  0.002  0.000  0.001  0.000  0.000  0.000  0.000  0.000  0.000  0.000  0.000  0.000  0.000  0.000  0.000  0.004
    3  0.000  0.000  0.001  0.000  0.000  0.000  0.000  0.000  0.000  0.000  0.000  0.000  0.000  0.000  0.000  0.000  0.001
    4  0.000  0.000  0.006  0.001  0.000  0.000  0.000  0.000  0.000  0.000  0.000  0.000  0.000  0.000  0.000  0.000  0.007
    5  0.000  0.002  0.000  0.011  0.000  0.000  0.000  0.000  0.000  0.000  0.000  0.000  0.000  0.000  0.000  0.000  0.014
    6  0.000  0.000  0.000  0.000  0.000  0.000  0.000  0.000  0.000  0.000  0.000  0.000  0.000  0.000  0.000  0.000  0.001
    7  0.000  0.006  0.015  0.000  0.000  0.000  0.000  0.000  0.000  0.000  0.000  0.000  0.000  0.000  0.000  0.000  0.021
    8  0.000  0.000  0.016  0.001  0.000  0.000  0.000  0.000  0.000  0.000  0.000  0.000  0.000  0.000  0.000  0.000  0.017
    9  0.000  0.042  0.023  0.000  0.000  0.000  0.000  0.000  0.000  0.000  0.000  0.000  0.000  0.000  0.000  0.000  0.065
   10  0.000  0.001  0.000  0.000  0.000  0.000  0.000  0.000  0.000  0.000  0.000  0.000  0.000  0.000  0.000  0.000  0.001
   11  0.001  0.000  0.003  0.001  0.000  0.000  0.000  0.000  0.000  0.000  0.000  0.000  0.000  0.000  0.000  0.000  0.005
   12  0.000  0.001  0.000  0.004  0.000  0.000  0.000  0.000  0.000  0.000  0.000  0.000  0.000  0.000  0.000  0.000  0.005
   13  0.000  0.000  0.000  0.001  0.000  0.000  0.000  0.000  0.000  0.000  0.000  0.000  0.000  0.000  0.000  0.000  0.001
   14  0.000  0.000  0.001  0.000  0.000  0.000  0.000  0.000  0.000  0.000  0.000  0.000  0.000  0.000  0.000  0.000  0.001
   15  0.000  0.001  0.000  0.004  0.000  0.000  0.000  0.000  0.000  0.000  0.000  0.000  0.000  0.000  0.000  0.000  0.006
   16  0.000  0.000  0.000  0.000  0.000  0.000  0.000  0.000  0.000  0.000  0.000  0.000  0.000  0.000  0.000  0.000  0.000
   17  0.001  0.003  0.002  0.000  0.000  0.000  0.000  0.000  0.000  0.000  0.000  0.000  0.000  0.000  0.000  0.000  0.006
   18  0.000  0.000  0.000  0.000  0.000  0.000  0.000  0.000  0.000  0.000  0.000  0.000  0.000  0.000  0.000  0.000  0.000
   19  0.002  0.015  0.008  0.001  0.000  0.000  0.000  0.000  0.000  0.000  0.000  0.000  0.000  0.000  0.000  0.000  0.026
   20  0.000  0.000  0.000  0.000  0.000  0.000  0.000  0.000  0.000  0.000  0.000  0.000  0.000  0.000  0.000  0.000  0.001
   21  0.000  0.000  0.000  0.000  0.000  0.000  0.000  0.000  0.000  0.000  0.000  0.000  0.000  0.000  0.000  0.000  0.000
   22  0.000  0.000  0.000  0.000  0.000  0.000  0.000  0.000  0.000  0.000  0.000  0.000  0.000  0.000  0.000  0.000  0.000
   23  0.000  0.000  0.000  0.000  0.000  0.000  0.000  0.000  0.000  0.000  0.000  0.000  0.000  0.000  0.000  0.000  0.001
   24  0.000  0.000  0.001  0.001  0.000  0.000  0.000  0.000  0.000  0.000  0.000  0.000  0.000  0.000  0.000  0.000  0.002
   25  0.000  0.000  0.002  0.000  0.000  0.000  0.000  0.000  0.000  0.000  0.000  0.000  0.000  0.000  0.000  0.000  0.003
   26  0.000  0.001  0.005  0.003  0.000  0.000  0.000  0.000  0.000  0.000  0.000  0.000  0.000  0.000  0.000  0.000  0.009
   27  0.000  0.001  0.000  0.000  0.000  0.000  0.000  0.000  0.000  0.000  0.000  0.000  0.000  0.000  0.000  0.000  0.002
   28  0.000  0.000  0.000  0.001  0.000  0.000  0.000  0.000  0.000  0.000  0.000  0.000  0.000  0.000  0.000  0.000  0.001
   29  0.000  0.002  0.000  0.000  0.000  0.000  0.000  0.000  0.000  0.000  0.000  0.000  0.000  0.000  0.000  0.000  0.003
   30  0.001  0.000  0.066  0.002  0.000  0.000  0.000  0.000  0.000  0.000  0.000  0.000  0.000  0.000  0.000  0.000  0.069
   31  0.001  0.006  0.004  0.040  0.000  0.000  0.000  0.000  0.000  0.000  0.000  0.000  0.000  0.000  0.000  0.000  0.052
   32  0.000  0.000  0.000  0.000  0.000  0.000  0.000  0.000  0.000  0.000  0.000  0.000  0.000  0.000  0.000  0.000  0.001
   33  0.003  0.003  0.005  0.014  0.000  0.000  0.000  0.000  0.000  0.000  0.000  0.000  0.000  0.000  0.000  0.000  0.025
   34  0.000  0.001  0.000  0.022  0.000  0.000  0.000  0.000  0.000  0.000  0.000  0.000  0.000  0.000  0.000  0.000  0.022
   35  0.000  0.058  0.016  0.010  0.000  0.000  0.000  0.000  0.000  0.000  0.000  0.000  0.000  0.000  0.000  0.000  0.084
   36  0.000  0.000  0.000  0.000  0.000  0.000  0.000  0.000  0.000  0.000  0.000  0.000  0.000  0.000  0.000  0.000  0.001
   37  0.000  0.001  0.000  0.000  0.000  0.001  0.003  0.000  0.000  0.000  0.000  0.000  0.001  0.000  0.000  0.000  0.006
   38  0.000  0.000  0.000  0.000  0.000  0.000  0.000  0.000  0.000  0.000  0.000  0.000  0.000  0.000  0.000  0.000  0.001
   39  0.000  0.001  0.001  0.002  0.000  0.000  0.000  0.000  0.000  0.000  0.000  0.000  0.000  0.000  0.000  0.000  0.006
   40  0.000  0.000  0.000  0.000  0.000  0.000  0.000  0.001  0.000  0.000  0.000  0.000  0.000  0.000  0.000  0.000  0.002
   41  0.000  0.000  0.000  0.000  0.000  0.000  0.000  0.000  0.001  0.000  0.000  0.000  0.000  0.000  0.000  0.000  0.001
   42  0.000  0.000  0.000  0.000  0.000  0.000  0.000  0.000  0.000  0.000  0.000  0.000  0.000  0.000  0.000  0.000  0.000
   43  0.000  0.000  0.000  0.000  0.000  0.000  0.000  0.000  0.003  0.001  0.000  0.000  0.000  0.000  0.000  0.000  0.005
   44  0.000  0.000  0.000  0.000  0.000  0.000  0.000  0.000  0.000  0.000  0.000  0.000  0.000  0.000  0.000  0.000  0.001
   45  0.000  0.001  0.001  0.002  0.000  0.000  0.000  0.001  0.000  0.000  0.000  0.000  0.000  0.000  0.000  0.000  0.006
   46  0.000  0.000  0.000  0.000  0.000  0.000  0.001  0.003  0.000  0.000  0.000  0.000  0.001  0.000  0.001  0.000  0.007
   47  0.000  0.000  0.000  0.000  0.001  0.000  0.004  0.000  0.000  0.000  0.000  0.000  0.001  0.000  0.001  0.000  0.008
   48  0.000  0.000  0.000  0.000  0.000  0.000  0.000  0.000  0.000  0.000  0.000  0.000  0.000  0.000  0.000  0.000  0.000
   49  0.000  0.000  0.000  0.000  0.000  0.000  0.000  0.000  0.000  0.000  0.000  0.000  0.000  0.000  0.000  0.000  0.000
   50  0.000  0.000  0.000  0.000  0.000  0.000  0.000  0.000  0.000  0.000  0.000  0.000  0.000  0.000  0.000  0.000  0.000
   51  0.000  0.000  0.000  0.000  0.000  0.000  0.000  0.000  0.000  0.000  0.000  0.000  0.000  0.000  0.000  0.000  0.000
   52  0.000  0.000  0.000  0.000  0.000  0.000  0.000  0.000  0.000  0.000  0.000  0.000  0.000  0.000  0.000  0.000  0.000
   53  0.000  0.000  0.000  0.000  0.000  0.000  0.000  0.000  0.000  0.000  0.000  0.000  0.000  0.000  0.000  0.000  0.000
   54  0.000  0.000  0.000  0.000  0.000  0.000  0.000  0.000  0.000  0.000  0.000  0.000  0.000  0.000  0.000  0.000  0.000
   55  0.000  0.000  0.000  0.000  0.000  0.000  0.000  0.000  0.000  0.000  0.000  0.000  0.000  0.000  0.000  0.000  0.000
   56  0.000  0.000  0.000  0.000  0.000  0.000  0.000  0.000  0.000  0.000  0.000  0.000  0.000  0.000  0.000  0.000  0.000
   57  0.056  0.000  0.000  0.000  0.000  0.000  0.000  0.000  0.000  0.000  0.000  0.000  0.000  0.000  0.000  0.000  0.057
   58  0.002  0.000  0.000  0.000  0.000  0.000  0.000  0.000  0.000  0.000  0.000  0.000  0.000  0.000  0.000  0.000  0.002
   59  0.001  0.000  0.000  0.000  0.000  0.000  0.000  0.000  0.000  0.000  0.000  0.000  0.000  0.000  0.000  0.000  0.001
   60  0.205  0.000  0.001  0.000  0.000  0.000  0.000  0.000  0.000  0.000  0.000  0.000  0.000  0.000  0.000  0.000  0.207
tot    0.276  0.153  0.180  0.124  0.003  0.002  0.009  0.006  0.006  0.002  0.001  0.000  0.003  0.000  0.003  0.000  0.768
```

In LAK, on a 4×3×3 mesh, the highest filled level is at 1.4196 eV. The settings and the last cycles are below, and then, as a sample of VASP's projections, those of the highest filled band at the first k-point. The atoms are 36 O, 12 P, 4 K, 4 Rb, 4 Tl, in that order.

```
ENCUT = 500
ISMEAR = 0
SIGMA = 0.03
METAGGA = LAK
LORBIT = 1
RWIGS = 0.85 1.1 1.45 1.45 1.45

       N       E                     dE             d eps       ncg     rms          rms(c)
DAV:  30    -0.643101862212E+02    0.17437E-03   -0.33347E-04  8872   0.940E-02    0.762E-02
DAV:  31    -0.643101611600E+02    0.25061E-04   -0.21020E-04  7768   0.605E-02
   1 F= -.64310161E+02 E0= -.64310161E+02  d E =-.684277E-81

band   204 # energy    1.36251898 # occ.  2.00000000
ion      s     py     pz     px    dxy    dyz    dz2    dxz  x2-y2  fy3x2   fxyz   fyz2    fz3   fxz2   fzx2    fx3    tot
    1  0.000  0.000  0.000  0.000  0.000  0.000  0.000  0.000  0.000  0.000  0.000  0.000  0.000  0.000  0.000  0.000  0.000
    2  0.000  0.002  0.000  0.001  0.000  0.000  0.000  0.000  0.000  0.000  0.000  0.000  0.000  0.000  0.000  0.000  0.003
    3  0.000  0.000  0.001  0.000  0.000  0.000  0.000  0.000  0.000  0.000  0.000  0.000  0.000  0.000  0.000  0.000  0.001
    4  0.000  0.000  0.006  0.001  0.000  0.000  0.000  0.000  0.000  0.000  0.000  0.000  0.000  0.000  0.000  0.000  0.007
    5  0.000  0.002  0.000  0.012  0.000  0.000  0.000  0.000  0.000  0.000  0.000  0.000  0.000  0.000  0.000  0.000  0.015
    6  0.000  0.000  0.000  0.000  0.000  0.000  0.000  0.000  0.000  0.000  0.000  0.000  0.000  0.000  0.000  0.000  0.000
    7  0.000  0.005  0.014  0.000  0.000  0.000  0.000  0.000  0.000  0.000  0.000  0.000  0.000  0.000  0.000  0.000  0.020
    8  0.000  0.000  0.018  0.001  0.000  0.000  0.000  0.000  0.000  0.000  0.000  0.000  0.000  0.000  0.000  0.000  0.019
    9  0.000  0.043  0.023  0.000  0.000  0.000  0.000  0.000  0.000  0.000  0.000  0.000  0.000  0.000  0.000  0.000  0.066
   10  0.000  0.001  0.000  0.000  0.000  0.000  0.000  0.000  0.000  0.000  0.000  0.000  0.000  0.000  0.000  0.000  0.001
   11  0.001  0.000  0.002  0.001  0.000  0.000  0.000  0.000  0.000  0.000  0.000  0.000  0.000  0.000  0.000  0.000  0.005
   12  0.000  0.001  0.000  0.004  0.000  0.000  0.000  0.000  0.000  0.000  0.000  0.000  0.000  0.000  0.000  0.000  0.005
   13  0.000  0.000  0.000  0.001  0.000  0.000  0.000  0.000  0.000  0.000  0.000  0.000  0.000  0.000  0.000  0.000  0.001
   14  0.000  0.000  0.001  0.000  0.000  0.000  0.000  0.000  0.000  0.000  0.000  0.000  0.000  0.000  0.000  0.000  0.001
   15  0.000  0.001  0.000  0.004  0.000  0.000  0.000  0.000  0.000  0.000  0.000  0.000  0.000  0.000  0.000  0.000  0.005
   16  0.000  0.000  0.000  0.000  0.000  0.000  0.000  0.000  0.000  0.000  0.000  0.000  0.000  0.000  0.000  0.000  0.000
   17  0.000  0.003  0.003  0.000  0.000  0.000  0.000  0.000  0.000  0.000  0.000  0.000  0.000  0.000  0.000  0.000  0.006
   18  0.000  0.000  0.000  0.000  0.000  0.000  0.000  0.000  0.000  0.000  0.000  0.000  0.000  0.000  0.000  0.000  0.000
   19  0.002  0.014  0.008  0.001  0.000  0.000  0.000  0.000  0.000  0.000  0.000  0.000  0.000  0.000  0.000  0.000  0.025
   20  0.000  0.001  0.000  0.000  0.000  0.000  0.000  0.000  0.000  0.000  0.000  0.000  0.000  0.000  0.000  0.000  0.001
   21  0.000  0.000  0.000  0.000  0.000  0.000  0.000  0.000  0.000  0.000  0.000  0.000  0.000  0.000  0.000  0.000  0.000
   22  0.000  0.001  0.000  0.000  0.000  0.000  0.000  0.000  0.000  0.000  0.000  0.000  0.000  0.000  0.000  0.000  0.001
   23  0.000  0.000  0.000  0.000  0.000  0.000  0.000  0.000  0.000  0.000  0.000  0.000  0.000  0.000  0.000  0.000  0.001
   24  0.000  0.000  0.001  0.001  0.000  0.000  0.000  0.000  0.000  0.000  0.000  0.000  0.000  0.000  0.000  0.000  0.002
   25  0.000  0.000  0.002  0.000  0.000  0.000  0.000  0.000  0.000  0.000  0.000  0.000  0.000  0.000  0.000  0.000  0.003
   26  0.000  0.001  0.005  0.003  0.000  0.000  0.000  0.000  0.000  0.000  0.000  0.000  0.000  0.000  0.000  0.000  0.009
   27  0.000  0.001  0.000  0.000  0.000  0.000  0.000  0.000  0.000  0.000  0.000  0.000  0.000  0.000  0.000  0.000  0.001
   28  0.000  0.000  0.000  0.001  0.000  0.000  0.000  0.000  0.000  0.000  0.000  0.000  0.000  0.000  0.000  0.000  0.001
   29  0.000  0.002  0.000  0.000  0.000  0.000  0.000  0.000  0.000  0.000  0.000  0.000  0.000  0.000  0.000  0.000  0.003
   30  0.001  0.000  0.065  0.002  0.000  0.000  0.000  0.000  0.000  0.000  0.000  0.000  0.000  0.000  0.000  0.000  0.068
   31  0.001  0.006  0.004  0.039  0.000  0.000  0.000  0.000  0.000  0.000  0.000  0.000  0.000  0.000  0.000  0.000  0.049
   32  0.000  0.000  0.000  0.000  0.000  0.000  0.000  0.000  0.000  0.000  0.000  0.000  0.000  0.000  0.000  0.000  0.001
   33  0.002  0.002  0.005  0.014  0.000  0.000  0.000  0.000  0.000  0.000  0.000  0.000  0.000  0.000  0.000  0.000  0.024
   34  0.000  0.001  0.000  0.021  0.000  0.000  0.000  0.000  0.000  0.000  0.000  0.000  0.000  0.000  0.000  0.000  0.022
   35  0.000  0.057  0.016  0.009  0.000  0.000  0.000  0.000  0.000  0.000  0.000  0.000  0.000  0.000  0.000  0.000  0.083
   36  0.000  0.000  0.000  0.000  0.000  0.000  0.000  0.000  0.000  0.000  0.000  0.000  0.000  0.000  0.000  0.000  0.001
   37  0.000  0.001  0.000  0.000  0.000  0.001  0.003  0.000  0.000  0.000  0.000  0.000  0.001  0.000  0.000  0.000  0.006
   38  0.000  0.000  0.000  0.000  0.000  0.000  0.000  0.000  0.000  0.000  0.000  0.000  0.000  0.000  0.000  0.000  0.001
   39  0.000  0.001  0.001  0.002  0.000  0.000  0.000  0.000  0.000  0.000  0.000  0.000  0.000  0.000  0.000  0.000  0.006
   40  0.000  0.000  0.000  0.000  0.000  0.000  0.000  0.001  0.000  0.000  0.000  0.000  0.000  0.000  0.000  0.000  0.002
   41  0.000  0.000  0.000  0.000  0.000  0.000  0.000  0.000  0.001  0.000  0.000  0.000  0.000  0.000  0.000  0.000  0.001
   42  0.000  0.000  0.000  0.000  0.000  0.000  0.000  0.000  0.000  0.000  0.000  0.000  0.000  0.000  0.000  0.000  0.000
   43  0.000  0.000  0.000  0.000  0.000  0.000  0.000  0.000  0.002  0.001  0.000  0.000  0.000  0.000  0.000  0.000  0.005
   44  0.000  0.000  0.000  0.000  0.000  0.000  0.000  0.000  0.000  0.000  0.000  0.000  0.000  0.000  0.000  0.000  0.001
   45  0.000  0.001  0.001  0.002  0.000  0.000  0.000  0.001  0.000  0.000  0.000  0.000  0.000  0.000  0.000  0.000  0.006
   46  0.000  0.000  0.000  0.000  0.000  0.000  0.001  0.003  0.000  0.000  0.000  0.000  0.001  0.000  0.001  0.000  0.007
   47  0.000  0.000  0.000  0.000  0.001  0.000  0.004  0.000  0.000  0.000  0.000  0.000  0.001  0.000  0.001  0.000  0.008
   48  0.000  0.000  0.000  0.000  0.000  0.000  0.000  0.000  0.000  0.000  0.000  0.000  0.000  0.000  0.000  0.000  0.000
   49  0.000  0.000  0.000  0.000  0.000  0.000  0.000  0.000  0.000  0.000  0.000  0.000  0.000  0.000  0.000  0.000  0.000
   50  0.000  0.000  0.000  0.000  0.000  0.000  0.000  0.000  0.000  0.000  0.000  0.000  0.000  0.000  0.000  0.000  0.000
   51  0.000  0.000  0.000  0.000  0.000  0.000  0.000  0.000  0.000  0.000  0.000  0.000  0.000  0.000  0.000  0.000  0.000
   52  0.000  0.000  0.000  0.000  0.000  0.000  0.000  0.000  0.000  0.000  0.000  0.000  0.000  0.000  0.000  0.000  0.000
   53  0.000  0.000  0.000  0.000  0.000  0.000  0.000  0.000  0.000  0.000  0.000  0.000  0.000  0.000  0.000  0.000  0.000
   54  0.000  0.000  0.000  0.000  0.000  0.000  0.000  0.000  0.000  0.000  0.000  0.000  0.000  0.000  0.000  0.000  0.000
   55  0.000  0.000  0.000  0.000  0.000  0.000  0.000  0.000  0.000  0.000  0.000  0.000  0.000  0.000  0.000  0.000  0.000
   56  0.000  0.000  0.000  0.000  0.000  0.000  0.000  0.000  0.000  0.000  0.000  0.000  0.000  0.000  0.000  0.000  0.000
   57  0.059  0.000  0.000  0.000  0.000  0.000  0.000  0.000  0.000  0.000  0.000  0.000  0.000  0.000  0.000  0.000  0.060
   58  0.003  0.000  0.000  0.000  0.000  0.000  0.000  0.000  0.000  0.000  0.000  0.000  0.000  0.000  0.000  0.000  0.003
   59  0.002  0.000  0.000  0.000  0.000  0.000  0.000  0.000  0.000  0.000  0.000  0.000  0.000  0.000  0.000  0.000  0.002
   60  0.201  0.000  0.001  0.000  0.000  0.000  0.000  0.000  0.000  0.000  0.000  0.000  0.000  0.000  0.000  0.000  0.202
tot    0.276  0.151  0.180  0.123  0.003  0.002  0.009  0.006  0.006  0.002  0.001  0.000  0.003  0.000  0.003  0.000  0.765
```

The filled states of r²SCAN, per eV and atom, summed from VASP's projections with a Gaussian of standard deviation 0.15 eV, and the two spectra in barns per eV and atom, are below. Rows with next to no filled states are left out.

| Binding energy (eV) | O s | O p | P s | P p | P d | P f | K s | K p | Rb s | Rb p | Tl s | Tl d | At 1.5 keV | At 6 keV |
| --- | --- | --- | --- | --- | --- | --- | --- | --- | --- | --- | --- | --- | --- | --- |
| -0.4 | 0.000 | 0.001 | 0.000 | 0.000 | 0.000 | 0.000 | 0.000 | 0.000 | 0.000 | 0.000 | 0.001 | 0.000 | 6.46 | 0.417 |
| -0.2 | 0.000 | 0.019 | 0.000 | 0.000 | 0.001 | 0.000 | 0.000 | 0.000 | 0.000 | 0.000 | 0.012 | 0.000 | 21.2 | 1.36 |
| 0.0 | 0.002 | 0.087 | 0.000 | 0.002 | 0.005 | 0.001 | 0.000 | 0.000 | 0.000 | 0.000 | 0.050 | 0.000 | 41.4 | 2.62 |
| 0.2 | 0.002 | 0.115 | 0.001 | 0.002 | 0.006 | 0.002 | 0.000 | 0.000 | 0.000 | 0.000 | 0.063 | 0.000 | 51.4 | 3.08 |
| 0.4 | 0.002 | 0.106 | 0.000 | 0.002 | 0.005 | 0.002 | 0.000 | 0.000 | 0.000 | 0.000 | 0.034 | 0.000 | 49.9 | 2.42 |
| 0.6 | 0.001 | 0.306 | 0.000 | 0.002 | 0.011 | 0.007 | 0.000 | 0.001 | 0.000 | 0.002 | 0.009 | 0.001 | 54.2 | 1.6 |
| 0.8 | 0.002 | 0.636 | 0.001 | 0.004 | 0.024 | 0.014 | 0.000 | 0.001 | 0.000 | 0.003 | 0.006 | 0.001 | 68.9 | 1.34 |
| 1.0 | 0.002 | 0.730 | 0.001 | 0.005 | 0.032 | 0.014 | 0.000 | 0.002 | 0.000 | 0.003 | 0.008 | 0.002 | 79.5 | 1.41 |
| 1.2 | 0.002 | 0.675 | 0.001 | 0.006 | 0.034 | 0.012 | 0.000 | 0.001 | 0.000 | 0.003 | 0.009 | 0.002 | 77.5 | 1.45 |
| 1.4 | 0.002 | 0.485 | 0.001 | 0.005 | 0.028 | 0.008 | 0.000 | 0.001 | 0.000 | 0.002 | 0.011 | 0.001 | 67.6 | 1.44 |
| 1.6 | 0.002 | 0.355 | 0.000 | 0.006 | 0.026 | 0.005 | 0.000 | 0.001 | 0.000 | 0.002 | 0.014 | 0.001 | 59.4 | 1.44 |
| 1.8 | 0.002 | 0.346 | 0.001 | 0.007 | 0.032 | 0.004 | 0.000 | 0.001 | 0.000 | 0.002 | 0.013 | 0.001 | 57.5 | 1.43 |
| 2.0 | 0.003 | 0.374 | 0.001 | 0.010 | 0.038 | 0.003 | 0.000 | 0.001 | 0.000 | 0.003 | 0.011 | 0.001 | 60 | 1.4 |
| 2.2 | 0.004 | 0.440 | 0.001 | 0.015 | 0.043 | 0.004 | 0.000 | 0.001 | 0.000 | 0.003 | 0.007 | 0.001 | 61.1 | 1.33 |
| 2.4 | 0.004 | 0.361 | 0.001 | 0.014 | 0.035 | 0.003 | 0.000 | 0.001 | 0.000 | 0.003 | 0.007 | 0.001 | 57.5 | 1.29 |
| 2.6 | 0.004 | 0.250 | 0.001 | 0.011 | 0.024 | 0.002 | 0.000 | 0.001 | 0.000 | 0.002 | 0.012 | 0.001 | 54.8 | 1.35 |
| 2.8 | 0.007 | 0.289 | 0.001 | 0.018 | 0.027 | 0.003 | 0.000 | 0.001 | 0.000 | 0.003 | 0.013 | 0.001 | 58.1 | 1.46 |
| 3.0 | 0.009 | 0.358 | 0.001 | 0.025 | 0.032 | 0.003 | 0.000 | 0.001 | 0.000 | 0.003 | 0.010 | 0.001 | 63 | 1.58 |
| 3.2 | 0.009 | 0.285 | 0.001 | 0.024 | 0.025 | 0.002 | 0.000 | 0.001 | 0.000 | 0.002 | 0.016 | 0.001 | 65.2 | 1.76 |
| 3.4 | 0.011 | 0.211 | 0.001 | 0.029 | 0.016 | 0.001 | 0.000 | 0.001 | 0.000 | 0.002 | 0.021 | 0.001 | 67.4 | 1.89 |
| 3.6 | 0.015 | 0.226 | 0.002 | 0.043 | 0.013 | 0.001 | 0.000 | 0.001 | 0.000 | 0.003 | 0.015 | 0.001 | 71.6 | 1.89 |
| 3.8 | 0.016 | 0.252 | 0.003 | 0.047 | 0.015 | 0.002 | 0.000 | 0.001 | 0.000 | 0.003 | 0.011 | 0.001 | 75.4 | 1.86 |
| 4.0 | 0.015 | 0.289 | 0.005 | 0.044 | 0.020 | 0.002 | 0.000 | 0.001 | 0.000 | 0.004 | 0.012 | 0.001 | 73.7 | 1.83 |
| 4.2 | 0.011 | 0.225 | 0.004 | 0.032 | 0.016 | 0.002 | 0.000 | 0.001 | 0.000 | 0.003 | 0.016 | 0.001 | 62.6 | 1.66 |
| 4.4 | 0.006 | 0.101 | 0.002 | 0.017 | 0.006 | 0.001 | 0.000 | 0.000 | 0.000 | 0.001 | 0.011 | 0.000 | 51.3 | 1.36 |
| 4.6 | 0.011 | 0.098 | 0.004 | 0.023 | 0.004 | 0.000 | 0.000 | 0.000 | 0.000 | 0.001 | 0.004 | 0.001 | 59.8 | 1.37 |
| 4.8 | 0.029 | 0.216 | 0.014 | 0.053 | 0.006 | 0.001 | 0.000 | 0.001 | 0.000 | 0.004 | 0.003 | 0.001 | 89.8 | 1.9 |
| 5.0 | 0.041 | 0.279 | 0.024 | 0.068 | 0.007 | 0.001 | 0.000 | 0.001 | 0.000 | 0.005 | 0.005 | 0.002 | 117 | 2.47 |
| 5.2 | 0.040 | 0.253 | 0.025 | 0.060 | 0.006 | 0.001 | 0.000 | 0.001 | 0.000 | 0.005 | 0.005 | 0.002 | 127 | 2.7 |
| 5.4 | 0.037 | 0.235 | 0.020 | 0.051 | 0.007 | 0.000 | 0.000 | 0.001 | 0.000 | 0.005 | 0.004 | 0.002 | 131 | 2.8 |
| 5.6 | 0.050 | 0.310 | 0.025 | 0.063 | 0.010 | 0.000 | 0.000 | 0.001 | 0.000 | 0.007 | 0.004 | 0.002 | 138 | 2.98 |
| 5.8 | 0.050 | 0.290 | 0.030 | 0.056 | 0.010 | 0.000 | 0.000 | 0.002 | 0.000 | 0.007 | 0.005 | 0.003 | 126 | 2.83 |
| 6.0 | 0.027 | 0.130 | 0.022 | 0.021 | 0.004 | 0.000 | 0.000 | 0.001 | 0.000 | 0.003 | 0.004 | 0.001 | 87.2 | 2.05 |
| 6.2 | 0.009 | 0.035 | 0.010 | 0.003 | 0.001 | 0.000 | 0.000 | 0.000 | 0.000 | 0.001 | 0.002 | 0.000 | 43.3 | 1.08 |
| 6.4 | 0.002 | 0.007 | 0.003 | 0.000 | 0.000 | 0.000 | 0.000 | 0.000 | 0.000 | 0.000 | 0.001 | 0.000 | 15.6 | 0.415 |
| 6.6 | 0.000 | 0.001 | 0.000 | 0.000 | 0.000 | 0.000 | 0.000 | 0.000 | 0.000 | 0.000 | 0.000 | 0.000 | 4.03 | 0.112 |
| 7.8 | 0.000 | 0.001 | 0.000 | 0.000 | 0.000 | 0.000 | 0.000 | 0.000 | 0.000 | 0.008 | 0.000 | 0.000 | 120 | 3.53 |
| 8.0 | 0.000 | 0.015 | 0.000 | 0.007 | 0.001 | 0.000 | 0.000 | 0.000 | 0.000 | 0.144 | 0.000 | 0.002 | 390 | 11.6 |
| 8.2 | 0.002 | 0.058 | 0.002 | 0.025 | 0.004 | 0.000 | 0.000 | 0.000 | 0.000 | 0.604 | 0.000 | 0.009 | 806 | 24.8 |
| 8.4 | 0.003 | 0.086 | 0.003 | 0.038 | 0.005 | 0.000 | 0.000 | 0.000 | 0.000 | 0.654 | 0.000 | 0.040 | 1340 | 45.2 |
| 8.6 | 0.003 | 0.076 | 0.005 | 0.034 | 0.004 | 0.000 | 0.000 | 0.000 | 0.000 | 0.202 | 0.000 | 0.367 | 2270 | 83.6 |
| 8.8 | 0.004 | 0.065 | 0.007 | 0.028 | 0.003 | 0.000 | 0.000 | 0.000 | 0.000 | 0.032 | 0.000 | 1.271 | 3240 | 124 |
| 9.0 | 0.005 | 0.057 | 0.008 | 0.024 | 0.003 | 0.000 | 0.000 | 0.001 | 0.000 | 0.012 | 0.000 | 1.183 | 3010 | 116 |
| 9.2 | 0.006 | 0.051 | 0.010 | 0.020 | 0.003 | 0.000 | 0.000 | 0.001 | 0.000 | 0.005 | 0.000 | 0.258 | 1660 | 63.5 |
| 9.4 | 0.008 | 0.049 | 0.012 | 0.019 | 0.003 | 0.000 | 0.000 | 0.001 | 0.000 | 0.003 | 0.000 | 0.017 | 544 | 20.5 |
| 9.6 | 0.009 | 0.049 | 0.014 | 0.018 | 0.003 | 0.000 | 0.000 | 0.001 | 0.000 | 0.002 | 0.000 | 0.003 | 134 | 4.57 |
| 9.8 | 0.010 | 0.048 | 0.016 | 0.017 | 0.003 | 0.000 | 0.000 | 0.001 | 0.000 | 0.001 | 0.000 | 0.002 | 56.8 | 1.53 |
| 10.0 | 0.011 | 0.050 | 0.019 | 0.016 | 0.003 | 0.000 | 0.000 | 0.002 | 0.000 | 0.001 | 0.000 | 0.001 | 51.4 | 1.26 |
| 10.2 | 0.013 | 0.053 | 0.022 | 0.016 | 0.003 | 0.001 | 0.000 | 0.003 | 0.000 | 0.001 | 0.000 | 0.001 | 58 | 1.38 |
| 10.4 | 0.015 | 0.060 | 0.028 | 0.018 | 0.004 | 0.001 | 0.000 | 0.005 | 0.000 | 0.001 | 0.000 | 0.001 | 76.7 | 1.72 |
| 10.6 | 0.019 | 0.075 | 0.038 | 0.021 | 0.005 | 0.001 | 0.000 | 0.016 | 0.000 | 0.001 | 0.000 | 0.001 | 130 | 2.46 |
| 10.8 | 0.021 | 0.080 | 0.042 | 0.022 | 0.005 | 0.001 | 0.000 | 0.113 | 0.000 | 0.000 | 0.000 | 0.000 | 254 | 3.86 |
| 11.0 | 0.010 | 0.041 | 0.022 | 0.011 | 0.002 | 0.000 | 0.000 | 0.548 | 0.000 | 0.000 | 0.000 | 0.000 | 415 | 5.48 |
| 11.2 | 0.004 | 0.017 | 0.009 | 0.004 | 0.000 | 0.000 | 0.000 | 0.787 | 0.000 | 0.000 | 0.000 | 0.000 | 453 | 5.62 |
| 11.4 | 0.001 | 0.005 | 0.003 | 0.001 | 0.000 | 0.000 | 0.000 | 0.325 | 0.000 | 0.000 | 0.000 | 0.000 | 302 | 3.66 |
| 11.6 | 0.000 | 0.001 | 0.000 | 0.000 | 0.000 | 0.000 | 0.000 | 0.036 | 0.000 | 0.000 | 0.000 | 0.000 | 119 | 1.43 |
| 11.8 | 0.000 | 0.000 | 0.000 | 0.000 | 0.000 | 0.000 | 0.000 | 0.001 | 0.000 | 0.000 | 0.000 | 0.000 | 27.2 | 0.326 |
| 18.2 | 0.003 | 0.000 | 0.000 | 0.001 | 0.000 | 0.000 | 0.000 | 0.000 | 0.000 | 0.000 | 0.000 | 0.000 | 68.1 | 1.29 |
| 18.4 | 0.095 | 0.005 | 0.000 | 0.018 | 0.005 | 0.001 | 0.000 | 0.000 | 0.000 | 0.000 | 0.000 | 0.000 | 234 | 4.42 |
| 18.6 | 0.519 | 0.028 | 0.000 | 0.101 | 0.025 | 0.003 | 0.000 | 0.000 | 0.000 | 0.000 | 0.000 | 0.000 | 451 | 8.56 |
| 18.8 | 0.601 | 0.033 | 0.001 | 0.116 | 0.029 | 0.004 | 0.000 | 0.000 | 0.000 | 0.000 | 0.000 | 0.000 | 519 | 9.88 |
| 19.0 | 0.244 | 0.013 | 0.006 | 0.041 | 0.013 | 0.002 | 0.000 | 0.000 | 0.000 | 0.000 | 0.000 | 0.000 | 427 | 8.24 |
| 19.2 | 0.294 | 0.016 | 0.019 | 0.038 | 0.018 | 0.003 | 0.000 | 0.000 | 0.000 | 0.000 | 0.000 | 0.000 | 352 | 6.95 |
| 19.4 | 0.279 | 0.016 | 0.022 | 0.035 | 0.017 | 0.003 | 0.000 | 0.000 | 0.000 | 0.000 | 0.000 | 0.000 | 312 | 6.25 |
| 19.6 | 0.193 | 0.012 | 0.020 | 0.022 | 0.011 | 0.002 | 0.000 | 0.000 | 0.000 | 0.000 | 0.000 | 0.000 | 258 | 5.24 |
| 19.8 | 0.152 | 0.010 | 0.021 | 0.016 | 0.008 | 0.002 | 0.000 | 0.000 | 0.000 | 0.000 | 0.000 | 0.000 | 208 | 4.3 |
| 20.0 | 0.131 | 0.010 | 0.024 | 0.012 | 0.006 | 0.002 | 0.000 | 0.000 | 0.000 | 0.000 | 0.000 | 0.000 | 173 | 3.65 |
| 20.2 | 0.106 | 0.009 | 0.026 | 0.008 | 0.004 | 0.002 | 0.000 | 0.000 | 0.000 | 0.000 | 0.000 | 0.000 | 141 | 3 |
| 20.4 | 0.065 | 0.005 | 0.013 | 0.005 | 0.003 | 0.001 | 0.000 | 0.000 | 0.000 | 0.000 | 0.000 | 0.000 | 113 | 2.4 |
| 20.6 | 0.083 | 0.003 | 0.006 | 0.009 | 0.004 | 0.001 | 0.000 | 0.000 | 0.000 | 0.000 | 0.000 | 0.000 | 105 | 2.17 |
| 20.8 | 0.095 | 0.003 | 0.010 | 0.009 | 0.004 | 0.001 | 0.000 | 0.000 | 0.000 | 0.000 | 0.000 | 0.000 | 108 | 2.22 |
| 21.0 | 0.082 | 0.004 | 0.012 | 0.007 | 0.003 | 0.001 | 0.000 | 0.000 | 0.000 | 0.000 | 0.000 | 0.000 | 106 | 2.21 |
| 21.2 | 0.074 | 0.004 | 0.014 | 0.006 | 0.003 | 0.001 | 0.000 | 0.000 | 0.000 | 0.000 | 0.000 | 0.000 | 100 | 2.13 |
| 21.4 | 0.070 | 0.004 | 0.015 | 0.005 | 0.002 | 0.001 | 0.000 | 0.000 | 0.000 | 0.000 | 0.000 | 0.000 | 96.7 | 2.08 |
| 21.6 | 0.069 | 0.004 | 0.016 | 0.004 | 0.002 | 0.001 | 0.000 | 0.000 | 0.000 | 0.000 | 0.000 | 0.000 | 95.6 | 2.07 |
| 21.8 | 0.069 | 0.004 | 0.017 | 0.004 | 0.002 | 0.001 | 0.000 | 0.000 | 0.000 | 0.000 | 0.000 | 0.000 | 96.9 | 2.12 |
| 22.0 | 0.070 | 0.004 | 0.019 | 0.004 | 0.001 | 0.001 | 0.000 | 0.000 | 0.000 | 0.000 | 0.000 | 0.000 | 101 | 2.22 |
| 22.2 | 0.073 | 0.004 | 0.021 | 0.003 | 0.001 | 0.001 | 0.000 | 0.000 | 0.000 | 0.000 | 0.000 | 0.000 | 108 | 2.41 |
| 22.4 | 0.080 | 0.004 | 0.025 | 0.003 | 0.001 | 0.002 | 0.000 | 0.000 | 0.000 | 0.000 | 0.000 | 0.000 | 123 | 2.76 |
| 22.6 | 0.094 | 0.005 | 0.031 | 0.003 | 0.001 | 0.002 | 0.000 | 0.000 | 0.000 | 0.000 | 0.000 | 0.000 | 148 | 3.33 |
| 22.8 | 0.128 | 0.007 | 0.044 | 0.004 | 0.001 | 0.003 | 0.000 | 0.000 | 0.000 | 0.000 | 0.000 | 0.000 | 171 | 3.89 |
| 23.0 | 0.141 | 0.007 | 0.050 | 0.004 | 0.000 | 0.003 | 0.000 | 0.000 | 0.000 | 0.000 | 0.000 | 0.000 | 159 | 3.62 |
| 23.2 | 0.060 | 0.003 | 0.021 | 0.002 | 0.000 | 0.001 | 0.000 | 0.000 | 0.000 | 0.000 | 0.000 | 0.000 | 100 | 2.29 |
| 23.4 | 0.006 | 0.000 | 0.002 | 0.000 | 0.000 | 0.000 | 0.000 | 0.000 | 0.000 | 0.000 | 0.000 | 0.000 | 39 | 0.891 |
| 24.2 | 0.000 | 0.000 | 0.000 | 0.000 | 0.000 | 0.000 | 0.000 | 0.000 | 0.002 | 0.000 | 0.000 | 0.000 | 55.9 | 3.47 |
| 24.4 | 0.000 | 0.000 | 0.000 | 0.000 | 0.000 | 0.000 | 0.000 | 0.000 | 0.059 | 0.000 | 0.000 | 0.000 | 178 | 11 |
| 24.6 | 0.000 | 0.000 | 0.000 | 0.000 | 0.000 | 0.000 | 0.000 | 0.000 | 0.271 | 0.000 | 0.000 | 0.000 | 311 | 19.3 |
| 24.8 | 0.000 | 0.000 | 0.000 | 0.000 | 0.000 | 0.000 | 0.000 | 0.000 | 0.242 | 0.000 | 0.000 | 0.000 | 298 | 18.5 |
| 25.0 | 0.000 | 0.000 | 0.000 | 0.000 | 0.000 | 0.000 | 0.000 | 0.000 | 0.041 | 0.000 | 0.000 | 0.000 | 157 | 9.73 |
| 25.2 | 0.000 | 0.000 | 0.000 | 0.000 | 0.000 | 0.000 | 0.000 | 0.000 | 0.001 | 0.000 | 0.000 | 0.000 | 45.3 | 2.81 |
| 28.0 | 0.000 | 0.000 | 0.000 | 0.000 | 0.000 | 0.000 | 0.020 | 0.000 | 0.000 | 0.000 | 0.000 | 0.000 | 121 | 4.82 |
| 28.2 | 0.000 | 0.000 | 0.000 | 0.000 | 0.000 | 0.000 | 0.158 | 0.000 | 0.000 | 0.000 | 0.000 | 0.000 | 274 | 10.9 |
| 28.4 | 0.000 | 0.000 | 0.000 | 0.000 | 0.000 | 0.000 | 0.286 | 0.000 | 0.000 | 0.000 | 0.000 | 0.000 | 355 | 14.1 |
| 28.6 | 0.000 | 0.000 | 0.000 | 0.000 | 0.000 | 0.000 | 0.144 | 0.000 | 0.000 | 0.000 | 0.000 | 0.000 | 266 | 10.6 |
| 28.8 | 0.000 | 0.000 | 0.000 | 0.000 | 0.000 | 0.000 | 0.020 | 0.000 | 0.000 | 0.000 | 0.000 | 0.000 | 116 | 4.6 |
| 29.0 | 0.000 | 0.000 | 0.000 | 0.000 | 0.000 | 0.000 | 0.001 | 0.000 | 0.000 | 0.000 | 0.000 | 0.000 | 29.2 | 1.16 |

The peaks at 1.5 keV are below. A peak's place in LAK is the energy that has the same share of the electrons above it.

| Phase | Binding energy (eV) | In LAK (eV) | Height (b/eV per atom) | Made of |
| --- | --- | --- | --- | --- |
| F1-1250 | 1.1 ± <0.1 | 1.1 | 80 | O p 66% |
| F1-1250 | 3.9 ± 0.1 | 4.0 | 75.6 | O p 27%, O s 21%, P p 18%, Tl s 14% |
| F1-1250 | 5.6 ± <0.1 | 5.6 | 138 | O s 36%, P s 19%, O p 16%, P p 13% |
| F1-1250 | 8.9 ± <0.1 | 8.9 | 3330 | Tl d 97% |
| F1-1250 | 11.1 ± 0.1 | 11.2 | 460 | K p 93% |
| F1-1250 | 18.8 ± 0.5 | 19.3 | 519 | O s 94% |
| F1-1250 | 22.9 ± 0.5 | 23.4 | 172 | O s 74%, P s 25% |
| F1-1250 | 24.7 ± 0.1 | 24.8 | 328 | Rb s 100% |
| F1-1250 | 28.4 ± 0.4 | 28.8 | 355 | K s 100% |

### KRbTlP3O9, polymorph F1, ordering F1-287

In r²SCAN, on a 4×3×3 mesh, the highest filled level is at 1.4658 eV. The settings and the last cycles are below, and then, as a sample of VASP's projections, those of the highest filled band at the first k-point. The atoms are 36 O, 12 P, 4 K, 4 Rb, 4 Tl, in that order.

```
ENCUT = 500
ISMEAR = 0
SIGMA = 0.03
METAGGA = R2SCAN
LORBIT = 1
RWIGS = 0.85 1.1 1.45 1.45 1.45

       N       E                     dE             d eps       ncg     rms          rms(c)
DAV:  18    -0.772884856200E+03    0.36830E-04   -0.61693E-04  8912   0.690E-02    0.355E-01
DAV:  19    -0.772884899578E+03   -0.43378E-04   -0.18419E-04  7704   0.570E-02
   1 F= -.77288490E+03 E0= -.77288490E+03  d E =-.189841E-68

band   204 # energy    1.45056429 # occ.  2.00000000
ion      s     py     pz     px    dxy    dyz    dz2    dxz  x2-y2  fy3x2   fxyz   fyz2    fz3   fxz2   fzx2    fx3    tot
    1  0.000  0.000  0.002  0.000  0.000  0.000  0.000  0.000  0.000  0.000  0.000  0.000  0.000  0.000  0.000  0.000  0.002
    2  0.000  0.000  0.002  0.000  0.000  0.000  0.000  0.000  0.000  0.000  0.000  0.000  0.000  0.000  0.000  0.000  0.002
    3  0.000  0.002  0.001  0.004  0.000  0.000  0.000  0.000  0.000  0.000  0.000  0.000  0.000  0.000  0.000  0.000  0.007
    4  0.000  0.001  0.000  0.001  0.000  0.000  0.000  0.000  0.000  0.000  0.000  0.000  0.000  0.000  0.000  0.000  0.001
    5  0.000  0.003  0.002  0.002  0.000  0.000  0.000  0.000  0.000  0.000  0.000  0.000  0.000  0.000  0.000  0.000  0.007
    6  0.000  0.000  0.001  0.000  0.000  0.000  0.000  0.000  0.000  0.000  0.000  0.000  0.000  0.000  0.000  0.000  0.001
    7  0.001  0.011  0.006  0.002  0.000  0.000  0.000  0.000  0.000  0.000  0.000  0.000  0.000  0.000  0.000  0.000  0.020
    8  0.000  0.001  0.000  0.000  0.000  0.000  0.000  0.000  0.000  0.000  0.000  0.000  0.000  0.000  0.000  0.000  0.001
    9  0.000  0.000  0.000  0.001  0.000  0.000  0.000  0.000  0.000  0.000  0.000  0.000  0.000  0.000  0.000  0.000  0.001
   10  0.000  0.000  0.000  0.000  0.000  0.000  0.000  0.000  0.000  0.000  0.000  0.000  0.000  0.000  0.000  0.000  0.000
   11  0.000  0.014  0.002  0.002  0.000  0.000  0.000  0.000  0.000  0.000  0.000  0.000  0.000  0.000  0.000  0.000  0.017
   12  0.000  0.000  0.001  0.000  0.000  0.000  0.000  0.000  0.000  0.000  0.000  0.000  0.000  0.000  0.000  0.000  0.001
   13  0.000  0.001  0.002  0.000  0.000  0.000  0.000  0.000  0.000  0.000  0.000  0.000  0.000  0.000  0.000  0.000  0.003
   14  0.000  0.001  0.001  0.002  0.000  0.000  0.000  0.000  0.000  0.000  0.000  0.000  0.000  0.000  0.000  0.000  0.004
   15  0.000  0.001  0.001  0.000  0.000  0.000  0.000  0.000  0.000  0.000  0.000  0.000  0.000  0.000  0.000  0.000  0.002
   16  0.000  0.000  0.001  0.001  0.000  0.000  0.000  0.000  0.000  0.000  0.000  0.000  0.000  0.000  0.000  0.000  0.003
   17  0.000  0.004  0.001  0.013  0.000  0.000  0.000  0.000  0.000  0.000  0.000  0.000  0.000  0.000  0.000  0.000  0.017
   18  0.000  0.001  0.068  0.000  0.000  0.000  0.000  0.000  0.000  0.000  0.000  0.000  0.000  0.000  0.000  0.000  0.070
   19  0.000  0.007  0.017  0.025  0.000  0.000  0.000  0.000  0.000  0.000  0.000  0.000  0.000  0.000  0.000  0.000  0.049
   20  0.000  0.000  0.011  0.000  0.000  0.000  0.000  0.000  0.000  0.000  0.000  0.000  0.000  0.000  0.000  0.000  0.012
   21  0.001  0.001  0.010  0.034  0.000  0.000  0.000  0.000  0.000  0.000  0.000  0.000  0.000  0.000  0.000  0.000  0.046
   22  0.000  0.000  0.000  0.027  0.000  0.000  0.000  0.000  0.000  0.000  0.000  0.000  0.000  0.000  0.000  0.000  0.028
   23  0.000  0.014  0.007  0.030  0.000  0.000  0.000  0.000  0.000  0.000  0.000  0.000  0.000  0.000  0.000  0.000  0.051
   24  0.001  0.003  0.001  0.004  0.000  0.000  0.000  0.000  0.000  0.000  0.000  0.000  0.000  0.000  0.000  0.000  0.008
   25  0.000  0.001  0.000  0.001  0.000  0.000  0.000  0.000  0.000  0.000  0.000  0.000  0.000  0.000  0.000  0.000  0.003
   26  0.000  0.002  0.000  0.003  0.000  0.000  0.000  0.000  0.000  0.000  0.000  0.000  0.000  0.000  0.000  0.000  0.006
   27  0.000  0.000  0.000  0.001  0.000  0.000  0.000  0.000  0.000  0.000  0.000  0.000  0.000  0.000  0.000  0.000  0.001
   28  0.000  0.000  0.005  0.000  0.000  0.000  0.000  0.000  0.000  0.000  0.000  0.000  0.000  0.000  0.000  0.000  0.005
   29  0.001  0.005  0.000  0.001  0.000  0.000  0.000  0.000  0.000  0.000  0.000  0.000  0.000  0.000  0.000  0.000  0.006
   30  0.000  0.012  0.001  0.000  0.000  0.000  0.000  0.000  0.000  0.000  0.000  0.000  0.000  0.000  0.000  0.000  0.014
   31  0.000  0.004  0.010  0.001  0.000  0.000  0.000  0.000  0.000  0.000  0.000  0.000  0.000  0.000  0.000  0.000  0.015
   32  0.000  0.000  0.000  0.000  0.000  0.000  0.000  0.000  0.000  0.000  0.000  0.000  0.000  0.000  0.000  0.000  0.000
   33  0.000  0.019  0.011  0.005  0.000  0.000  0.000  0.000  0.000  0.000  0.000  0.000  0.000  0.000  0.000  0.000  0.036
   34  0.000  0.000  0.000  0.000  0.000  0.000  0.000  0.000  0.000  0.000  0.000  0.000  0.000  0.000  0.000  0.000  0.000
   35  0.000  0.000  0.000  0.001  0.000  0.000  0.000  0.000  0.000  0.000  0.000  0.000  0.000  0.000  0.000  0.000  0.001
   36  0.000  0.001  0.003  0.002  0.000  0.000  0.000  0.000  0.000  0.000  0.000  0.000  0.000  0.000  0.000  0.000  0.006
   37  0.000  0.000  0.000  0.000  0.000  0.000  0.000  0.000  0.000  0.000  0.000  0.000  0.000  0.000  0.000  0.000  0.001
   38  0.000  0.000  0.000  0.000  0.000  0.000  0.000  0.000  0.000  0.000  0.000  0.000  0.000  0.000  0.000  0.000  0.000
   39  0.000  0.001  0.000  0.000  0.000  0.001  0.001  0.001  0.001  0.001  0.000  0.000  0.000  0.000  0.000  0.000  0.006
   40  0.000  0.000  0.000  0.000  0.000  0.000  0.000  0.000  0.000  0.000  0.000  0.000  0.000  0.000  0.000  0.000  0.001
   41  0.000  0.000  0.001  0.001  0.002  0.000  0.000  0.001  0.000  0.000  0.000  0.000  0.000  0.000  0.000  0.000  0.006
   42  0.000  0.000  0.000  0.000  0.000  0.000  0.001  0.003  0.000  0.000  0.000  0.000  0.001  0.000  0.001  0.000  0.008
   43  0.000  0.000  0.000  0.000  0.002  0.000  0.001  0.001  0.000  0.000  0.000  0.000  0.001  0.000  0.000  0.000  0.005
   44  0.000  0.000  0.000  0.000  0.000  0.000  0.000  0.000  0.000  0.000  0.000  0.000  0.000  0.000  0.000  0.000  0.002
   45  0.000  0.001  0.000  0.000  0.000  0.000  0.001  0.001  0.000  0.001  0.000  0.000  0.000  0.000  0.000  0.000  0.005
   46  0.000  0.000  0.000  0.000  0.001  0.000  0.000  0.000  0.000  0.000  0.000  0.000  0.000  0.000  0.000  0.000  0.002
   47  0.000  0.000  0.000  0.001  0.001  0.000  0.000  0.000  0.000  0.000  0.000  0.000  0.000  0.000  0.000  0.000  0.003
   48  0.000  0.000  0.000  0.000  0.000  0.000  0.000  0.000  0.000  0.000  0.000  0.000  0.000  0.000  0.000  0.000  0.001
   49  0.000  0.000  0.000  0.000  0.000  0.000  0.000  0.000  0.000  0.000  0.000  0.000  0.000  0.000  0.000  0.000  0.000
   50  0.000  0.000  0.000  0.000  0.000  0.000  0.000  0.000  0.000  0.000  0.000  0.000  0.000  0.000  0.000  0.000  0.000
   51  0.000  0.000  0.000  0.000  0.000  0.000  0.000  0.000  0.000  0.000  0.000  0.000  0.000  0.000  0.000  0.000  0.000
   52  0.000  0.000  0.000  0.000  0.000  0.000  0.000  0.000  0.000  0.000  0.000  0.000  0.000  0.000  0.000  0.000  0.000
   53  0.000  0.000  0.000  0.000  0.000  0.000  0.000  0.000  0.000  0.000  0.000  0.000  0.000  0.000  0.000  0.000  0.000
   54  0.000  0.000  0.000  0.000  0.000  0.000  0.000  0.000  0.000  0.000  0.000  0.000  0.000  0.000  0.000  0.000  0.000
   55  0.000  0.000  0.000  0.000  0.000  0.000  0.000  0.000  0.000  0.000  0.000  0.000  0.000  0.000  0.000  0.000  0.000
   56  0.000  0.000  0.000  0.000  0.000  0.000  0.000  0.000  0.000  0.000  0.000  0.000  0.000  0.000  0.000  0.000  0.000
   57  0.000  0.000  0.000  0.000  0.000  0.000  0.000  0.000  0.000  0.000  0.000  0.000  0.000  0.000  0.000  0.000  0.001
   58  0.041  0.000  0.000  0.000  0.000  0.000  0.000  0.000  0.000  0.000  0.000  0.000  0.000  0.000  0.000  0.000  0.041
   59  0.065  0.000  0.000  0.000  0.000  0.000  0.000  0.000  0.000  0.000  0.000  0.000  0.000  0.000  0.000  0.000  0.065
   60  0.173  0.001  0.000  0.000  0.000  0.000  0.000  0.000  0.000  0.000  0.000  0.000  0.000  0.000  0.000  0.000  0.174
tot    0.286  0.112  0.172  0.165  0.006  0.002  0.006  0.008  0.003  0.002  0.001  0.000  0.002  0.001  0.002  0.000  0.771
```

In LAK, on a 4×3×3 mesh, the highest filled level is at 1.4949 eV. The settings and the last cycles are below, and then, as a sample of VASP's projections, those of the highest filled band at the first k-point. The atoms are 36 O, 12 P, 4 K, 4 Rb, 4 Tl, in that order.

```
ENCUT = 500
ISMEAR = 0
SIGMA = 0.03
METAGGA = LAK
LORBIT = 1
RWIGS = 0.85 1.1 1.45 1.45 1.45

       N       E                     dE             d eps       ncg     rms          rms(c)
DAV:  25    -0.643075991377E+02    0.11570E-03   -0.10713E-03 15088   0.183E-01    0.959E-02
DAV:  26    -0.643076535185E+02   -0.54381E-04   -0.46487E-04 12520   0.711E-02
   1 F= -.64307654E+02 E0= -.64307654E+02  d E =-.176173E-72

band   204 # energy    1.47929187 # occ.  2.00000000
ion      s     py     pz     px    dxy    dyz    dz2    dxz  x2-y2  fy3x2   fxyz   fyz2    fz3   fxz2   fzx2    fx3    tot
    1  0.000  0.000  0.002  0.000  0.000  0.000  0.000  0.000  0.000  0.000  0.000  0.000  0.000  0.000  0.000  0.000  0.002
    2  0.000  0.000  0.002  0.000  0.000  0.000  0.000  0.000  0.000  0.000  0.000  0.000  0.000  0.000  0.000  0.000  0.002
    3  0.000  0.002  0.001  0.004  0.000  0.000  0.000  0.000  0.000  0.000  0.000  0.000  0.000  0.000  0.000  0.000  0.007
    4  0.000  0.000  0.000  0.001  0.000  0.000  0.000  0.000  0.000  0.000  0.000  0.000  0.000  0.000  0.000  0.000  0.001
    5  0.000  0.003  0.002  0.002  0.000  0.000  0.000  0.000  0.000  0.000  0.000  0.000  0.000  0.000  0.000  0.000  0.007
    6  0.000  0.000  0.001  0.000  0.000  0.000  0.000  0.000  0.000  0.000  0.000  0.000  0.000  0.000  0.000  0.000  0.001
    7  0.001  0.011  0.006  0.002  0.000  0.000  0.000  0.000  0.000  0.000  0.000  0.000  0.000  0.000  0.000  0.000  0.020
    8  0.000  0.001  0.000  0.000  0.000  0.000  0.000  0.000  0.000  0.000  0.000  0.000  0.000  0.000  0.000  0.000  0.001
    9  0.000  0.000  0.000  0.001  0.000  0.000  0.000  0.000  0.000  0.000  0.000  0.000  0.000  0.000  0.000  0.000  0.001
   10  0.000  0.000  0.000  0.000  0.000  0.000  0.000  0.000  0.000  0.000  0.000  0.000  0.000  0.000  0.000  0.000  0.000
   11  0.000  0.013  0.002  0.002  0.000  0.000  0.000  0.000  0.000  0.000  0.000  0.000  0.000  0.000  0.000  0.000  0.017
   12  0.000  0.000  0.001  0.000  0.000  0.000  0.000  0.000  0.000  0.000  0.000  0.000  0.000  0.000  0.000  0.000  0.001
   13  0.000  0.001  0.002  0.000  0.000  0.000  0.000  0.000  0.000  0.000  0.000  0.000  0.000  0.000  0.000  0.000  0.003
   14  0.000  0.001  0.001  0.002  0.000  0.000  0.000  0.000  0.000  0.000  0.000  0.000  0.000  0.000  0.000  0.000  0.004
   15  0.000  0.001  0.001  0.000  0.000  0.000  0.000  0.000  0.000  0.000  0.000  0.000  0.000  0.000  0.000  0.000  0.002
   16  0.000  0.000  0.001  0.001  0.000  0.000  0.000  0.000  0.000  0.000  0.000  0.000  0.000  0.000  0.000  0.000  0.003
   17  0.000  0.004  0.001  0.013  0.000  0.000  0.000  0.000  0.000  0.000  0.000  0.000  0.000  0.000  0.000  0.000  0.017
   18  0.000  0.001  0.069  0.000  0.000  0.000  0.000  0.000  0.000  0.000  0.000  0.000  0.000  0.000  0.000  0.000  0.071
   19  0.000  0.007  0.017  0.024  0.000  0.000  0.000  0.000  0.000  0.000  0.000  0.000  0.000  0.000  0.000  0.000  0.049
   20  0.000  0.000  0.011  0.000  0.000  0.000  0.000  0.000  0.000  0.000  0.000  0.000  0.000  0.000  0.000  0.000  0.012
   21  0.001  0.001  0.010  0.034  0.000  0.000  0.000  0.000  0.000  0.000  0.000  0.000  0.000  0.000  0.000  0.000  0.046
   22  0.000  0.000  0.000  0.027  0.000  0.000  0.000  0.000  0.000  0.000  0.000  0.000  0.000  0.000  0.000  0.000  0.028
   23  0.000  0.014  0.007  0.030  0.000  0.000  0.000  0.000  0.000  0.000  0.000  0.000  0.000  0.000  0.000  0.000  0.051
   24  0.001  0.003  0.001  0.004  0.000  0.000  0.000  0.000  0.000  0.000  0.000  0.000  0.000  0.000  0.000  0.000  0.008
   25  0.000  0.001  0.000  0.001  0.000  0.000  0.000  0.000  0.000  0.000  0.000  0.000  0.000  0.000  0.000  0.000  0.003
   26  0.000  0.002  0.000  0.003  0.000  0.000  0.000  0.000  0.000  0.000  0.000  0.000  0.000  0.000  0.000  0.000  0.006
   27  0.000  0.000  0.000  0.000  0.000  0.000  0.000  0.000  0.000  0.000  0.000  0.000  0.000  0.000  0.000  0.000  0.001
   28  0.000  0.000  0.004  0.000  0.000  0.000  0.000  0.000  0.000  0.000  0.000  0.000  0.000  0.000  0.000  0.000  0.005
   29  0.001  0.004  0.000  0.001  0.000  0.000  0.000  0.000  0.000  0.000  0.000  0.000  0.000  0.000  0.000  0.000  0.006
   30  0.000  0.012  0.001  0.000  0.000  0.000  0.000  0.000  0.000  0.000  0.000  0.000  0.000  0.000  0.000  0.000  0.013
   31  0.000  0.004  0.010  0.001  0.000  0.000  0.000  0.000  0.000  0.000  0.000  0.000  0.000  0.000  0.000  0.000  0.015
   32  0.000  0.000  0.000  0.000  0.000  0.000  0.000  0.000  0.000  0.000  0.000  0.000  0.000  0.000  0.000  0.000  0.000
   33  0.000  0.019  0.011  0.005  0.000  0.000  0.000  0.000  0.000  0.000  0.000  0.000  0.000  0.000  0.000  0.000  0.035
   34  0.000  0.000  0.000  0.000  0.000  0.000  0.000  0.000  0.000  0.000  0.000  0.000  0.000  0.000  0.000  0.000  0.000
   35  0.000  0.000  0.000  0.001  0.000  0.000  0.000  0.000  0.000  0.000  0.000  0.000  0.000  0.000  0.000  0.000  0.001
   36  0.000  0.001  0.003  0.002  0.000  0.000  0.000  0.000  0.000  0.000  0.000  0.000  0.000  0.000  0.000  0.000  0.006
   37  0.000  0.000  0.000  0.000  0.000  0.000  0.000  0.000  0.000  0.000  0.000  0.000  0.000  0.000  0.000  0.000  0.001
   38  0.000  0.000  0.000  0.000  0.000  0.000  0.000  0.000  0.000  0.000  0.000  0.000  0.000  0.000  0.000  0.000  0.000
   39  0.000  0.001  0.000  0.000  0.000  0.001  0.001  0.001  0.001  0.001  0.000  0.000  0.000  0.000  0.000  0.000  0.006
   40  0.000  0.000  0.000  0.000  0.000  0.000  0.000  0.000  0.000  0.000  0.000  0.000  0.000  0.000  0.000  0.000  0.001
   41  0.000  0.000  0.001  0.001  0.002  0.000  0.000  0.001  0.000  0.000  0.000  0.000  0.000  0.000  0.000  0.000  0.006
   42  0.000  0.000  0.000  0.000  0.000  0.000  0.001  0.003  0.000  0.000  0.000  0.000  0.001  0.000  0.001  0.000  0.008
   43  0.000  0.000  0.000  0.000  0.002  0.000  0.001  0.001  0.000  0.000  0.000  0.000  0.001  0.000  0.000  0.000  0.006
   44  0.000  0.000  0.000  0.000  0.000  0.000  0.000  0.000  0.000  0.000  0.000  0.000  0.000  0.000  0.000  0.000  0.002
   45  0.000  0.001  0.000  0.000  0.000  0.000  0.001  0.001  0.000  0.001  0.000  0.000  0.000  0.000  0.000  0.000  0.005
   46  0.000  0.000  0.000  0.000  0.001  0.000  0.000  0.000  0.000  0.000  0.000  0.000  0.000  0.000  0.000  0.000  0.002
   47  0.000  0.000  0.000  0.001  0.001  0.000  0.000  0.000  0.000  0.000  0.000  0.000  0.000  0.000  0.000  0.000  0.003
   48  0.000  0.000  0.000  0.000  0.000  0.000  0.000  0.000  0.000  0.000  0.000  0.000  0.000  0.000  0.000  0.000  0.001
   49  0.000  0.000  0.000  0.000  0.000  0.000  0.000  0.000  0.000  0.000  0.000  0.000  0.000  0.000  0.000  0.000  0.000
   50  0.000  0.000  0.000  0.000  0.000  0.000  0.000  0.000  0.000  0.000  0.000  0.000  0.000  0.000  0.000  0.000  0.000
   51  0.000  0.000  0.000  0.000  0.000  0.000  0.000  0.000  0.000  0.000  0.000  0.000  0.000  0.000  0.000  0.000  0.000
   52  0.000  0.000  0.000  0.000  0.000  0.000  0.000  0.000  0.000  0.000  0.000  0.000  0.000  0.000  0.000  0.000  0.000
   53  0.000  0.000  0.000  0.000  0.000  0.000  0.000  0.000  0.000  0.000  0.000  0.000  0.000  0.000  0.000  0.000  0.000
   54  0.000  0.000  0.000  0.000  0.000  0.000  0.000  0.000  0.000  0.000  0.000  0.000  0.000  0.000  0.000  0.000  0.000
   55  0.000  0.000  0.000  0.000  0.000  0.000  0.000  0.000  0.000  0.000  0.000  0.000  0.000  0.000  0.000  0.000  0.000
   56  0.000  0.000  0.000  0.000  0.000  0.000  0.000  0.000  0.000  0.000  0.000  0.000  0.000  0.000  0.000  0.000  0.000
   57  0.001  0.000  0.000  0.000  0.000  0.000  0.000  0.000  0.000  0.000  0.000  0.000  0.000  0.000  0.000  0.000  0.001
   58  0.041  0.000  0.000  0.000  0.000  0.000  0.000  0.000  0.000  0.000  0.000  0.000  0.000  0.000  0.000  0.000  0.041
   59  0.065  0.000  0.000  0.000  0.000  0.000  0.000  0.000  0.000  0.000  0.000  0.000  0.000  0.000  0.000  0.000  0.066
   60  0.174  0.001  0.000  0.000  0.000  0.000  0.000  0.000  0.000  0.000  0.000  0.000  0.000  0.000  0.000  0.000  0.175
tot    0.287  0.110  0.172  0.165  0.006  0.002  0.006  0.008  0.003  0.002  0.001  0.000  0.003  0.001  0.002  0.000  0.769
```

The filled states of r²SCAN, per eV and atom, summed from VASP's projections with a Gaussian of standard deviation 0.15 eV, and the two spectra in barns per eV and atom, are below. Rows with next to no filled states are left out.

| Binding energy (eV) | O s | O p | P s | P p | P d | P f | K s | K p | Rb s | Rb p | Tl s | Tl d | At 1.5 keV | At 6 keV |
| --- | --- | --- | --- | --- | --- | --- | --- | --- | --- | --- | --- | --- | --- | --- |
| -0.4 | 0.000 | 0.001 | 0.000 | 0.000 | 0.000 | 0.000 | 0.000 | 0.000 | 0.000 | 0.000 | 0.000 | 0.000 | 5.13 | 0.335 |
| -0.2 | 0.000 | 0.013 | 0.000 | 0.000 | 0.001 | 0.000 | 0.000 | 0.000 | 0.000 | 0.000 | 0.008 | 0.000 | 18.1 | 1.17 |
| 0.0 | 0.001 | 0.070 | 0.000 | 0.001 | 0.004 | 0.001 | 0.000 | 0.000 | 0.000 | 0.000 | 0.043 | 0.000 | 38 | 2.44 |
| 0.2 | 0.002 | 0.113 | 0.001 | 0.002 | 0.006 | 0.002 | 0.000 | 0.000 | 0.000 | 0.000 | 0.065 | 0.000 | 50 | 3.09 |
| 0.4 | 0.002 | 0.092 | 0.000 | 0.002 | 0.005 | 0.002 | 0.000 | 0.000 | 0.000 | 0.000 | 0.039 | 0.000 | 48.1 | 2.56 |
| 0.6 | 0.001 | 0.202 | 0.000 | 0.001 | 0.007 | 0.004 | 0.000 | 0.000 | 0.000 | 0.001 | 0.013 | 0.000 | 48.6 | 1.67 |
| 0.8 | 0.001 | 0.534 | 0.000 | 0.003 | 0.020 | 0.012 | 0.000 | 0.001 | 0.000 | 0.002 | 0.005 | 0.001 | 61.8 | 1.29 |
| 1.0 | 0.002 | 0.716 | 0.001 | 0.005 | 0.030 | 0.014 | 0.000 | 0.002 | 0.000 | 0.003 | 0.007 | 0.002 | 76.2 | 1.34 |
| 1.2 | 0.002 | 0.704 | 0.001 | 0.006 | 0.034 | 0.013 | 0.000 | 0.001 | 0.000 | 0.003 | 0.008 | 0.002 | 79.2 | 1.44 |
| 1.4 | 0.002 | 0.559 | 0.001 | 0.006 | 0.030 | 0.010 | 0.000 | 0.001 | 0.000 | 0.002 | 0.010 | 0.001 | 71.7 | 1.46 |
| 1.6 | 0.002 | 0.395 | 0.000 | 0.006 | 0.026 | 0.006 | 0.000 | 0.001 | 0.000 | 0.002 | 0.013 | 0.001 | 62.1 | 1.43 |
| 1.8 | 0.002 | 0.335 | 0.001 | 0.007 | 0.029 | 0.004 | 0.000 | 0.001 | 0.000 | 0.002 | 0.013 | 0.001 | 57.6 | 1.42 |
| 2.0 | 0.003 | 0.364 | 0.001 | 0.009 | 0.036 | 0.003 | 0.000 | 0.001 | 0.000 | 0.002 | 0.013 | 0.001 | 59.4 | 1.42 |
| 2.2 | 0.004 | 0.429 | 0.001 | 0.013 | 0.043 | 0.004 | 0.000 | 0.001 | 0.000 | 0.003 | 0.009 | 0.001 | 62 | 1.39 |
| 2.4 | 0.004 | 0.397 | 0.001 | 0.015 | 0.039 | 0.004 | 0.000 | 0.001 | 0.000 | 0.003 | 0.006 | 0.001 | 60.3 | 1.36 |
| 2.6 | 0.005 | 0.289 | 0.001 | 0.013 | 0.028 | 0.003 | 0.000 | 0.001 | 0.000 | 0.003 | 0.013 | 0.001 | 56.7 | 1.39 |
| 2.8 | 0.006 | 0.261 | 0.001 | 0.014 | 0.025 | 0.002 | 0.000 | 0.001 | 0.000 | 0.003 | 0.014 | 0.001 | 56.7 | 1.43 |
| 3.0 | 0.008 | 0.335 | 0.001 | 0.023 | 0.030 | 0.003 | 0.000 | 0.001 | 0.000 | 0.003 | 0.009 | 0.001 | 60 | 1.46 |
| 3.2 | 0.009 | 0.323 | 0.001 | 0.025 | 0.028 | 0.003 | 0.000 | 0.001 | 0.000 | 0.002 | 0.012 | 0.001 | 62.2 | 1.58 |
| 3.4 | 0.009 | 0.213 | 0.001 | 0.024 | 0.017 | 0.002 | 0.000 | 0.001 | 0.000 | 0.002 | 0.018 | 0.001 | 64.5 | 1.77 |
| 3.6 | 0.014 | 0.220 | 0.002 | 0.039 | 0.014 | 0.001 | 0.000 | 0.001 | 0.000 | 0.002 | 0.019 | 0.001 | 70.3 | 1.93 |
| 3.8 | 0.016 | 0.249 | 0.002 | 0.047 | 0.014 | 0.002 | 0.000 | 0.001 | 0.000 | 0.003 | 0.014 | 0.001 | 76.4 | 1.96 |
| 4.0 | 0.016 | 0.285 | 0.004 | 0.047 | 0.018 | 0.002 | 0.000 | 0.001 | 0.000 | 0.004 | 0.012 | 0.001 | 77.4 | 1.92 |
| 4.2 | 0.014 | 0.269 | 0.005 | 0.039 | 0.019 | 0.002 | 0.000 | 0.001 | 0.000 | 0.004 | 0.015 | 0.001 | 68.4 | 1.74 |
| 4.4 | 0.008 | 0.135 | 0.003 | 0.020 | 0.009 | 0.001 | 0.000 | 0.001 | 0.000 | 0.002 | 0.012 | 0.001 | 53.4 | 1.39 |
| 4.6 | 0.007 | 0.078 | 0.002 | 0.016 | 0.003 | 0.000 | 0.000 | 0.000 | 0.000 | 0.001 | 0.004 | 0.000 | 52.4 | 1.22 |
| 4.8 | 0.022 | 0.172 | 0.010 | 0.042 | 0.005 | 0.000 | 0.000 | 0.001 | 0.000 | 0.003 | 0.002 | 0.001 | 76.3 | 1.61 |
| 5.0 | 0.037 | 0.264 | 0.020 | 0.065 | 0.007 | 0.001 | 0.000 | 0.001 | 0.000 | 0.004 | 0.004 | 0.002 | 107 | 2.24 |
| 5.2 | 0.040 | 0.260 | 0.024 | 0.063 | 0.007 | 0.001 | 0.000 | 0.001 | 0.000 | 0.005 | 0.005 | 0.002 | 123 | 2.63 |
| 5.4 | 0.037 | 0.236 | 0.022 | 0.053 | 0.007 | 0.000 | 0.000 | 0.001 | 0.000 | 0.004 | 0.005 | 0.002 | 129 | 2.79 |
| 5.6 | 0.045 | 0.283 | 0.023 | 0.058 | 0.009 | 0.000 | 0.000 | 0.001 | 0.000 | 0.006 | 0.004 | 0.002 | 137 | 2.97 |
| 5.8 | 0.054 | 0.324 | 0.030 | 0.064 | 0.011 | 0.001 | 0.000 | 0.002 | 0.000 | 0.008 | 0.005 | 0.003 | 135 | 2.97 |
| 6.0 | 0.035 | 0.186 | 0.025 | 0.033 | 0.006 | 0.000 | 0.000 | 0.001 | 0.000 | 0.004 | 0.005 | 0.002 | 103 | 2.38 |
| 6.2 | 0.014 | 0.057 | 0.014 | 0.007 | 0.002 | 0.000 | 0.000 | 0.000 | 0.000 | 0.002 | 0.003 | 0.000 | 57.7 | 1.42 |
| 6.4 | 0.004 | 0.014 | 0.005 | 0.001 | 0.000 | 0.000 | 0.000 | 0.000 | 0.000 | 0.000 | 0.001 | 0.000 | 23.6 | 0.624 |
| 6.6 | 0.001 | 0.002 | 0.001 | 0.000 | 0.000 | 0.000 | 0.000 | 0.000 | 0.000 | 0.000 | 0.000 | 0.000 | 7.08 | 0.197 |
| 7.8 | 0.000 | 0.000 | 0.000 | 0.000 | 0.000 | 0.000 | 0.000 | 0.000 | 0.000 | 0.002 | 0.000 | 0.000 | 56.5 | 1.66 |
| 8.0 | 0.000 | 0.006 | 0.000 | 0.003 | 0.000 | 0.000 | 0.000 | 0.000 | 0.000 | 0.047 | 0.000 | 0.000 | 236 | 6.99 |
| 8.2 | 0.001 | 0.039 | 0.001 | 0.017 | 0.003 | 0.000 | 0.000 | 0.000 | 0.000 | 0.342 | 0.000 | 0.005 | 621 | 19 |
| 8.4 | 0.003 | 0.082 | 0.003 | 0.035 | 0.005 | 0.000 | 0.000 | 0.000 | 0.000 | 0.739 | 0.000 | 0.025 | 1210 | 39.9 |
| 8.6 | 0.003 | 0.082 | 0.004 | 0.037 | 0.005 | 0.000 | 0.000 | 0.000 | 0.000 | 0.430 | 0.000 | 0.238 | 2140 | 76.9 |
| 8.8 | 0.004 | 0.069 | 0.006 | 0.030 | 0.004 | 0.000 | 0.000 | 0.000 | 0.000 | 0.078 | 0.000 | 1.109 | 3180 | 120 |
| 9.0 | 0.005 | 0.060 | 0.008 | 0.025 | 0.003 | 0.000 | 0.000 | 0.000 | 0.000 | 0.018 | 0.000 | 1.328 | 3210 | 123 |
| 9.2 | 0.006 | 0.053 | 0.009 | 0.021 | 0.003 | 0.000 | 0.000 | 0.001 | 0.000 | 0.008 | 0.000 | 0.404 | 1960 | 75.3 |
| 9.4 | 0.007 | 0.050 | 0.011 | 0.019 | 0.003 | 0.000 | 0.000 | 0.001 | 0.000 | 0.003 | 0.000 | 0.034 | 717 | 27.1 |
| 9.6 | 0.008 | 0.050 | 0.013 | 0.018 | 0.003 | 0.000 | 0.000 | 0.001 | 0.000 | 0.002 | 0.000 | 0.004 | 182 | 6.41 |
| 9.8 | 0.009 | 0.047 | 0.015 | 0.016 | 0.003 | 0.000 | 0.000 | 0.001 | 0.000 | 0.001 | 0.000 | 0.002 | 62.8 | 1.78 |
| 10.0 | 0.011 | 0.050 | 0.018 | 0.016 | 0.003 | 0.000 | 0.000 | 0.002 | 0.000 | 0.001 | 0.000 | 0.001 | 50.4 | 1.24 |
| 10.2 | 0.012 | 0.052 | 0.021 | 0.016 | 0.003 | 0.001 | 0.000 | 0.002 | 0.000 | 0.001 | 0.000 | 0.001 | 55 | 1.32 |
| 10.4 | 0.014 | 0.057 | 0.025 | 0.017 | 0.004 | 0.001 | 0.000 | 0.004 | 0.000 | 0.001 | 0.000 | 0.001 | 68.9 | 1.58 |
| 10.6 | 0.017 | 0.068 | 0.034 | 0.019 | 0.004 | 0.001 | 0.000 | 0.011 | 0.000 | 0.001 | 0.000 | 0.001 | 111 | 2.19 |
| 10.8 | 0.021 | 0.082 | 0.043 | 0.023 | 0.005 | 0.001 | 0.000 | 0.067 | 0.000 | 0.001 | 0.000 | 0.000 | 220 | 3.5 |
| 11.0 | 0.015 | 0.057 | 0.031 | 0.015 | 0.003 | 0.001 | 0.000 | 0.422 | 0.000 | 0.000 | 0.000 | 0.000 | 391 | 5.31 |
| 11.2 | 0.005 | 0.024 | 0.013 | 0.006 | 0.001 | 0.000 | 0.000 | 0.846 | 0.000 | 0.000 | 0.000 | 0.000 | 474 | 5.97 |
| 11.4 | 0.002 | 0.008 | 0.005 | 0.002 | 0.000 | 0.000 | 0.000 | 0.430 | 0.000 | 0.000 | 0.000 | 0.000 | 348 | 4.25 |
| 11.6 | 0.000 | 0.001 | 0.001 | 0.000 | 0.000 | 0.000 | 0.000 | 0.050 | 0.000 | 0.000 | 0.000 | 0.000 | 148 | 1.79 |
| 11.8 | 0.000 | 0.000 | 0.000 | 0.000 | 0.000 | 0.000 | 0.000 | 0.001 | 0.000 | 0.000 | 0.000 | 0.000 | 35.7 | 0.43 |
| 18.2 | 0.001 | 0.000 | 0.000 | 0.000 | 0.000 | 0.000 | 0.000 | 0.000 | 0.000 | 0.000 | 0.000 | 0.000 | 40.7 | 0.771 |
| 18.4 | 0.042 | 0.002 | 0.000 | 0.008 | 0.002 | 0.000 | 0.000 | 0.000 | 0.000 | 0.000 | 0.000 | 0.000 | 165 | 3.14 |
| 18.6 | 0.350 | 0.019 | 0.000 | 0.068 | 0.017 | 0.002 | 0.000 | 0.000 | 0.000 | 0.000 | 0.000 | 0.000 | 381 | 7.23 |
| 18.8 | 0.656 | 0.036 | 0.000 | 0.127 | 0.032 | 0.004 | 0.000 | 0.000 | 0.000 | 0.000 | 0.000 | 0.000 | 515 | 9.8 |
| 19.0 | 0.337 | 0.018 | 0.003 | 0.062 | 0.017 | 0.002 | 0.000 | 0.000 | 0.000 | 0.000 | 0.000 | 0.000 | 463 | 8.88 |
| 19.2 | 0.259 | 0.014 | 0.015 | 0.035 | 0.015 | 0.002 | 0.000 | 0.000 | 0.000 | 0.000 | 0.000 | 0.000 | 373 | 7.29 |
| 19.4 | 0.305 | 0.017 | 0.022 | 0.038 | 0.018 | 0.003 | 0.000 | 0.000 | 0.000 | 0.000 | 0.000 | 0.000 | 327 | 6.53 |
| 19.6 | 0.218 | 0.013 | 0.021 | 0.026 | 0.012 | 0.002 | 0.000 | 0.000 | 0.000 | 0.000 | 0.000 | 0.000 | 278 | 5.62 |
| 19.8 | 0.163 | 0.010 | 0.020 | 0.018 | 0.009 | 0.002 | 0.000 | 0.000 | 0.000 | 0.000 | 0.000 | 0.000 | 224 | 4.59 |
| 20.0 | 0.137 | 0.010 | 0.023 | 0.013 | 0.007 | 0.002 | 0.000 | 0.000 | 0.000 | 0.000 | 0.000 | 0.000 | 184 | 3.86 |
| 20.2 | 0.118 | 0.010 | 0.026 | 0.009 | 0.005 | 0.002 | 0.000 | 0.000 | 0.000 | 0.000 | 0.000 | 0.000 | 152 | 3.23 |
| 20.4 | 0.076 | 0.006 | 0.019 | 0.006 | 0.003 | 0.001 | 0.000 | 0.000 | 0.000 | 0.000 | 0.000 | 0.000 | 121 | 2.58 |
| 20.6 | 0.071 | 0.003 | 0.007 | 0.007 | 0.003 | 0.001 | 0.000 | 0.000 | 0.000 | 0.000 | 0.000 | 0.000 | 106 | 2.2 |
| 20.8 | 0.096 | 0.003 | 0.008 | 0.010 | 0.004 | 0.001 | 0.000 | 0.000 | 0.000 | 0.000 | 0.000 | 0.000 | 107 | 2.19 |
| 21.0 | 0.086 | 0.004 | 0.011 | 0.008 | 0.004 | 0.001 | 0.000 | 0.000 | 0.000 | 0.000 | 0.000 | 0.000 | 107 | 2.22 |
| 21.2 | 0.076 | 0.004 | 0.013 | 0.006 | 0.003 | 0.001 | 0.000 | 0.000 | 0.000 | 0.000 | 0.000 | 0.000 | 102 | 2.15 |
| 21.4 | 0.072 | 0.004 | 0.014 | 0.005 | 0.002 | 0.001 | 0.000 | 0.000 | 0.000 | 0.000 | 0.000 | 0.000 | 97.7 | 2.09 |
| 21.6 | 0.069 | 0.004 | 0.016 | 0.004 | 0.002 | 0.001 | 0.000 | 0.000 | 0.000 | 0.000 | 0.000 | 0.000 | 95.7 | 2.07 |
| 21.8 | 0.068 | 0.004 | 0.017 | 0.004 | 0.002 | 0.001 | 0.000 | 0.000 | 0.000 | 0.000 | 0.000 | 0.000 | 96.2 | 2.1 |
| 22.0 | 0.069 | 0.004 | 0.018 | 0.004 | 0.001 | 0.001 | 0.000 | 0.000 | 0.000 | 0.000 | 0.000 | 0.000 | 99 | 2.18 |
| 22.2 | 0.072 | 0.004 | 0.020 | 0.003 | 0.001 | 0.001 | 0.000 | 0.000 | 0.000 | 0.000 | 0.000 | 0.000 | 105 | 2.33 |
| 22.4 | 0.077 | 0.004 | 0.023 | 0.003 | 0.001 | 0.001 | 0.000 | 0.000 | 0.000 | 0.000 | 0.000 | 0.000 | 117 | 2.61 |
| 22.6 | 0.088 | 0.005 | 0.028 | 0.003 | 0.001 | 0.002 | 0.000 | 0.000 | 0.000 | 0.000 | 0.000 | 0.000 | 138 | 3.11 |
| 22.8 | 0.113 | 0.006 | 0.038 | 0.004 | 0.001 | 0.002 | 0.000 | 0.000 | 0.000 | 0.000 | 0.000 | 0.000 | 165 | 3.74 |
| 23.0 | 0.146 | 0.008 | 0.051 | 0.004 | 0.001 | 0.003 | 0.000 | 0.000 | 0.000 | 0.000 | 0.000 | 0.000 | 169 | 3.85 |
| 23.2 | 0.094 | 0.005 | 0.033 | 0.002 | 0.000 | 0.002 | 0.000 | 0.000 | 0.000 | 0.000 | 0.000 | 0.000 | 124 | 2.84 |
| 23.4 | 0.017 | 0.001 | 0.006 | 0.000 | 0.000 | 0.000 | 0.000 | 0.000 | 0.000 | 0.000 | 0.000 | 0.000 | 57.9 | 1.32 |
| 23.6 | 0.001 | 0.000 | 0.000 | 0.000 | 0.000 | 0.000 | 0.000 | 0.000 | 0.000 | 0.000 | 0.000 | 0.000 | 16.1 | 0.367 |
| 24.4 | 0.000 | 0.000 | 0.000 | 0.000 | 0.000 | 0.000 | 0.000 | 0.000 | 0.013 | 0.000 | 0.000 | 0.000 | 104 | 6.44 |
| 24.6 | 0.000 | 0.000 | 0.000 | 0.000 | 0.000 | 0.000 | 0.000 | 0.000 | 0.148 | 0.000 | 0.000 | 0.000 | 250 | 15.5 |
| 24.8 | 0.000 | 0.000 | 0.000 | 0.000 | 0.000 | 0.000 | 0.000 | 0.000 | 0.317 | 0.000 | 0.000 | 0.000 | 329 | 20.4 |
| 25.0 | 0.000 | 0.000 | 0.000 | 0.000 | 0.000 | 0.000 | 0.000 | 0.000 | 0.129 | 0.000 | 0.000 | 0.000 | 237 | 14.7 |
| 25.2 | 0.000 | 0.000 | 0.000 | 0.000 | 0.000 | 0.000 | 0.000 | 0.000 | 0.010 | 0.000 | 0.000 | 0.000 | 93.8 | 5.82 |
| 28.0 | 0.000 | 0.000 | 0.000 | 0.000 | 0.000 | 0.000 | 0.009 | 0.000 | 0.000 | 0.000 | 0.000 | 0.000 | 91.8 | 3.65 |
| 28.2 | 0.000 | 0.000 | 0.000 | 0.000 | 0.000 | 0.000 | 0.108 | 0.000 | 0.000 | 0.000 | 0.000 | 0.000 | 243 | 9.65 |
| 28.4 | 0.000 | 0.000 | 0.000 | 0.000 | 0.000 | 0.000 | 0.298 | 0.000 | 0.000 | 0.000 | 0.000 | 0.000 | 360 | 14.3 |
| 28.6 | 0.000 | 0.000 | 0.000 | 0.000 | 0.000 | 0.000 | 0.188 | 0.000 | 0.000 | 0.000 | 0.000 | 0.000 | 301 | 12 |
| 28.8 | 0.000 | 0.000 | 0.000 | 0.000 | 0.000 | 0.000 | 0.026 | 0.000 | 0.000 | 0.000 | 0.000 | 0.000 | 140 | 5.59 |
| 29.0 | 0.000 | 0.000 | 0.000 | 0.000 | 0.000 | 0.000 | 0.001 | 0.000 | 0.000 | 0.000 | 0.000 | 0.000 | 36.6 | 1.46 |

The peaks at 1.5 keV are below. A peak's place in LAK is the energy that has the same share of the electrons above it.

| Phase | Binding energy (eV) | In LAK (eV) | Height (b/eV per atom) | Made of |
| --- | --- | --- | --- | --- |
| F1-287 | 1.1 ± <0.1 | 1.1 | 79.4 | O p 67% |
| F1-287 | 3.9 ± 0.1 | 4.0 | 77.9 | O p 27%, O s 22%, P p 18%, Tl s 15% |
| F1-287 | 5.7 ± 0.1 | 5.8 | 139 | O s 36%, P s 20%, O p 16%, P p 13% |
| F1-287 | 8.9 ± <0.1 | 8.9 | 3390 | Tl d 95% |
| F1-287 | 11.2 ± 0.1 | 11.3 | 474 | K p 93% |
| F1-287 | 18.8 ± 0.5 | 19.3 | 515 | O s 94% |
| F1-287 | 22.9 ± 0.5 | 23.4 | 172 | O s 74%, P s 25% |
| F1-287 | 24.8 ± 0.1 | 24.9 | 329 | Rb s 100% |
| F1-287 | 28.4 ± 0.4 | 28.8 | 360 | K s 100% |

### RbPO3, a competing phase

In r²SCAN, on a 7×4×3 mesh, the highest filled level is at 0.6472 eV. The settings and the last cycles are below, and then, as a sample of VASP's projections, those of the highest filled band at the first k-point. The atoms are 12 O, 4 P, 4 Rb, in that order.

```
ENCUT = 500
ISMEAR = 0
SIGMA = 0.03
METAGGA = R2SCAN
LORBIT = 1
RWIGS = 0.85 1.1 1.45

       N       E                     dE             d eps       ncg     rms          rms(c)
DAV:   4    -0.221733549217E+03   -0.23763E-05   -0.10981E-05  3168   0.184E-02    0.892E-03
DAV:   5    -0.221733552324E+03   -0.31078E-05   -0.55351E-06  3136   0.282E-02
   1 F= -.22173355E+03 E0= -.22173355E+03  d E =-.289022E-15

band    64 # energy    0.64243440 # occ.  2.00000000
ion      s     py     pz     px    dxy    dyz    dz2    dxz  x2-y2  fy3x2   fxyz   fyz2    fz3   fxz2   fzx2    fx3    tot
    1  0.000  0.010  0.059  0.000  0.000  0.000  0.000  0.000  0.000  0.000  0.000  0.000  0.000  0.000  0.000  0.000  0.069
    2  0.000  0.010  0.059  0.000  0.000  0.000  0.000  0.000  0.000  0.000  0.000  0.000  0.000  0.000  0.000  0.000  0.069
    3  0.000  0.010  0.059  0.000  0.000  0.000  0.000  0.000  0.000  0.000  0.000  0.000  0.000  0.000  0.000  0.000  0.069
    4  0.000  0.010  0.059  0.000  0.000  0.000  0.000  0.000  0.000  0.000  0.000  0.000  0.000  0.000  0.000  0.000  0.069
    5  0.000  0.006  0.015  0.053  0.000  0.000  0.000  0.000  0.000  0.000  0.000  0.000  0.000  0.000  0.000  0.000  0.075
    6  0.000  0.006  0.015  0.053  0.000  0.000  0.000  0.000  0.000  0.000  0.000  0.000  0.000  0.000  0.000  0.000  0.075
    7  0.000  0.006  0.015  0.053  0.000  0.000  0.000  0.000  0.000  0.000  0.000  0.000  0.000  0.000  0.000  0.000  0.075
    8  0.000  0.006  0.015  0.053  0.000  0.000  0.000  0.000  0.000  0.000  0.000  0.000  0.000  0.000  0.000  0.000  0.075
    9  0.001  0.000  0.009  0.020  0.000  0.000  0.000  0.000  0.000  0.000  0.000  0.000  0.000  0.000  0.000  0.000  0.030
   10  0.001  0.000  0.009  0.020  0.000  0.000  0.000  0.000  0.000  0.000  0.000  0.000  0.000  0.000  0.000  0.000  0.030
   11  0.001  0.000  0.009  0.020  0.000  0.000  0.000  0.000  0.000  0.000  0.000  0.000  0.000  0.000  0.000  0.000  0.030
   12  0.001  0.000  0.009  0.020  0.000  0.000  0.000  0.000  0.000  0.000  0.000  0.000  0.000  0.000  0.000  0.000  0.030
   13  0.000  0.000  0.000  0.001  0.000  0.000  0.002  0.000  0.001  0.000  0.002  0.000  0.001  0.000  0.000  0.000  0.010
   14  0.000  0.000  0.000  0.001  0.000  0.000  0.002  0.000  0.001  0.000  0.002  0.000  0.001  0.000  0.000  0.000  0.010
   15  0.000  0.000  0.000  0.001  0.000  0.000  0.002  0.000  0.001  0.000  0.002  0.000  0.001  0.000  0.000  0.000  0.010
   16  0.000  0.000  0.000  0.001  0.000  0.000  0.002  0.000  0.001  0.000  0.002  0.000  0.001  0.000  0.000  0.000  0.010
   17  0.000  0.000  0.001  0.000  0.000  0.000  0.000  0.000  0.000  0.000  0.000  0.000  0.000  0.000  0.000  0.000  0.002
   18  0.000  0.000  0.001  0.000  0.000  0.000  0.000  0.000  0.000  0.000  0.000  0.000  0.000  0.000  0.000  0.000  0.002
   19  0.000  0.000  0.001  0.000  0.000  0.000  0.000  0.000  0.000  0.000  0.000  0.000  0.000  0.000  0.000  0.000  0.002
   20  0.000  0.000  0.001  0.000  0.000  0.000  0.000  0.000  0.000  0.000  0.000  0.000  0.000  0.000  0.000  0.000  0.002
tot    0.004  0.067  0.337  0.298  0.000  0.001  0.010  0.003  0.006  0.001  0.008  0.001  0.005  0.000  0.001  0.001  0.744
```

In LAK, on a 7×4×3 mesh, the highest filled level is at 0.6462 eV. The settings and the last cycles are below, and then, as a sample of VASP's projections, those of the highest filled band at the first k-point. The atoms are 12 O, 4 P, 4 Rb, in that order.

```
ENCUT = 500
ISMEAR = 0
SIGMA = 0.03
METAGGA = LAK
LORBIT = 1
RWIGS = 0.85 1.1 1.45

       N       E                     dE             d eps       ncg     rms          rms(c)
DAV:  23    -0.516493009053E+02   -0.57929E-04   -0.61009E-04  6560   0.124E-01    0.124E-01
DAV:  24    -0.516493164444E+02   -0.15539E-04   -0.59423E-05  4440   0.543E-02
   1 F= -.51649316E+02 E0= -.51649316E+02  d E =-.608594E-27

band    64 # energy    0.64127166 # occ.  2.00000000
ion      s     py     pz     px    dxy    dyz    dz2    dxz  x2-y2  fy3x2   fxyz   fyz2    fz3   fxz2   fzx2    fx3    tot
    1  0.000  0.010  0.059  0.000  0.000  0.000  0.000  0.000  0.000  0.000  0.000  0.000  0.000  0.000  0.000  0.000  0.069
    2  0.000  0.010  0.059  0.000  0.000  0.000  0.000  0.000  0.000  0.000  0.000  0.000  0.000  0.000  0.000  0.000  0.069
    3  0.000  0.010  0.059  0.000  0.000  0.000  0.000  0.000  0.000  0.000  0.000  0.000  0.000  0.000  0.000  0.000  0.069
    4  0.000  0.010  0.059  0.000  0.000  0.000  0.000  0.000  0.000  0.000  0.000  0.000  0.000  0.000  0.000  0.000  0.069
    5  0.000  0.006  0.016  0.054  0.000  0.000  0.000  0.000  0.000  0.000  0.000  0.000  0.000  0.000  0.000  0.000  0.076
    6  0.000  0.006  0.016  0.054  0.000  0.000  0.000  0.000  0.000  0.000  0.000  0.000  0.000  0.000  0.000  0.000  0.076
    7  0.000  0.006  0.016  0.054  0.000  0.000  0.000  0.000  0.000  0.000  0.000  0.000  0.000  0.000  0.000  0.000  0.076
    8  0.000  0.006  0.016  0.054  0.000  0.000  0.000  0.000  0.000  0.000  0.000  0.000  0.000  0.000  0.000  0.000  0.076
    9  0.001  0.000  0.009  0.019  0.000  0.000  0.000  0.000  0.000  0.000  0.000  0.000  0.000  0.000  0.000  0.000  0.029
   10  0.001  0.000  0.009  0.019  0.000  0.000  0.000  0.000  0.000  0.000  0.000  0.000  0.000  0.000  0.000  0.000  0.029
   11  0.001  0.000  0.009  0.019  0.000  0.000  0.000  0.000  0.000  0.000  0.000  0.000  0.000  0.000  0.000  0.000  0.029
   12  0.001  0.000  0.009  0.019  0.000  0.000  0.000  0.000  0.000  0.000  0.000  0.000  0.000  0.000  0.000  0.000  0.029
   13  0.000  0.000  0.000  0.001  0.000  0.000  0.002  0.000  0.001  0.000  0.002  0.000  0.001  0.000  0.000  0.000  0.010
   14  0.000  0.000  0.000  0.001  0.000  0.000  0.002  0.000  0.001  0.000  0.002  0.000  0.001  0.000  0.000  0.000  0.010
   15  0.000  0.000  0.000  0.001  0.000  0.000  0.002  0.000  0.001  0.000  0.002  0.000  0.001  0.000  0.000  0.000  0.010
   16  0.000  0.000  0.000  0.001  0.000  0.000  0.002  0.000  0.001  0.000  0.002  0.000  0.001  0.000  0.000  0.000  0.010
   17  0.000  0.000  0.001  0.000  0.000  0.000  0.000  0.000  0.000  0.000  0.000  0.000  0.000  0.000  0.000  0.000  0.002
   18  0.000  0.000  0.001  0.000  0.000  0.000  0.000  0.000  0.000  0.000  0.000  0.000  0.000  0.000  0.000  0.000  0.002
   19  0.000  0.000  0.001  0.000  0.000  0.000  0.000  0.000  0.000  0.000  0.000  0.000  0.000  0.000  0.000  0.000  0.002
   20  0.000  0.000  0.001  0.000  0.000  0.000  0.000  0.000  0.000  0.000  0.000  0.000  0.000  0.000  0.000  0.000  0.002
tot    0.004  0.068  0.335  0.297  0.000  0.001  0.010  0.003  0.006  0.001  0.008  0.001  0.005  0.000  0.001  0.001  0.743
```

The filled states of r²SCAN, per eV and atom, summed from VASP's projections with a Gaussian of standard deviation 0.15 eV, and the two spectra in barns per eV and atom, are below. Rows with next to no filled states are left out.

| Binding energy (eV) | O s | O p | P s | P p | P d | P f | Rb s | Rb p | At 1.5 keV | At 6 keV |
| --- | --- | --- | --- | --- | --- | --- | --- | --- | --- | --- |
| -0.4 | 0.000 | 0.003 | 0.000 | 0.000 | 0.000 | 0.000 | 0.000 | 0.000 | 5.78 | 0.0679 |
| -0.2 | 0.000 | 0.072 | 0.000 | 0.000 | 0.002 | 0.002 | 0.000 | 0.001 | 22 | 0.259 |
| 0.0 | 0.001 | 0.456 | 0.000 | 0.002 | 0.015 | 0.011 | 0.000 | 0.005 | 50.3 | 0.594 |
| 0.2 | 0.002 | 0.788 | 0.001 | 0.004 | 0.030 | 0.018 | 0.001 | 0.009 | 74.7 | 0.878 |
| 0.4 | 0.002 | 0.744 | 0.001 | 0.005 | 0.034 | 0.014 | 0.001 | 0.008 | 81.7 | 0.954 |
| 0.6 | 0.002 | 0.704 | 0.001 | 0.005 | 0.036 | 0.012 | 0.001 | 0.007 | 73.9 | 0.867 |
| 0.8 | 0.001 | 0.466 | 0.000 | 0.005 | 0.027 | 0.008 | 0.001 | 0.006 | 59.5 | 0.723 |
| 1.0 | 0.002 | 0.313 | 0.000 | 0.006 | 0.025 | 0.005 | 0.000 | 0.005 | 48.7 | 0.63 |
| 1.2 | 0.001 | 0.303 | 0.000 | 0.006 | 0.032 | 0.003 | 0.000 | 0.005 | 49.2 | 0.681 |
| 1.4 | 0.002 | 0.390 | 0.001 | 0.009 | 0.043 | 0.003 | 0.000 | 0.008 | 59.8 | 0.869 |
| 1.6 | 0.004 | 0.554 | 0.001 | 0.019 | 0.058 | 0.005 | 0.001 | 0.012 | 66.4 | 0.989 |
| 1.8 | 0.003 | 0.363 | 0.001 | 0.014 | 0.037 | 0.003 | 0.001 | 0.008 | 57.6 | 0.859 |
| 2.0 | 0.003 | 0.190 | 0.001 | 0.007 | 0.020 | 0.002 | 0.001 | 0.005 | 48.3 | 0.702 |
| 2.2 | 0.007 | 0.313 | 0.001 | 0.021 | 0.029 | 0.003 | 0.001 | 0.007 | 53.6 | 0.755 |
| 2.4 | 0.012 | 0.452 | 0.001 | 0.037 | 0.039 | 0.005 | 0.001 | 0.010 | 59.3 | 0.827 |
| 2.6 | 0.007 | 0.246 | 0.000 | 0.021 | 0.021 | 0.003 | 0.001 | 0.006 | 54.3 | 0.769 |
| 2.8 | 0.010 | 0.149 | 0.001 | 0.031 | 0.008 | 0.001 | 0.000 | 0.005 | 53.4 | 0.789 |
| 3.0 | 0.017 | 0.223 | 0.001 | 0.051 | 0.010 | 0.002 | 0.000 | 0.008 | 63.8 | 0.969 |
| 3.2 | 0.019 | 0.298 | 0.003 | 0.055 | 0.016 | 0.002 | 0.000 | 0.010 | 71.9 | 1.11 |
| 3.4 | 0.016 | 0.319 | 0.006 | 0.047 | 0.021 | 0.002 | 0.000 | 0.009 | 63.8 | 0.998 |
| 3.6 | 0.006 | 0.130 | 0.003 | 0.018 | 0.009 | 0.001 | 0.000 | 0.003 | 43.7 | 0.699 |
| 3.8 | 0.003 | 0.035 | 0.001 | 0.007 | 0.002 | 0.000 | 0.000 | 0.001 | 39.3 | 0.682 |
| 4.0 | 0.017 | 0.130 | 0.008 | 0.031 | 0.004 | 0.000 | 0.000 | 0.005 | 68.3 | 1.27 |
| 4.2 | 0.040 | 0.285 | 0.022 | 0.070 | 0.008 | 0.001 | 0.000 | 0.013 | 110 | 2.11 |
| 4.4 | 0.045 | 0.291 | 0.028 | 0.070 | 0.007 | 0.001 | 0.000 | 0.015 | 129 | 2.54 |
| 4.6 | 0.035 | 0.218 | 0.022 | 0.051 | 0.005 | 0.001 | 0.000 | 0.011 | 129 | 2.55 |
| 4.8 | 0.039 | 0.245 | 0.019 | 0.050 | 0.008 | 0.001 | 0.000 | 0.012 | 137 | 2.73 |
| 5.0 | 0.063 | 0.366 | 0.033 | 0.069 | 0.013 | 0.001 | 0.000 | 0.021 | 148 | 3 |
| 5.2 | 0.050 | 0.253 | 0.034 | 0.043 | 0.008 | 0.001 | 0.000 | 0.016 | 121 | 2.54 |
| 5.4 | 0.014 | 0.056 | 0.012 | 0.007 | 0.002 | 0.000 | 0.000 | 0.004 | 64.7 | 1.4 |
| 5.6 | 0.001 | 0.004 | 0.002 | 0.000 | 0.000 | 0.000 | 0.000 | 0.000 | 21.3 | 0.474 |
| 7.2 | 0.000 | 0.002 | 0.000 | 0.001 | 0.000 | 0.000 | 0.000 | 0.007 | 167 | 4.86 |
| 7.4 | 0.001 | 0.021 | 0.000 | 0.010 | 0.002 | 0.000 | 0.000 | 0.160 | 640 | 18.7 |
| 7.6 | 0.003 | 0.076 | 0.003 | 0.032 | 0.005 | 0.000 | 0.000 | 1.012 | 1460 | 42.8 |
| 7.8 | 0.005 | 0.105 | 0.005 | 0.042 | 0.007 | 0.000 | 0.000 | 1.939 | 2040 | 59.6 |
| 8.0 | 0.005 | 0.090 | 0.005 | 0.036 | 0.006 | 0.000 | 0.000 | 1.427 | 1760 | 51.4 |
| 8.2 | 0.003 | 0.056 | 0.005 | 0.024 | 0.003 | 0.000 | 0.000 | 0.405 | 957 | 27.8 |
| 8.4 | 0.005 | 0.056 | 0.009 | 0.023 | 0.003 | 0.000 | 0.000 | 0.055 | 347 | 9.93 |
| 8.6 | 0.006 | 0.050 | 0.009 | 0.020 | 0.003 | 0.000 | 0.000 | 0.019 | 109 | 2.94 |
| 8.8 | 0.007 | 0.043 | 0.011 | 0.016 | 0.002 | 0.000 | 0.000 | 0.008 | 54.2 | 1.33 |
| 9.0 | 0.011 | 0.061 | 0.017 | 0.022 | 0.004 | 0.001 | 0.000 | 0.008 | 46.2 | 1.09 |
| 9.2 | 0.007 | 0.037 | 0.012 | 0.012 | 0.002 | 0.000 | 0.000 | 0.004 | 45.6 | 1.08 |
| 9.4 | 0.014 | 0.060 | 0.023 | 0.019 | 0.004 | 0.001 | 0.000 | 0.004 | 48.9 | 1.17 |
| 9.6 | 0.011 | 0.048 | 0.020 | 0.015 | 0.003 | 0.000 | 0.000 | 0.003 | 54.5 | 1.31 |
| 9.8 | 0.016 | 0.062 | 0.030 | 0.018 | 0.004 | 0.001 | 0.000 | 0.002 | 64 | 1.57 |
| 10.0 | 0.019 | 0.076 | 0.039 | 0.021 | 0.004 | 0.001 | 0.000 | 0.002 | 74.3 | 1.84 |
| 10.2 | 0.023 | 0.088 | 0.048 | 0.023 | 0.005 | 0.001 | 0.000 | 0.002 | 70.3 | 1.75 |
| 10.4 | 0.010 | 0.040 | 0.022 | 0.011 | 0.002 | 0.000 | 0.000 | 0.001 | 45.8 | 1.14 |
| 10.6 | 0.001 | 0.004 | 0.002 | 0.001 | 0.000 | 0.000 | 0.000 | 0.000 | 18.3 | 0.458 |
| 17.6 | 0.005 | 0.000 | 0.000 | 0.001 | 0.000 | 0.000 | 0.000 | 0.000 | 82.7 | 1.57 |
| 17.8 | 0.124 | 0.007 | 0.000 | 0.024 | 0.006 | 0.001 | 0.000 | 0.000 | 269 | 5.1 |
| 18.0 | 0.609 | 0.033 | 0.000 | 0.118 | 0.030 | 0.004 | 0.001 | 0.001 | 484 | 9.2 |
| 18.2 | 0.549 | 0.030 | 0.001 | 0.106 | 0.027 | 0.004 | 0.001 | 0.001 | 513 | 9.81 |
| 18.4 | 0.202 | 0.011 | 0.007 | 0.032 | 0.011 | 0.002 | 0.000 | 0.000 | 404 | 7.83 |
| 18.6 | 0.307 | 0.017 | 0.021 | 0.039 | 0.019 | 0.003 | 0.000 | 0.000 | 341 | 6.76 |
| 18.8 | 0.268 | 0.016 | 0.022 | 0.033 | 0.016 | 0.003 | 0.000 | 0.000 | 306 | 6.16 |
| 19.0 | 0.186 | 0.012 | 0.020 | 0.021 | 0.010 | 0.002 | 0.000 | 0.000 | 252 | 5.15 |
| 19.2 | 0.149 | 0.010 | 0.021 | 0.015 | 0.008 | 0.002 | 0.000 | 0.000 | 204 | 4.25 |
| 19.4 | 0.131 | 0.010 | 0.025 | 0.012 | 0.006 | 0.002 | 0.000 | 0.000 | 170 | 3.61 |
| 19.6 | 0.098 | 0.009 | 0.025 | 0.007 | 0.004 | 0.002 | 0.000 | 0.000 | 137 | 2.93 |
| 19.8 | 0.066 | 0.004 | 0.012 | 0.005 | 0.003 | 0.001 | 0.000 | 0.000 | 110 | 2.32 |
| 20.0 | 0.077 | 0.002 | 0.004 | 0.008 | 0.004 | 0.001 | 0.000 | 0.000 | 104 | 2.15 |
| 20.2 | 0.105 | 0.004 | 0.012 | 0.010 | 0.005 | 0.001 | 0.000 | 0.000 | 109 | 2.24 |
| 20.4 | 0.076 | 0.003 | 0.011 | 0.006 | 0.003 | 0.001 | 0.000 | 0.000 | 105 | 2.19 |
| 20.6 | 0.068 | 0.003 | 0.013 | 0.005 | 0.002 | 0.001 | 0.000 | 0.000 | 101 | 2.14 |
| 20.8 | 0.090 | 0.005 | 0.019 | 0.006 | 0.003 | 0.001 | 0.000 | 0.000 | 98.2 | 2.11 |
| 21.0 | 0.045 | 0.002 | 0.010 | 0.003 | 0.001 | 0.001 | 0.000 | 0.000 | 94.7 | 2.06 |
| 21.2 | 0.087 | 0.005 | 0.023 | 0.005 | 0.002 | 0.002 | 0.000 | 0.000 | 98.9 | 2.17 |
| 21.4 | 0.066 | 0.004 | 0.018 | 0.003 | 0.001 | 0.001 | 0.000 | 0.000 | 103 | 2.27 |
| 21.6 | 0.070 | 0.004 | 0.021 | 0.003 | 0.001 | 0.001 | 0.000 | 0.000 | 110 | 2.46 |
| 21.8 | 0.091 | 0.005 | 0.028 | 0.004 | 0.001 | 0.002 | 0.000 | 0.000 | 128 | 2.88 |
| 22.0 | 0.094 | 0.005 | 0.031 | 0.003 | 0.001 | 0.002 | 0.000 | 0.000 | 154 | 3.5 |
| 22.2 | 0.140 | 0.007 | 0.048 | 0.004 | 0.001 | 0.003 | 0.001 | 0.000 | 175 | 4 |
| 22.4 | 0.134 | 0.007 | 0.047 | 0.004 | 0.000 | 0.003 | 0.001 | 0.000 | 153 | 3.5 |
| 22.6 | 0.041 | 0.002 | 0.015 | 0.001 | 0.000 | 0.001 | 0.000 | 0.000 | 87 | 1.99 |
| 22.8 | 0.003 | 0.000 | 0.001 | 0.000 | 0.000 | 0.000 | 0.000 | 0.000 | 29.7 | 0.682 |
| 23.8 | 0.000 | 0.000 | 0.000 | 0.000 | 0.000 | 0.000 | 0.019 | 0.000 | 252 | 15.6 |
| 24.0 | 0.000 | 0.000 | 0.000 | 0.000 | 0.000 | 0.000 | 0.327 | 0.000 | 680 | 42.2 |
| 24.2 | 0.001 | 0.000 | 0.000 | 0.000 | 0.000 | 0.000 | 0.969 | 0.000 | 993 | 61.7 |
| 24.4 | 0.001 | 0.000 | 0.000 | 0.000 | 0.000 | 0.000 | 0.493 | 0.000 | 785 | 48.7 |
| 24.6 | 0.000 | 0.000 | 0.000 | 0.000 | 0.000 | 0.000 | 0.043 | 0.000 | 336 | 20.8 |
| 24.8 | 0.000 | 0.000 | 0.000 | 0.000 | 0.000 | 0.000 | 0.001 | 0.000 | 77.7 | 4.82 |

The peaks at 1.5 keV are below. A peak's place in LAK is the energy that has the same share of the electrons above it.

| Phase | Binding energy (eV) | In LAK (eV) | Height (b/eV per atom) | Made of |
| --- | --- | --- | --- | --- |
| RbPO3 | 0.4 ± <0.1 | 0.4 | 81.7 | O p 70%, Rb p 22% |
| RbPO3 | 1.6 ± <0.1 | 1.6 | 66.4 | O p 53%, Rb p 31% |
| RbPO3 | 3.2 ± 0.1 | 3.3 | 71.9 | O p 30%, O s 25%, P p 22%, Rb p 18% |
| RbPO3 | 5.0 ± <0.1 | 5.0 | 148 | O s 37%, P s 20%, Rb p 16%, O p 15%, P p 12% |
| RbPO3 | 7.8 ± <0.1 | 7.8 | 2040 | Rb p 99% |
| RbPO3 | 10.1 ± 0.1 | 10.2 | 75 | P s 54%, O s 27% |
| RbPO3 | 18.1 ± 0.5 | 18.6 | 528 | O s 94% |
| RbPO3 | 22.2 ± 0.5 | 22.7 | 175 | O s 74%, P s 25% |
| RbPO3 | 24.2 ± 0.1 | 24.3 | 993 | Rb s 100% |

### TlPO3, a competing phase

In r²SCAN, on a 4×4×3 mesh, the highest filled level is at 1.7494 eV. The settings and the last cycles are below, and then, as a sample of VASP's projections, those of the highest filled band at the first k-point. The atoms are 24 O, 8 P, 8 Tl, in that order.

```
ENCUT = 500
ISMEAR = 0
SIGMA = 0.03
METAGGA = R2SCAN
LORBIT = 1
RWIGS = 0.85 1.1 1.45

       N       E                     dE             d eps       ncg     rms          rms(c)
DAV:   6    -0.720457987896E+03    0.99171E-05   -0.66036E-04  6984   0.123E-01    0.352E-02
DAV:   7    -0.720457975072E+03    0.12824E-04   -0.81204E-05  3480   0.838E-02
   1 F= -.72045798E+03 E0= -.72045798E+03  d E =-.699973E-58

band   152 # energy    1.74942324 # occ.  2.00000000
ion      s     py     pz     px    dxy    dyz    dz2    dxz  x2-y2  fy3x2   fxyz   fyz2    fz3   fxz2   fzx2    fx3    tot
    1  0.000  0.000  0.009  0.005  0.000  0.000  0.000  0.000  0.000  0.000  0.000  0.000  0.000  0.000  0.000  0.000  0.014
    2  0.000  0.000  0.009  0.005  0.000  0.000  0.000  0.000  0.000  0.000  0.000  0.000  0.000  0.000  0.000  0.000  0.014
    3  0.000  0.005  0.009  0.000  0.000  0.000  0.000  0.000  0.000  0.000  0.000  0.000  0.000  0.000  0.000  0.000  0.014
    4  0.000  0.005  0.009  0.000  0.000  0.000  0.000  0.000  0.000  0.000  0.000  0.000  0.000  0.000  0.000  0.000  0.014
    5  0.000  0.005  0.009  0.000  0.000  0.000  0.000  0.000  0.000  0.000  0.000  0.000  0.000  0.000  0.000  0.000  0.014
    6  0.000  0.000  0.009  0.005  0.000  0.000  0.000  0.000  0.000  0.000  0.000  0.000  0.000  0.000  0.000  0.000  0.014
    7  0.000  0.000  0.009  0.005  0.000  0.000  0.000  0.000  0.000  0.000  0.000  0.000  0.000  0.000  0.000  0.000  0.014
    8  0.000  0.005  0.009  0.000  0.000  0.000  0.000  0.000  0.000  0.000  0.000  0.000  0.000  0.000  0.000  0.000  0.014
    9  0.000  0.029  0.000  0.004  0.000  0.000  0.000  0.000  0.000  0.000  0.000  0.000  0.000  0.000  0.000  0.000  0.034
   10  0.000  0.029  0.000  0.004  0.000  0.000  0.000  0.000  0.000  0.000  0.000  0.000  0.000  0.000  0.000  0.000  0.034
   11  0.000  0.004  0.000  0.029  0.000  0.000  0.000  0.000  0.000  0.000  0.000  0.000  0.000  0.000  0.000  0.000  0.034
   12  0.000  0.004  0.000  0.029  0.000  0.000  0.000  0.000  0.000  0.000  0.000  0.000  0.000  0.000  0.000  0.000  0.034
   13  0.000  0.004  0.000  0.029  0.000  0.000  0.000  0.000  0.000  0.000  0.000  0.000  0.000  0.000  0.000  0.000  0.034
   14  0.000  0.029  0.000  0.004  0.000  0.000  0.000  0.000  0.000  0.000  0.000  0.000  0.000  0.000  0.000  0.000  0.034
   15  0.000  0.029  0.000  0.004  0.000  0.000  0.000  0.000  0.000  0.000  0.000  0.000  0.000  0.000  0.000  0.000  0.034
   16  0.000  0.004  0.000  0.029  0.000  0.000  0.000  0.000  0.000  0.000  0.000  0.000  0.000  0.000  0.000  0.000  0.034
   17  0.000  0.000  0.004  0.000  0.000  0.000  0.000  0.000  0.000  0.000  0.000  0.000  0.000  0.000  0.000  0.000  0.004
   18  0.000  0.000  0.004  0.000  0.000  0.000  0.000  0.000  0.000  0.000  0.000  0.000  0.000  0.000  0.000  0.000  0.004
   19  0.000  0.000  0.004  0.000  0.000  0.000  0.000  0.000  0.000  0.000  0.000  0.000  0.000  0.000  0.000  0.000  0.004
   20  0.000  0.000  0.004  0.000  0.000  0.000  0.000  0.000  0.000  0.000  0.000  0.000  0.000  0.000  0.000  0.000  0.004
   21  0.000  0.000  0.004  0.000  0.000  0.000  0.000  0.000  0.000  0.000  0.000  0.000  0.000  0.000  0.000  0.000  0.004
   22  0.000  0.000  0.004  0.000  0.000  0.000  0.000  0.000  0.000  0.000  0.000  0.000  0.000  0.000  0.000  0.000  0.004
   23  0.000  0.000  0.004  0.000  0.000  0.000  0.000  0.000  0.000  0.000  0.000  0.000  0.000  0.000  0.000  0.000  0.004
   24  0.000  0.000  0.004  0.000  0.000  0.000  0.000  0.000  0.000  0.000  0.000  0.000  0.000  0.000  0.000  0.000  0.004
   25  0.000  0.000  0.001  0.000  0.000  0.000  0.002  0.000  0.000  0.000  0.000  0.000  0.000  0.000  0.000  0.000  0.004
   26  0.000  0.000  0.001  0.000  0.000  0.000  0.002  0.000  0.000  0.000  0.000  0.000  0.000  0.000  0.000  0.000  0.004
   27  0.000  0.000  0.001  0.000  0.000  0.000  0.002  0.000  0.000  0.000  0.000  0.000  0.000  0.000  0.000  0.000  0.004
   28  0.000  0.000  0.001  0.000  0.000  0.000  0.002  0.000  0.000  0.000  0.000  0.000  0.000  0.000  0.000  0.000  0.004
   29  0.000  0.000  0.001  0.000  0.000  0.000  0.002  0.000  0.000  0.000  0.000  0.000  0.000  0.000  0.000  0.000  0.004
   30  0.000  0.000  0.001  0.000  0.000  0.000  0.002  0.000  0.000  0.000  0.000  0.000  0.000  0.000  0.000  0.000  0.004
   31  0.000  0.000  0.001  0.000  0.000  0.000  0.002  0.000  0.000  0.000  0.000  0.000  0.000  0.000  0.000  0.000  0.004
   32  0.000  0.000  0.001  0.000  0.000  0.000  0.002  0.000  0.000  0.000  0.000  0.000  0.000  0.000  0.000  0.000  0.004
   33  0.000  0.000  0.000  0.000  0.000  0.000  0.000  0.000  0.000  0.000  0.000  0.000  0.000  0.000  0.000  0.000  0.001
   34  0.000  0.000  0.000  0.000  0.000  0.000  0.000  0.000  0.000  0.000  0.000  0.000  0.000  0.000  0.000  0.000  0.001
   35  0.000  0.000  0.000  0.000  0.000  0.000  0.000  0.000  0.000  0.000  0.000  0.000  0.000  0.000  0.000  0.000  0.001
   36  0.000  0.000  0.000  0.000  0.000  0.000  0.000  0.000  0.000  0.000  0.000  0.000  0.000  0.000  0.000  0.000  0.001
   37  0.075  0.000  0.003  0.000  0.000  0.000  0.000  0.000  0.000  0.000  0.000  0.000  0.000  0.000  0.000  0.000  0.078
   38  0.075  0.000  0.003  0.000  0.000  0.000  0.000  0.000  0.000  0.000  0.000  0.000  0.000  0.000  0.000  0.000  0.078
   39  0.075  0.000  0.003  0.000  0.000  0.000  0.000  0.000  0.000  0.000  0.000  0.000  0.000  0.000  0.000  0.000  0.078
   40  0.075  0.000  0.003  0.000  0.000  0.000  0.000  0.000  0.000  0.000  0.000  0.000  0.000  0.000  0.000  0.000  0.078
tot    0.304  0.156  0.123  0.156  0.001  0.003  0.013  0.003  0.001  0.001  0.003  0.002  0.001  0.002  0.001  0.001  0.770
```

In LAK, on a 4×4×3 mesh, the highest filled level is at 1.8313 eV. The settings and the last cycles are below, and then, as a sample of VASP's projections, those of the highest filled band at the first k-point. The atoms are 24 O, 8 P, 8 Tl, in that order.

```
ENCUT = 500
ISMEAR = 0
SIGMA = 0.03
METAGGA = LAK
LORBIT = 1
RWIGS = 0.85 1.1 1.45

       N       E                     dE             d eps       ncg     rms          rms(c)
DAV:   8     0.219423857138E+03   -0.69599E-04   -0.22077E-04  4832   0.684E-02    0.224E-02
DAV:   9     0.219423834464E+03   -0.22674E-04   -0.42212E-05  3272   0.512E-02
   1 F= 0.21942383E+03 E0= 0.21942383E+03  d E =-.303227E-14

band   152 # energy    1.83132712 # occ.  2.00000000
ion      s     py     pz     px    dxy    dyz    dz2    dxz  x2-y2  fy3x2   fxyz   fyz2    fz3   fxz2   fzx2    fx3    tot
    1  0.000  0.000  0.009  0.005  0.000  0.000  0.000  0.000  0.000  0.000  0.000  0.000  0.000  0.000  0.000  0.000  0.014
    2  0.000  0.000  0.009  0.005  0.000  0.000  0.000  0.000  0.000  0.000  0.000  0.000  0.000  0.000  0.000  0.000  0.014
    3  0.000  0.005  0.009  0.000  0.000  0.000  0.000  0.000  0.000  0.000  0.000  0.000  0.000  0.000  0.000  0.000  0.014
    4  0.000  0.005  0.009  0.000  0.000  0.000  0.000  0.000  0.000  0.000  0.000  0.000  0.000  0.000  0.000  0.000  0.014
    5  0.000  0.005  0.009  0.000  0.000  0.000  0.000  0.000  0.000  0.000  0.000  0.000  0.000  0.000  0.000  0.000  0.014
    6  0.000  0.000  0.009  0.005  0.000  0.000  0.000  0.000  0.000  0.000  0.000  0.000  0.000  0.000  0.000  0.000  0.014
    7  0.000  0.000  0.009  0.005  0.000  0.000  0.000  0.000  0.000  0.000  0.000  0.000  0.000  0.000  0.000  0.000  0.014
    8  0.000  0.005  0.009  0.000  0.000  0.000  0.000  0.000  0.000  0.000  0.000  0.000  0.000  0.000  0.000  0.000  0.014
    9  0.000  0.029  0.000  0.004  0.000  0.000  0.000  0.000  0.000  0.000  0.000  0.000  0.000  0.000  0.000  0.000  0.034
   10  0.000  0.029  0.000  0.004  0.000  0.000  0.000  0.000  0.000  0.000  0.000  0.000  0.000  0.000  0.000  0.000  0.034
   11  0.000  0.004  0.000  0.029  0.000  0.000  0.000  0.000  0.000  0.000  0.000  0.000  0.000  0.000  0.000  0.000  0.034
   12  0.000  0.004  0.000  0.029  0.000  0.000  0.000  0.000  0.000  0.000  0.000  0.000  0.000  0.000  0.000  0.000  0.034
   13  0.000  0.004  0.000  0.029  0.000  0.000  0.000  0.000  0.000  0.000  0.000  0.000  0.000  0.000  0.000  0.000  0.034
   14  0.000  0.029  0.000  0.004  0.000  0.000  0.000  0.000  0.000  0.000  0.000  0.000  0.000  0.000  0.000  0.000  0.034
   15  0.000  0.029  0.000  0.004  0.000  0.000  0.000  0.000  0.000  0.000  0.000  0.000  0.000  0.000  0.000  0.000  0.034
   16  0.000  0.004  0.000  0.029  0.000  0.000  0.000  0.000  0.000  0.000  0.000  0.000  0.000  0.000  0.000  0.000  0.034
   17  0.000  0.000  0.004  0.000  0.000  0.000  0.000  0.000  0.000  0.000  0.000  0.000  0.000  0.000  0.000  0.000  0.004
   18  0.000  0.000  0.004  0.000  0.000  0.000  0.000  0.000  0.000  0.000  0.000  0.000  0.000  0.000  0.000  0.000  0.004
   19  0.000  0.000  0.004  0.000  0.000  0.000  0.000  0.000  0.000  0.000  0.000  0.000  0.000  0.000  0.000  0.000  0.004
   20  0.000  0.000  0.004  0.000  0.000  0.000  0.000  0.000  0.000  0.000  0.000  0.000  0.000  0.000  0.000  0.000  0.004
   21  0.000  0.000  0.004  0.000  0.000  0.000  0.000  0.000  0.000  0.000  0.000  0.000  0.000  0.000  0.000  0.000  0.004
   22  0.000  0.000  0.004  0.000  0.000  0.000  0.000  0.000  0.000  0.000  0.000  0.000  0.000  0.000  0.000  0.000  0.004
   23  0.000  0.000  0.004  0.000  0.000  0.000  0.000  0.000  0.000  0.000  0.000  0.000  0.000  0.000  0.000  0.000  0.004
   24  0.000  0.000  0.004  0.000  0.000  0.000  0.000  0.000  0.000  0.000  0.000  0.000  0.000  0.000  0.000  0.000  0.004
   25  0.000  0.000  0.001  0.000  0.000  0.000  0.002  0.000  0.000  0.000  0.000  0.001  0.000  0.000  0.000  0.000  0.004
   26  0.000  0.000  0.001  0.000  0.000  0.000  0.002  0.000  0.000  0.000  0.000  0.001  0.000  0.000  0.000  0.000  0.004
   27  0.000  0.000  0.001  0.000  0.000  0.000  0.002  0.000  0.000  0.000  0.000  0.000  0.000  0.001  0.000  0.000  0.004
   28  0.000  0.000  0.001  0.000  0.000  0.000  0.002  0.000  0.000  0.000  0.000  0.000  0.000  0.001  0.000  0.000  0.004
   29  0.000  0.000  0.001  0.000  0.000  0.000  0.002  0.000  0.000  0.000  0.000  0.000  0.000  0.001  0.000  0.000  0.004
   30  0.000  0.000  0.001  0.000  0.000  0.000  0.002  0.000  0.000  0.000  0.000  0.001  0.000  0.000  0.000  0.000  0.004
   31  0.000  0.000  0.001  0.000  0.000  0.000  0.002  0.000  0.000  0.000  0.000  0.001  0.000  0.000  0.000  0.000  0.004
   32  0.000  0.000  0.001  0.000  0.000  0.000  0.002  0.000  0.000  0.000  0.000  0.000  0.000  0.001  0.000  0.000  0.004
   33  0.000  0.000  0.000  0.000  0.000  0.000  0.000  0.000  0.000  0.000  0.000  0.000  0.000  0.000  0.000  0.000  0.001
   34  0.000  0.000  0.000  0.000  0.000  0.000  0.000  0.000  0.000  0.000  0.000  0.000  0.000  0.000  0.000  0.000  0.001
   35  0.000  0.000  0.000  0.000  0.000  0.000  0.000  0.000  0.000  0.000  0.000  0.000  0.000  0.000  0.000  0.000  0.001
   36  0.000  0.000  0.000  0.000  0.000  0.000  0.000  0.000  0.000  0.000  0.000  0.000  0.000  0.000  0.000  0.000  0.001
   37  0.075  0.000  0.003  0.000  0.000  0.000  0.000  0.000  0.000  0.000  0.000  0.000  0.000  0.000  0.000  0.000  0.078
   38  0.075  0.000  0.003  0.000  0.000  0.000  0.000  0.000  0.000  0.000  0.000  0.000  0.000  0.000  0.000  0.000  0.078
   39  0.075  0.000  0.003  0.000  0.000  0.000  0.000  0.000  0.000  0.000  0.000  0.000  0.000  0.000  0.000  0.000  0.078
   40  0.075  0.000  0.003  0.000  0.000  0.000  0.000  0.000  0.000  0.000  0.000  0.000  0.000  0.000  0.000  0.000  0.078
tot    0.306  0.155  0.121  0.155  0.001  0.003  0.013  0.003  0.001  0.001  0.003  0.002  0.001  0.002  0.001  0.001  0.768
```

The filled states of r²SCAN, per eV and atom, summed from VASP's projections with a Gaussian of standard deviation 0.15 eV, and the two spectra in barns per eV and atom, are below. Rows with next to no filled states are left out.

| Binding energy (eV) | O s | O p | P s | P p | P d | P f | Tl s | Tl p | Tl d | At 1.5 keV | At 6 keV |
| --- | --- | --- | --- | --- | --- | --- | --- | --- | --- | --- | --- |
| -0.2 | 0.000 | 0.002 | 0.000 | 0.000 | 0.000 | 0.000 | 0.002 | 0.000 | 0.000 | 9.53 | 0.636 |
| 0.0 | 0.000 | 0.023 | 0.000 | 0.000 | 0.001 | 0.000 | 0.017 | 0.001 | 0.000 | 30.8 | 2.05 |
| 0.2 | 0.002 | 0.083 | 0.001 | 0.002 | 0.004 | 0.002 | 0.064 | 0.003 | 0.000 | 65.6 | 4.37 |
| 0.4 | 0.004 | 0.151 | 0.001 | 0.003 | 0.008 | 0.003 | 0.118 | 0.005 | 0.001 | 94.1 | 6.24 |
| 0.6 | 0.003 | 0.142 | 0.001 | 0.002 | 0.007 | 0.003 | 0.102 | 0.003 | 0.001 | 97.7 | 6.38 |
| 0.8 | 0.002 | 0.149 | 0.000 | 0.002 | 0.008 | 0.003 | 0.074 | 0.001 | 0.001 | 85.7 | 5.37 |
| 1.0 | 0.002 | 0.167 | 0.000 | 0.002 | 0.009 | 0.003 | 0.063 | 0.001 | 0.001 | 75.7 | 4.28 |
| 1.2 | 0.003 | 0.237 | 0.001 | 0.003 | 0.010 | 0.005 | 0.040 | 0.002 | 0.002 | 74.7 | 3.45 |
| 1.4 | 0.003 | 0.464 | 0.001 | 0.004 | 0.017 | 0.010 | 0.025 | 0.004 | 0.004 | 84.8 | 3.16 |
| 1.6 | 0.004 | 0.603 | 0.001 | 0.007 | 0.026 | 0.012 | 0.031 | 0.005 | 0.005 | 98.3 | 3.45 |
| 1.8 | 0.006 | 0.550 | 0.001 | 0.010 | 0.026 | 0.010 | 0.046 | 0.005 | 0.004 | 104 | 3.87 |
| 2.0 | 0.005 | 0.422 | 0.001 | 0.010 | 0.022 | 0.007 | 0.049 | 0.004 | 0.004 | 103 | 4.06 |
| 2.2 | 0.004 | 0.408 | 0.001 | 0.011 | 0.027 | 0.006 | 0.045 | 0.004 | 0.004 | 102 | 4.12 |
| 2.4 | 0.006 | 0.453 | 0.001 | 0.013 | 0.034 | 0.006 | 0.046 | 0.005 | 0.005 | 104 | 4.2 |
| 2.6 | 0.007 | 0.428 | 0.002 | 0.015 | 0.033 | 0.005 | 0.050 | 0.004 | 0.004 | 103 | 4.12 |
| 2.8 | 0.007 | 0.392 | 0.002 | 0.014 | 0.035 | 0.004 | 0.042 | 0.004 | 0.004 | 93.2 | 3.67 |
| 3.0 | 0.006 | 0.333 | 0.002 | 0.011 | 0.033 | 0.003 | 0.030 | 0.004 | 0.003 | 77.6 | 2.97 |
| 3.2 | 0.005 | 0.220 | 0.002 | 0.008 | 0.022 | 0.002 | 0.021 | 0.003 | 0.002 | 64 | 2.35 |
| 3.4 | 0.005 | 0.212 | 0.002 | 0.011 | 0.020 | 0.002 | 0.016 | 0.002 | 0.003 | 59.9 | 2.08 |
| 3.6 | 0.008 | 0.266 | 0.002 | 0.018 | 0.024 | 0.002 | 0.017 | 0.003 | 0.003 | 64.8 | 2.18 |
| 3.8 | 0.009 | 0.254 | 0.002 | 0.020 | 0.021 | 0.002 | 0.022 | 0.003 | 0.004 | 73.8 | 2.53 |
| 4.0 | 0.011 | 0.273 | 0.002 | 0.022 | 0.022 | 0.002 | 0.030 | 0.002 | 0.004 | 84 | 2.94 |
| 4.2 | 0.014 | 0.322 | 0.003 | 0.030 | 0.025 | 0.003 | 0.031 | 0.003 | 0.004 | 91.5 | 3.19 |
| 4.4 | 0.014 | 0.291 | 0.003 | 0.032 | 0.022 | 0.002 | 0.029 | 0.003 | 0.004 | 93.6 | 3.3 |
| 4.6 | 0.014 | 0.239 | 0.003 | 0.034 | 0.017 | 0.002 | 0.031 | 0.003 | 0.004 | 95.8 | 3.6 |
| 4.8 | 0.015 | 0.240 | 0.005 | 0.035 | 0.017 | 0.002 | 0.049 | 0.003 | 0.004 | 97 | 3.96 |
| 5.0 | 0.011 | 0.169 | 0.005 | 0.024 | 0.013 | 0.001 | 0.050 | 0.002 | 0.003 | 89.6 | 3.8 |
| 5.2 | 0.007 | 0.098 | 0.003 | 0.017 | 0.007 | 0.001 | 0.029 | 0.001 | 0.003 | 86.7 | 3.29 |
| 5.4 | 0.022 | 0.202 | 0.008 | 0.050 | 0.006 | 0.001 | 0.014 | 0.002 | 0.006 | 106 | 3.24 |
| 5.6 | 0.038 | 0.338 | 0.011 | 0.086 | 0.010 | 0.001 | 0.018 | 0.003 | 0.011 | 125 | 3.48 |
| 5.8 | 0.024 | 0.189 | 0.011 | 0.047 | 0.005 | 0.000 | 0.011 | 0.002 | 0.006 | 128 | 3.54 |
| 6.0 | 0.034 | 0.204 | 0.027 | 0.050 | 0.004 | 0.000 | 0.014 | 0.002 | 0.009 | 132 | 3.68 |
| 6.2 | 0.035 | 0.226 | 0.025 | 0.054 | 0.005 | 0.000 | 0.015 | 0.002 | 0.008 | 134 | 3.64 |
| 6.4 | 0.036 | 0.256 | 0.014 | 0.051 | 0.010 | 0.001 | 0.008 | 0.001 | 0.006 | 126 | 3.32 |
| 6.6 | 0.037 | 0.223 | 0.026 | 0.037 | 0.009 | 0.001 | 0.011 | 0.001 | 0.005 | 112 | 3.01 |
| 6.8 | 0.023 | 0.100 | 0.028 | 0.013 | 0.002 | 0.000 | 0.012 | 0.001 | 0.003 | 82.7 | 2.4 |
| 7.0 | 0.008 | 0.031 | 0.012 | 0.003 | 0.001 | 0.000 | 0.006 | 0.000 | 0.001 | 45.2 | 1.41 |
| 7.2 | 0.001 | 0.005 | 0.002 | 0.000 | 0.000 | 0.000 | 0.001 | 0.000 | 0.000 | 17 | 0.557 |
| 7.4 | 0.000 | 0.000 | 0.000 | 0.000 | 0.000 | 0.000 | 0.000 | 0.000 | 0.000 | 4.23 | 0.143 |
| 8.4 | 0.000 | 0.000 | 0.000 | 0.000 | 0.000 | 0.000 | 0.000 | 0.000 | 0.000 | 97.3 | 3.7 |
| 8.6 | 0.000 | 0.013 | 0.000 | 0.006 | 0.001 | 0.000 | 0.000 | 0.000 | 0.014 | 604 | 23.2 |
| 8.8 | 0.001 | 0.081 | 0.000 | 0.039 | 0.006 | 0.001 | 0.000 | 0.000 | 0.250 | 2180 | 84 |
| 9.0 | 0.001 | 0.107 | 0.001 | 0.049 | 0.007 | 0.001 | 0.000 | 0.000 | 1.591 | 4610 | 178 |
| 9.2 | 0.001 | 0.071 | 0.001 | 0.032 | 0.004 | 0.000 | 0.000 | 0.000 | 2.268 | 6160 | 238 |
| 9.4 | 0.000 | 0.033 | 0.000 | 0.015 | 0.001 | 0.000 | 0.000 | 0.000 | 1.453 | 6450 | 250 |
| 9.6 | 0.000 | 0.013 | 0.000 | 0.005 | 0.000 | 0.000 | 0.000 | 0.000 | 2.398 | 6030 | 234 |
| 9.8 | 0.000 | 0.005 | 0.000 | 0.002 | 0.000 | 0.000 | 0.000 | 0.000 | 1.292 | 4200 | 163 |
| 10.0 | 0.000 | 0.001 | 0.000 | 0.000 | 0.000 | 0.000 | 0.000 | 0.000 | 0.148 | 1800 | 69.8 |
| 10.2 | 0.001 | 0.005 | 0.001 | 0.002 | 0.000 | 0.000 | 0.000 | 0.000 | 0.004 | 468 | 17.7 |
| 10.4 | 0.014 | 0.075 | 0.024 | 0.027 | 0.005 | 0.001 | 0.000 | 0.000 | 0.003 | 140 | 4.3 |
| 10.6 | 0.040 | 0.221 | 0.072 | 0.079 | 0.013 | 0.002 | 0.001 | 0.000 | 0.008 | 121 | 3.09 |
| 10.8 | 0.021 | 0.115 | 0.037 | 0.041 | 0.007 | 0.001 | 0.000 | 0.000 | 0.004 | 93.2 | 2.33 |
| 11.0 | 0.002 | 0.011 | 0.003 | 0.004 | 0.001 | 0.000 | 0.000 | 0.000 | 0.000 | 42.4 | 1.06 |
| 11.2 | 0.000 | 0.001 | 0.001 | 0.000 | 0.000 | 0.000 | 0.000 | 0.000 | 0.000 | 22.7 | 0.579 |
| 11.4 | 0.006 | 0.021 | 0.012 | 0.006 | 0.001 | 0.000 | 0.000 | 0.000 | 0.000 | 42.4 | 1.1 |
| 11.6 | 0.026 | 0.094 | 0.054 | 0.024 | 0.006 | 0.001 | 0.000 | 0.000 | 0.002 | 68.7 | 1.78 |
| 11.8 | 0.019 | 0.069 | 0.040 | 0.018 | 0.004 | 0.001 | 0.000 | 0.000 | 0.001 | 61.8 | 1.6 |
| 12.0 | 0.002 | 0.009 | 0.005 | 0.002 | 0.001 | 0.000 | 0.000 | 0.000 | 0.000 | 30.1 | 0.778 |
| 18.8 | 0.003 | 0.000 | 0.000 | 0.001 | 0.000 | 0.000 | 0.000 | 0.000 | 0.000 | 70.1 | 1.33 |
| 19.0 | 0.094 | 0.005 | 0.000 | 0.018 | 0.005 | 0.001 | 0.000 | 0.000 | 0.000 | 242 | 4.61 |
| 19.2 | 0.555 | 0.030 | 0.000 | 0.104 | 0.027 | 0.004 | 0.000 | 0.000 | 0.000 | 459 | 8.73 |
| 19.4 | 0.595 | 0.032 | 0.001 | 0.112 | 0.029 | 0.004 | 0.000 | 0.000 | 0.000 | 496 | 9.46 |
| 19.6 | 0.151 | 0.008 | 0.002 | 0.027 | 0.008 | 0.001 | 0.000 | 0.000 | 0.000 | 377 | 7.29 |
| 19.8 | 0.229 | 0.013 | 0.016 | 0.030 | 0.013 | 0.002 | 0.000 | 0.000 | 0.000 | 348 | 6.89 |
| 20.0 | 0.447 | 0.025 | 0.035 | 0.056 | 0.026 | 0.005 | 0.000 | 0.000 | 0.000 | 376 | 7.53 |
| 20.2 | 0.261 | 0.015 | 0.022 | 0.032 | 0.015 | 0.003 | 0.000 | 0.000 | 0.000 | 289 | 5.8 |
| 20.4 | 0.033 | 0.002 | 0.003 | 0.004 | 0.002 | 0.000 | 0.000 | 0.000 | 0.000 | 148 | 3.03 |
| 20.6 | 0.022 | 0.003 | 0.008 | 0.001 | 0.001 | 0.001 | 0.000 | 0.000 | 0.000 | 108 | 2.34 |
| 20.8 | 0.126 | 0.014 | 0.045 | 0.006 | 0.004 | 0.003 | 0.000 | 0.000 | 0.000 | 165 | 3.62 |
| 21.0 | 0.191 | 0.014 | 0.043 | 0.014 | 0.008 | 0.003 | 0.000 | 0.000 | 0.000 | 216 | 4.58 |
| 21.2 | 0.210 | 0.005 | 0.007 | 0.024 | 0.011 | 0.002 | 0.000 | 0.000 | 0.000 | 194 | 3.95 |
| 21.4 | 0.083 | 0.001 | 0.000 | 0.010 | 0.004 | 0.001 | 0.000 | 0.000 | 0.000 | 115 | 2.27 |
| 21.6 | 0.006 | 0.000 | 0.000 | 0.001 | 0.000 | 0.000 | 0.000 | 0.000 | 0.000 | 41.6 | 0.808 |
| 22.2 | 0.001 | 0.000 | 0.000 | 0.000 | 0.000 | 0.000 | 0.000 | 0.000 | 0.000 | 39.1 | 0.868 |
| 22.4 | 0.043 | 0.002 | 0.012 | 0.002 | 0.001 | 0.001 | 0.000 | 0.000 | 0.000 | 134 | 2.97 |
| 22.6 | 0.254 | 0.013 | 0.073 | 0.011 | 0.004 | 0.005 | 0.000 | 0.000 | 0.000 | 247 | 5.49 |
| 22.8 | 0.254 | 0.013 | 0.073 | 0.011 | 0.004 | 0.005 | 0.000 | 0.000 | 0.000 | 248 | 5.5 |
| 23.0 | 0.043 | 0.002 | 0.012 | 0.002 | 0.001 | 0.001 | 0.000 | 0.000 | 0.000 | 137 | 3.05 |
| 23.2 | 0.002 | 0.000 | 0.001 | 0.000 | 0.000 | 0.000 | 0.000 | 0.000 | 0.000 | 62.3 | 1.4 |
| 23.4 | 0.028 | 0.001 | 0.010 | 0.001 | 0.000 | 0.001 | 0.000 | 0.000 | 0.000 | 80.4 | 1.82 |
| 23.6 | 0.134 | 0.006 | 0.047 | 0.004 | 0.000 | 0.003 | 0.000 | 0.000 | 0.000 | 128 | 2.9 |
| 23.8 | 0.107 | 0.005 | 0.037 | 0.003 | 0.000 | 0.002 | 0.000 | 0.000 | 0.000 | 118 | 2.68 |
| 24.0 | 0.015 | 0.001 | 0.005 | 0.000 | 0.000 | 0.000 | 0.000 | 0.000 | 0.000 | 59 | 1.34 |

The peaks at 1.5 keV are below. A peak's place in LAK is the energy that has the same share of the electrons above it.

| Phase | Binding energy (eV) | In LAK (eV) | Height (b/eV per atom) | Made of |
| --- | --- | --- | --- | --- |
| TlPO3 | 0.5 ± <0.1 | 0.5 | 99.1 | Tl s 79%, O p 11% |
| TlPO3 | 2.5 ± <0.1 | 2.5 | 104 | Tl s 36%, O p 33%, Tl d 15% |
| TlPO3 | 4.7 ± <0.1 | 4.7 | 97.2 | Tl s 33%, O p 20%, O s 15%, Tl d 14%, P p 11% |
| TlPO3 | 6.1 ± 0.1 | 6.2 | 134 | O s 27%, Tl d 20%, P s 18%, O p 13%, P p 13% |
| TlPO3 | 9.4 ± <0.1 | 9.4 | 6450 | Tl d 100% |
| TlPO3 | 11.7 ± 0.2 | 11.9 | 70.4 | P s 53%, O s 26% |
| TlPO3 | 19.3 ± 0.5 | 19.8 | 509 | O s 94% |
| TlPO3 | 20.0 ± 0.5 | 20.5 | 376 | O s 90% |
| TlPO3 | 21.0 ± 0.5 | 21.5 | 216 | O s 82%, P s 15% |
| TlPO3 | 22.7 ± 0.5 | 23.2 | 267 | O s 77%, P s 22% |
| TlPO3 | 23.7 ± 0.5 | 24.2 | 132 | O s 74%, P s 25% |

### KPO3, a competing phase

In r²SCAN, on a 6×3×2 mesh, the highest filled level is at 0.8604 eV. The settings and the last cycles are below, and then, as a sample of VASP's projections, those of the highest filled band at the first k-point. The atoms are 24 O, 8 P, 8 K, in that order.

```
ENCUT = 500
ISMEAR = 0
SIGMA = 0.03
METAGGA = R2SCAN
LORBIT = 1
RWIGS = 0.85 1.1 1.45

       N       E                     dE             d eps       ncg     rms          rms(c)
DAV:   7    -0.382035621945E+03    0.87588E-04   -0.11724E-04  4880   0.783E-02    0.748E-02
DAV:   8    -0.382035591134E+03    0.30812E-04   -0.19989E-04  5688   0.574E-02
   1 F= -.38203559E+03 E0= -.38203559E+03  d E =-.615515E-18

band   128 # energy    0.86041281 # occ.  2.00000000
ion      s     py     pz     px    dxy    dyz    dz2    dxz  x2-y2    tot
    1  0.000  0.002  0.002  0.008  0.000  0.000  0.000  0.000  0.000  0.011
    2  0.000  0.002  0.002  0.008  0.000  0.000  0.000  0.000  0.000  0.011
    3  0.000  0.002  0.002  0.008  0.000  0.000  0.000  0.000  0.000  0.011
    4  0.000  0.002  0.002  0.008  0.000  0.000  0.000  0.000  0.000  0.011
    5  0.000  0.001  0.008  0.002  0.000  0.000  0.000  0.000  0.000  0.012
    6  0.000  0.001  0.008  0.002  0.000  0.000  0.000  0.000  0.000  0.012
    7  0.000  0.001  0.008  0.002  0.000  0.000  0.000  0.000  0.000  0.012
    8  0.000  0.001  0.008  0.002  0.000  0.000  0.000  0.000  0.000  0.012
    9  0.000  0.006  0.007  0.019  0.000  0.000  0.000  0.000  0.000  0.032
   10  0.000  0.006  0.007  0.019  0.000  0.000  0.000  0.000  0.000  0.032
   11  0.000  0.006  0.007  0.019  0.000  0.000  0.000  0.000  0.000  0.032
   12  0.000  0.006  0.007  0.019  0.000  0.000  0.000  0.000  0.000  0.032
   13  0.000  0.001  0.045  0.004  0.000  0.000  0.000  0.000  0.000  0.050
   14  0.000  0.001  0.045  0.004  0.000  0.000  0.000  0.000  0.000  0.050
   15  0.000  0.001  0.045  0.004  0.000  0.000  0.000  0.000  0.000  0.050
   16  0.000  0.001  0.045  0.004  0.000  0.000  0.000  0.000  0.000  0.050
   17  0.000  0.005  0.017  0.006  0.000  0.000  0.000  0.000  0.000  0.027
   18  0.000  0.005  0.017  0.006  0.000  0.000  0.000  0.000  0.000  0.027
   19  0.000  0.005  0.017  0.006  0.000  0.000  0.000  0.000  0.000  0.027
   20  0.000  0.005  0.017  0.006  0.000  0.000  0.000  0.000  0.000  0.027
   21  0.000  0.001  0.001  0.042  0.000  0.000  0.000  0.000  0.000  0.044
   22  0.000  0.001  0.001  0.042  0.000  0.000  0.000  0.000  0.000  0.044
   23  0.000  0.001  0.001  0.042  0.000  0.000  0.000  0.000  0.000  0.044
   24  0.000  0.001  0.001  0.042  0.000  0.000  0.000  0.000  0.000  0.044
   25  0.000  0.000  0.000  0.000  0.000  0.000  0.000  0.001  0.000  0.001
   26  0.000  0.000  0.000  0.000  0.000  0.000  0.000  0.001  0.000  0.001
   27  0.000  0.000  0.000  0.000  0.000  0.000  0.000  0.001  0.000  0.001
   28  0.000  0.000  0.000  0.000  0.000  0.000  0.000  0.001  0.000  0.001
   29  0.000  0.000  0.000  0.000  0.000  0.000  0.000  0.001  0.000  0.002
   30  0.000  0.000  0.000  0.000  0.000  0.000  0.000  0.001  0.000  0.002
   31  0.000  0.000  0.000  0.000  0.000  0.000  0.000  0.001  0.000  0.002
   32  0.000  0.000  0.000  0.000  0.000  0.000  0.000  0.001  0.000  0.002
   33  0.000  0.000  0.000  0.000  0.000  0.000  0.001  0.000  0.000  0.001
   34  0.000  0.000  0.000  0.000  0.000  0.000  0.001  0.000  0.000  0.001
   35  0.000  0.000  0.000  0.000  0.000  0.000  0.001  0.000  0.000  0.001
   36  0.000  0.000  0.000  0.000  0.000  0.000  0.001  0.000  0.000  0.001
   37  0.000  0.000  0.000  0.000  0.000  0.000  0.000  0.000  0.000  0.001
   38  0.000  0.000  0.000  0.000  0.000  0.000  0.000  0.000  0.000  0.001
   39  0.000  0.000  0.000  0.000  0.000  0.000  0.000  0.000  0.000  0.001
   40  0.000  0.000  0.000  0.000  0.000  0.000  0.000  0.000  0.000  0.001
tot    0.001  0.062  0.316  0.326  0.002  0.002  0.005  0.006  0.001  0.721
```

In LAK, on a 6×3×2 mesh, the highest filled level is at 0.8514 eV. The settings and the last cycles are below, and then, as a sample of VASP's projections, those of the highest filled band at the first k-point. The atoms are 24 O, 8 P, 8 K, in that order.

```
ENCUT = 500
ISMEAR = 0
SIGMA = 0.03
METAGGA = LAK
LORBIT = 1
RWIGS = 0.85 1.1 1.45

       N       E                     dE             d eps       ncg     rms          rms(c)
DAV:   7    -0.244768030903E+03   -0.19309E-03   -0.35603E-04  6984   0.783E-02    0.385E-02
DAV:   8    -0.244768049095E+03   -0.18192E-04   -0.37028E-05  4168   0.476E-02
   1 F= -.24476805E+03 E0= -.24476805E+03  d E =-.240364E-25

band   128 # energy    0.85140081 # occ.  2.00000000
ion      s     py     pz     px    dxy    dyz    dz2    dxz  x2-y2    tot
    1  0.000  0.001  0.002  0.008  0.000  0.000  0.000  0.000  0.000  0.011
    2  0.000  0.001  0.002  0.008  0.000  0.000  0.000  0.000  0.000  0.011
    3  0.000  0.001  0.002  0.008  0.000  0.000  0.000  0.000  0.000  0.011
    4  0.000  0.001  0.002  0.008  0.000  0.000  0.000  0.000  0.000  0.011
    5  0.000  0.001  0.008  0.002  0.000  0.000  0.000  0.000  0.000  0.011
    6  0.000  0.001  0.008  0.002  0.000  0.000  0.000  0.000  0.000  0.011
    7  0.000  0.001  0.008  0.002  0.000  0.000  0.000  0.000  0.000  0.011
    8  0.000  0.001  0.008  0.002  0.000  0.000  0.000  0.000  0.000  0.011
    9  0.000  0.006  0.007  0.019  0.000  0.000  0.000  0.000  0.000  0.032
   10  0.000  0.006  0.007  0.019  0.000  0.000  0.000  0.000  0.000  0.032
   11  0.000  0.006  0.007  0.019  0.000  0.000  0.000  0.000  0.000  0.032
   12  0.000  0.006  0.007  0.019  0.000  0.000  0.000  0.000  0.000  0.032
   13  0.000  0.001  0.045  0.004  0.000  0.000  0.000  0.000  0.000  0.050
   14  0.000  0.001  0.045  0.004  0.000  0.000  0.000  0.000  0.000  0.050
   15  0.000  0.001  0.045  0.004  0.000  0.000  0.000  0.000  0.000  0.050
   16  0.000  0.001  0.045  0.004  0.000  0.000  0.000  0.000  0.000  0.050
   17  0.000  0.005  0.017  0.005  0.000  0.000  0.000  0.000  0.000  0.027
   18  0.000  0.005  0.017  0.005  0.000  0.000  0.000  0.000  0.000  0.027
   19  0.000  0.005  0.017  0.005  0.000  0.000  0.000  0.000  0.000  0.027
   20  0.000  0.005  0.017  0.005  0.000  0.000  0.000  0.000  0.000  0.027
   21  0.000  0.001  0.001  0.042  0.000  0.000  0.000  0.000  0.000  0.044
   22  0.000  0.001  0.001  0.042  0.000  0.000  0.000  0.000  0.000  0.044
   23  0.000  0.001  0.001  0.042  0.000  0.000  0.000  0.000  0.000  0.044
   24  0.000  0.001  0.001  0.042  0.000  0.000  0.000  0.000  0.000  0.044
   25  0.000  0.000  0.000  0.000  0.000  0.000  0.000  0.001  0.000  0.001
   26  0.000  0.000  0.000  0.000  0.000  0.000  0.000  0.001  0.000  0.001
   27  0.000  0.000  0.000  0.000  0.000  0.000  0.000  0.001  0.000  0.001
   28  0.000  0.000  0.000  0.000  0.000  0.000  0.000  0.001  0.000  0.001
   29  0.000  0.000  0.000  0.000  0.000  0.000  0.000  0.001  0.000  0.002
   30  0.000  0.000  0.000  0.000  0.000  0.000  0.000  0.001  0.000  0.002
   31  0.000  0.000  0.000  0.000  0.000  0.000  0.000  0.001  0.000  0.002
   32  0.000  0.000  0.000  0.000  0.000  0.000  0.000  0.001  0.000  0.002
   33  0.000  0.000  0.000  0.000  0.000  0.000  0.001  0.000  0.000  0.001
   34  0.000  0.000  0.000  0.000  0.000  0.000  0.001  0.000  0.000  0.001
   35  0.000  0.000  0.000  0.000  0.000  0.000  0.001  0.000  0.000  0.001
   36  0.000  0.000  0.000  0.000  0.000  0.000  0.001  0.000  0.000  0.001
   37  0.000  0.000  0.000  0.000  0.000  0.000  0.000  0.000  0.000  0.001
   38  0.000  0.000  0.000  0.000  0.000  0.000  0.000  0.000  0.000  0.001
   39  0.000  0.000  0.000  0.000  0.000  0.000  0.000  0.000  0.000  0.001
   40  0.000  0.000  0.000  0.000  0.000  0.000  0.000  0.000  0.000  0.001
tot    0.001  0.062  0.317  0.325  0.002  0.002  0.005  0.007  0.001  0.720
```

The filled states of r²SCAN, per eV and atom, summed from VASP's projections with a Gaussian of standard deviation 0.15 eV, and the two spectra in barns per eV and atom, are below. Rows with next to no filled states are left out.

| Binding energy (eV) | O s | O p | P s | P p | P d | K s | K p | At 1.5 keV | At 6 keV |
| --- | --- | --- | --- | --- | --- | --- | --- | --- | --- |
| -0.4 | 0.000 | 0.003 | 0.000 | 0.000 | 0.000 | 0.000 | 0.000 | 3.67 | 0.0214 |
| -0.2 | 0.000 | 0.063 | 0.000 | 0.000 | 0.001 | 0.000 | 0.000 | 13.6 | 0.0798 |
| 0.0 | 0.000 | 0.358 | 0.000 | 0.001 | 0.008 | 0.000 | 0.002 | 30.9 | 0.183 |
| 0.2 | 0.001 | 0.626 | 0.000 | 0.002 | 0.017 | 0.001 | 0.004 | 46.4 | 0.279 |
| 0.4 | 0.001 | 0.583 | 0.000 | 0.002 | 0.022 | 0.001 | 0.004 | 52.5 | 0.323 |
| 0.6 | 0.001 | 0.616 | 0.000 | 0.002 | 0.032 | 0.001 | 0.005 | 50.5 | 0.318 |
| 0.8 | 0.001 | 0.422 | 0.000 | 0.002 | 0.026 | 0.001 | 0.003 | 44.9 | 0.291 |
| 1.0 | 0.001 | 0.386 | 0.000 | 0.007 | 0.030 | 0.001 | 0.003 | 42.7 | 0.288 |
| 1.2 | 0.002 | 0.490 | 0.001 | 0.010 | 0.042 | 0.001 | 0.004 | 44.2 | 0.309 |
| 1.4 | 0.001 | 0.382 | 0.001 | 0.006 | 0.039 | 0.001 | 0.004 | 46.7 | 0.342 |
| 1.6 | 0.002 | 0.527 | 0.001 | 0.009 | 0.057 | 0.001 | 0.007 | 49.9 | 0.385 |
| 1.8 | 0.003 | 0.522 | 0.002 | 0.011 | 0.057 | 0.001 | 0.007 | 46 | 0.374 |
| 2.0 | 0.002 | 0.212 | 0.001 | 0.007 | 0.023 | 0.001 | 0.003 | 34.4 | 0.298 |
| 2.2 | 0.003 | 0.139 | 0.000 | 0.011 | 0.014 | 0.000 | 0.001 | 28.5 | 0.271 |
| 2.4 | 0.006 | 0.199 | 0.000 | 0.018 | 0.019 | 0.001 | 0.002 | 34.7 | 0.355 |
| 2.6 | 0.009 | 0.259 | 0.001 | 0.030 | 0.022 | 0.001 | 0.004 | 49.4 | 0.526 |
| 2.8 | 0.018 | 0.369 | 0.001 | 0.055 | 0.025 | 0.001 | 0.006 | 63.8 | 0.702 |
| 3.0 | 0.019 | 0.374 | 0.002 | 0.059 | 0.023 | 0.001 | 0.005 | 67.3 | 0.758 |
| 3.2 | 0.013 | 0.252 | 0.002 | 0.037 | 0.015 | 0.001 | 0.003 | 62.3 | 0.721 |
| 3.4 | 0.017 | 0.310 | 0.003 | 0.044 | 0.018 | 0.001 | 0.003 | 58.4 | 0.702 |
| 3.6 | 0.015 | 0.266 | 0.004 | 0.037 | 0.016 | 0.001 | 0.003 | 53 | 0.671 |
| 3.8 | 0.011 | 0.159 | 0.004 | 0.023 | 0.009 | 0.000 | 0.002 | 47.6 | 0.662 |
| 4.0 | 0.012 | 0.120 | 0.006 | 0.024 | 0.005 | 0.000 | 0.001 | 56.7 | 0.883 |
| 4.2 | 0.027 | 0.226 | 0.014 | 0.053 | 0.007 | 0.000 | 0.004 | 84.1 | 1.39 |
| 4.4 | 0.046 | 0.346 | 0.026 | 0.081 | 0.009 | 0.001 | 0.007 | 103 | 1.75 |
| 4.6 | 0.033 | 0.236 | 0.020 | 0.053 | 0.006 | 0.000 | 0.005 | 90.8 | 1.57 |
| 4.8 | 0.013 | 0.087 | 0.008 | 0.019 | 0.002 | 0.000 | 0.002 | 68.9 | 1.21 |
| 5.0 | 0.023 | 0.139 | 0.012 | 0.031 | 0.004 | 0.000 | 0.003 | 71.1 | 1.29 |
| 5.2 | 0.036 | 0.203 | 0.021 | 0.043 | 0.006 | 0.000 | 0.004 | 92.1 | 1.73 |
| 5.4 | 0.046 | 0.228 | 0.032 | 0.042 | 0.006 | 0.000 | 0.005 | 107 | 2.09 |
| 5.6 | 0.046 | 0.207 | 0.035 | 0.035 | 0.006 | 0.000 | 0.004 | 96.6 | 1.95 |
| 5.8 | 0.021 | 0.084 | 0.018 | 0.013 | 0.002 | 0.000 | 0.002 | 61.2 | 1.27 |
| 6.0 | 0.004 | 0.014 | 0.004 | 0.002 | 0.000 | 0.000 | 0.000 | 25.6 | 0.543 |
| 6.2 | 0.000 | 0.001 | 0.000 | 0.000 | 0.000 | 0.000 | 0.000 | 6.78 | 0.147 |
| 7.2 | 0.000 | 0.000 | 0.000 | 0.000 | 0.000 | 0.000 | 0.000 | 1.85 | 0.0186 |
| 7.4 | 0.000 | 0.011 | 0.000 | 0.005 | 0.001 | 0.000 | 0.000 | 7.05 | 0.0772 |
| 7.6 | 0.001 | 0.055 | 0.001 | 0.025 | 0.004 | 0.000 | 0.001 | 16.6 | 0.2 |
| 7.8 | 0.004 | 0.102 | 0.005 | 0.045 | 0.007 | 0.000 | 0.002 | 24.8 | 0.327 |
| 8.0 | 0.004 | 0.076 | 0.005 | 0.033 | 0.005 | 0.000 | 0.001 | 26 | 0.383 |
| 8.2 | 0.003 | 0.030 | 0.004 | 0.012 | 0.002 | 0.000 | 0.001 | 26.5 | 0.458 |
| 8.4 | 0.009 | 0.075 | 0.014 | 0.028 | 0.006 | 0.000 | 0.003 | 30.1 | 0.569 |
| 8.6 | 0.007 | 0.056 | 0.010 | 0.021 | 0.004 | 0.000 | 0.002 | 27.5 | 0.537 |
| 8.8 | 0.002 | 0.011 | 0.003 | 0.004 | 0.001 | 0.000 | 0.001 | 23.7 | 0.482 |
| 9.0 | 0.007 | 0.037 | 0.011 | 0.012 | 0.003 | 0.000 | 0.003 | 30.5 | 0.641 |
| 9.2 | 0.014 | 0.071 | 0.021 | 0.024 | 0.005 | 0.000 | 0.006 | 36.3 | 0.767 |
| 9.4 | 0.006 | 0.029 | 0.009 | 0.010 | 0.002 | 0.000 | 0.003 | 31.1 | 0.649 |
| 9.6 | 0.002 | 0.010 | 0.004 | 0.003 | 0.001 | 0.000 | 0.003 | 37.1 | 0.706 |
| 9.8 | 0.011 | 0.049 | 0.019 | 0.016 | 0.003 | 0.000 | 0.018 | 95.1 | 1.49 |
| 10.0 | 0.013 | 0.058 | 0.022 | 0.019 | 0.004 | 0.000 | 0.083 | 292 | 3.86 |
| 10.2 | 0.008 | 0.033 | 0.012 | 0.011 | 0.002 | 0.000 | 0.615 | 729 | 8.96 |
| 10.4 | 0.011 | 0.049 | 0.018 | 0.015 | 0.002 | 0.000 | 1.885 | 1220 | 14.7 |
| 10.6 | 0.013 | 0.061 | 0.026 | 0.017 | 0.002 | 0.000 | 2.105 | 1260 | 15.4 |
| 10.8 | 0.014 | 0.070 | 0.035 | 0.020 | 0.003 | 0.000 | 0.694 | 798 | 9.98 |
| 11.0 | 0.009 | 0.043 | 0.022 | 0.013 | 0.002 | 0.000 | 0.081 | 312 | 4.12 |
| 11.2 | 0.002 | 0.008 | 0.004 | 0.003 | 0.000 | 0.000 | 0.006 | 78.6 | 1.14 |
| 11.4 | 0.000 | 0.000 | 0.000 | 0.000 | 0.000 | 0.000 | 0.000 | 13.5 | 0.221 |
| 17.6 | 0.000 | 0.000 | 0.000 | 0.000 | 0.000 | 0.000 | 0.000 | 34 | 0.643 |
| 17.8 | 0.027 | 0.001 | 0.000 | 0.005 | 0.001 | 0.000 | 0.000 | 151 | 2.85 |
| 18.0 | 0.312 | 0.017 | 0.000 | 0.060 | 0.016 | 0.000 | 0.001 | 368 | 6.97 |
| 18.2 | 0.695 | 0.038 | 0.000 | 0.134 | 0.034 | 0.000 | 0.002 | 503 | 9.52 |
| 18.4 | 0.309 | 0.017 | 0.001 | 0.060 | 0.015 | 0.000 | 0.001 | 419 | 7.98 |
| 18.6 | 0.116 | 0.006 | 0.007 | 0.017 | 0.007 | 0.000 | 0.000 | 313 | 6.1 |
| 18.8 | 0.321 | 0.018 | 0.025 | 0.041 | 0.019 | 0.000 | 0.001 | 326 | 6.52 |
| 19.0 | 0.319 | 0.019 | 0.029 | 0.039 | 0.018 | 0.000 | 0.001 | 338 | 6.84 |
| 19.2 | 0.210 | 0.013 | 0.026 | 0.023 | 0.011 | 0.000 | 0.000 | 285 | 5.85 |
| 19.4 | 0.161 | 0.011 | 0.027 | 0.015 | 0.008 | 0.000 | 0.000 | 219 | 4.57 |
| 19.6 | 0.120 | 0.010 | 0.028 | 0.009 | 0.005 | 0.000 | 0.000 | 160 | 3.41 |
| 19.8 | 0.062 | 0.006 | 0.018 | 0.004 | 0.003 | 0.000 | 0.000 | 110 | 2.35 |
| 20.0 | 0.052 | 0.002 | 0.004 | 0.005 | 0.003 | 0.000 | 0.000 | 85 | 1.77 |
| 20.2 | 0.069 | 0.002 | 0.003 | 0.007 | 0.004 | 0.000 | 0.000 | 90.1 | 1.84 |
| 20.4 | 0.095 | 0.004 | 0.012 | 0.008 | 0.004 | 0.000 | 0.000 | 105 | 2.16 |
| 20.6 | 0.102 | 0.005 | 0.015 | 0.008 | 0.004 | 0.000 | 0.000 | 101 | 2.11 |
| 20.8 | 0.030 | 0.001 | 0.005 | 0.002 | 0.001 | 0.000 | 0.000 | 86.7 | 1.83 |
| 21.0 | 0.073 | 0.004 | 0.016 | 0.005 | 0.002 | 0.000 | 0.000 | 92.7 | 1.99 |
| 21.2 | 0.100 | 0.005 | 0.022 | 0.006 | 0.003 | 0.000 | 0.000 | 97 | 2.1 |
| 21.4 | 0.032 | 0.002 | 0.008 | 0.002 | 0.001 | 0.000 | 0.000 | 87.8 | 1.91 |
| 21.6 | 0.067 | 0.004 | 0.019 | 0.003 | 0.001 | 0.000 | 0.000 | 95.4 | 2.1 |
| 21.8 | 0.098 | 0.005 | 0.027 | 0.005 | 0.002 | 0.000 | 0.000 | 109 | 2.42 |
| 22.0 | 0.054 | 0.003 | 0.016 | 0.002 | 0.001 | 0.000 | 0.000 | 119 | 2.66 |
| 22.2 | 0.107 | 0.005 | 0.034 | 0.004 | 0.001 | 0.000 | 0.000 | 146 | 3.28 |
| 22.4 | 0.126 | 0.006 | 0.041 | 0.004 | 0.001 | 0.000 | 0.000 | 174 | 3.92 |
| 22.6 | 0.150 | 0.007 | 0.051 | 0.004 | 0.001 | 0.000 | 0.000 | 164 | 3.7 |
| 22.8 | 0.064 | 0.003 | 0.022 | 0.002 | 0.000 | 0.000 | 0.000 | 104 | 2.36 |
| 23.0 | 0.006 | 0.000 | 0.002 | 0.000 | 0.000 | 0.000 | 0.000 | 40.6 | 0.919 |
| 27.2 | 0.000 | 0.000 | 0.000 | 0.000 | 0.000 | 0.003 | 0.000 | 127 | 5.04 |
| 27.4 | 0.000 | 0.000 | 0.000 | 0.000 | 0.000 | 0.094 | 0.000 | 468 | 18.6 |
| 27.6 | 0.000 | 0.000 | 0.000 | 0.000 | 0.000 | 0.640 | 0.000 | 954 | 38 |
| 27.8 | 0.000 | 0.000 | 0.000 | 0.000 | 0.000 | 0.887 | 0.000 | 1080 | 42.8 |
| 28.0 | 0.000 | 0.000 | 0.000 | 0.000 | 0.000 | 0.250 | 0.000 | 673 | 26.7 |
| 28.2 | 0.000 | 0.000 | 0.000 | 0.000 | 0.000 | 0.014 | 0.000 | 232 | 9.22 |

The peaks at 1.5 keV are below. A peak's place in LAK is the energy that has the same share of the electrons above it.

| Phase | Binding energy (eV) | In LAK (eV) | Height (b/eV per atom) | Made of |
| --- | --- | --- | --- | --- |
| KPO3 | 0.4 ± <0.1 | 0.4 | 52.5 | O p 89% |
| KPO3 | 1.6 ± <0.1 | 1.6 | 49.9 | O p 76% |
| KPO3 | 3.0 ± 0.1 | 3.1 | 67.3 | O p 40%, O s 27%, P p 24% |
| KPO3 | 4.4 ± 0.1 | 4.5 | 103 | O s 36%, O p 21%, P s 20%, P p 19% |
| KPO3 | 5.4 ± 0.1 | 5.5 | 107 | O s 42%, P s 28%, O p 15%, P p 12% |
| KPO3 | 10.5 ± 0.1 | 10.6 | 1320 | K p 96% |
| KPO3 | 18.2 ± 0.5 | 18.7 | 503 | O s 94% |
| KPO3 | 18.9 ± 0.5 | 19.4 | 341 | O s 89% |
| KPO3 | 20.5 ± 0.5 | 21.0 | 106 | O s 86%, P s 11% |
| KPO3 | 21.1 ± 0.5 | 21.6 | 97.4 | O s 81%, P s 17% |
| KPO3 | 22.5 ± 0.5 | 23.0 | 176 | O s 75%, P s 24% |
| KPO3 | 27.7 ± 0.4 | 28.1 | 1090 | K s 100% |

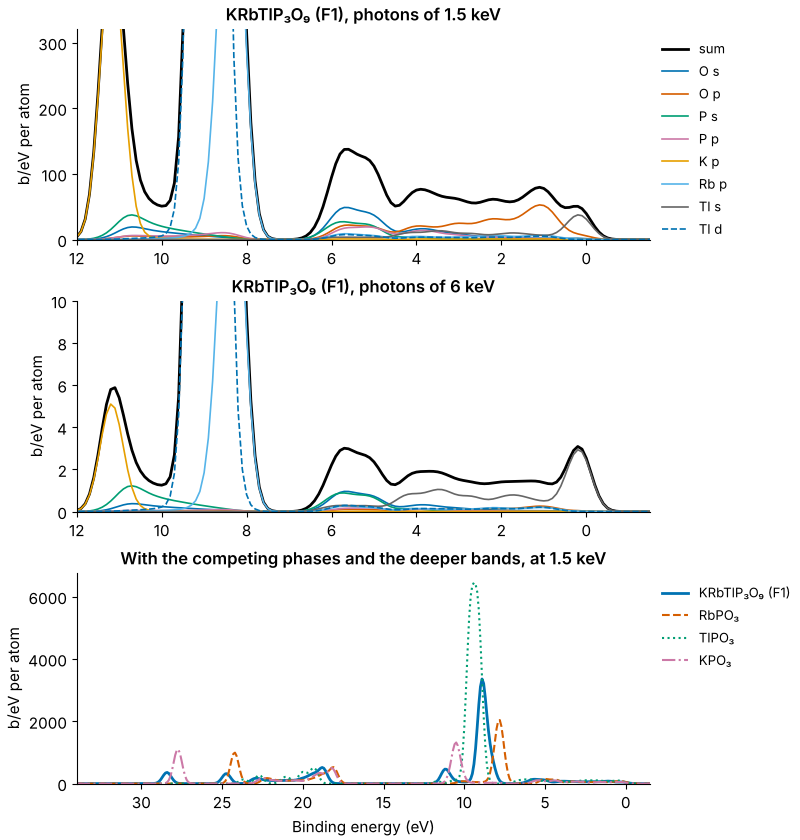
The valence photoemission of KRbTlP3O9 (F1) in r²SCAN without spin–orbit coupling, by orbital at two photon energies, and beside its competing phases. Each crystal's energies are counted from its own valence top, or Fermi level if it has no gap, and lines are drawn 0.6 eV wide. The first two panels are scaled to the upper band, so a deeper peak may run off them.

### Wall times

Each is the whole time from the start to the converged result. Like runs can differ several times over from one machine to another.

```
VASP, r²SCAN, valence states, KRbTlP3O9 (F1-1250), 60 atoms, 500 eV, 4×3×3 k-points: 43.8 min on 16 virtual CPU cores (AMD EPYC)
VASP, LAK, valence states, KRbTlP3O9 (F1-1250), 60 atoms, 500 eV, 4×3×3 k-points: 98.5 min on 16 virtual CPU cores (AMD EPYC)
VASP, r²SCAN, valence states, KRbTlP3O9 (F1-287), 60 atoms, 500 eV, 4×3×3 k-points: 31.5 min on 16 virtual CPU cores (AMD EPYC)
VASP, LAK, valence states, KRbTlP3O9 (F1-287), 60 atoms, 500 eV, 4×3×3 k-points: 132.3 min on 16 virtual CPU cores (AMD EPYC)
VASP, r²SCAN, valence states, RbPO3, 20 atoms, 500 eV, 7×4×3 k-points: 13.3 min on 16 virtual CPU cores (AMD EPYC)
VASP, LAK, valence states, RbPO3, 20 atoms, 500 eV, 7×4×3 k-points: 9.7 min on 16 virtual CPU cores (AMD EPYC)
VASP, r²SCAN, valence states, TlPO3, 40 atoms, 500 eV, 4×4×3 k-points: 5.6 min on 16 virtual CPU cores (AMD EPYC)
VASP, LAK, valence states, TlPO3, 40 atoms, 500 eV, 4×4×3 k-points: 5.5 min on 16 virtual CPU cores (AMD EPYC)
VASP, r²SCAN, valence states, KPO3, 40 atoms, 500 eV, 6×3×2 k-points: 6.0 min on 16 virtual CPU cores (AMD EPYC)
VASP, LAK, valence states, KPO3, 40 atoms, 500 eV, 6×3×2 k-points: 7.9 min on 16 virtual CPU cores (AMD EPYC)
```

## Surface energies, cleavage and equilibrium shape of KRbTlP₃O₉, polymorph F1

### Set-up

The slabs are cut from F1-1250, the ordering of polymorph F1 that stands for the most weight at 300 K, 39%. Miller indices refer to the conventional P1 cell with a = 7.574, b = 10.395 and c = 11.915 Å, α = 85.5°, β = 84.4° and γ = 87.1°.

A face's energy γ is what it costs to make a unit of its area, found from a slab with two faces: γ = (E_slab − N e_crystal)/2A, where the slab has N atoms and A is the area of one side. It sets which faces a crystal shows, where it cleaves, and how much small particles or thin films pay for their surface.

The many faces and cuts are ranked first in PET-MAD, an open machine-learned potential trained on r²SCAN, with the D3 dispersion correction added. The faces tried are the lattice's densest planes and those whose planes of atoms lie furthest apart. Each is cut between every two planes of atoms, through a plane whose atoms can be shared between the two sides, and along the path that breaks the weakest bonds, which needn't be flat. Every slab has the crystal's own composition. The lowest cuts are relaxed with their middle held, first in their own symmetry and then after a random shake of 0.1 Å.

### The ranking in PET-MAD

| Face | Spacing of lattice planes (Å) | Widest empty space between planes of atoms (Å) | Faces of its kind, with their opposites |
| --- | --- | --- | --- |
| (001) | 11.83 | 1.79 | 2 |
| (010) | 10.35 | 0.70 | 2 |
| (011) | 8.09 | 0.82 | 2 |
| (100) | 7.53 | 0.56 | 2 |
| (0 1 −1) | 7.52 | 0.42 | 2 |
| (101) | 6.64 | 0.51 | 2 |
| (110) | 6.22 | 0.66 | 2 |
| (1 0 −1) | 6.10 | 0.63 | 2 |
| (1 −1 0) | 5.97 | 0.62 | 2 |
| (111) | 5.80 | 1.59 | 2 |
| (1 1 −1) | 5.25 | 1.31 | 2 |
| (302) | 2.39 | 1.02 | 2 |
| (142) | 2.38 | 1.00 | 2 |

(302) and (142) gave no usable slab, being too large or rejected as below.

For the cuts that were relaxed the program returned the following, with energies in J/m². Each relaxation has at most 90 steps, and a shake is kept only if it gains over 0.02 J/m² and 4%. A result is rejected if an atom moves over 3 Å, atoms come too close, the slab swells by 2.4 Å or its surface energy falls below −0.03 J/m², which may also drop a real reconstruction. Broken bonds are counted for one surface cell, whose area is given. A bond's cutoff is put in the widest gap among that pair's distances in the crystal, between 1.15 and 1.4 times the shortest, which gives 3.34 Å for K–O, 1.89 Å for P–O, 3.34 Å for Rb–O and 3.36 Å for Tl–O.

| Face | Atoms | Area (Å²) | Like sides | Broken bonds | Largest move (Å) | As cut | Relaxed | Shaken |
| --- | --- | --- | --- | --- | --- | --- | --- | --- |
| (001) | 60 | 78.6 | no | 4 Tl–O, 6 Rb–O, 2 K–O | 0.23 | 0.359 | 0.332 | 0.332 |
| (001) | 60 | 78.6 | no | 6 K–O, 2 Rb–O, 4 Tl–O | 0.21 | 0.370 | 0.340 | 0.340 |
| (1 1 −1) | 120 | 177.1 | no | 12 Rb–O, 12 K–O, 12 Tl–O | 0.49 | 0.386 | 0.345 | 0.345 |
| (111) | 120 | 160.2 | no | 8 K–O, 8 Tl–O, 8 Rb–O | 0.26 | 0.403 | 0.374 | 0.374 |
| (110) | 120 | 149.5 | no | 10 Tl–O, 9 K–O, 11 Rb–O | 1.53 | 0.675 | 0.486 | 0.485 |
| (1 0 −1) | 120 | 152.5 | no | 9 K–O, 2 P–O, 9 Rb–O, 10 Tl–O | 1.39 | 0.909 | 0.525 | 0.514 |
| (1 0 −1) | 120 | 152.5 | no | 8 K–O, 11 Rb–O, 2 P–O, 11 Tl–O | 2.13 | 1.010 | 0.620 | 0.572 |
| (1 1 −1) | 120 | 177.1 | no | 14 Tl–O, 12 Rb–O, 14 K–O | 1.52 | 0.769 | 0.583 (cut to 40 steps, as more were rejected) | rejected |
| (100) | 120 | 123.5 | no | 2 P–O, 9 Rb–O, 7 Tl–O, 4 K–O | 1.32 | 1.030 | 0.602 | 0.597 |
| (101) | 120 | 140.1 | no | 2 P–O, 8 Rb–O, 10 K–O, 7 Tl–O | 2.32 | 1.041 | 0.676 | 0.676 |
| (010) | 60 | 89.8 | no | 6 K–O, 2 P–O, 5 Rb–O, 3 Tl–O | 2.11 | 1.228 | 0.713 | 0.713 |
| (011) | 120 | 115.0 | no | 7 Tl–O, 8 K–O, 2 P–O, 3 Rb–O | 1.09 | 1.051 | 0.725 | 0.725 |
| (0 1 −1) | 120 | 123.6 | no | 7 Tl–O, 2 P–O, 6 K–O, 7 Rb–O | 0.98 | 1.014 | 0.732 | 0.732 |
| (101) | 120 | 140.1 | no | 5 K–O, 2 P–O, 6 Rb–O, 8 Tl–O | 1.59 | 0.997 | 0.855 | 0.798 |
| (110) | 120 | 149.5 | no | 15 Tl–O, 10 K–O, 11 Rb–O | 1.47 | 0.982 | 0.802 | 0.802 |
| (1 0 −1) | 120 | 152.5 | no | 11 Tl–O, 2 P–O, 8 Rb–O, 10 K–O | 1.18 | 1.032 | 0.847 | 0.805 |
| (100) | 120 | 123.5 | no | 8 K–O, 2 P–O, 8 Rb–O, 8 Tl–O | 2.72 | 1.234 | 0.822 | rejected |
| (101) | 120 | 140.1 | no | 6 K–O, 2 P–O, 6 Rb–O, 11 Tl–O | 1.50 | 1.149 | 0.862 | 0.822 |
| (010) | 60 | 89.8 | no | 2 P–O, 3 Rb–O, 5 K–O, 6 Tl–O | 2.32 | 1.287 | 0.831 | 0.805 |
| (101) | 120 | 140.1 | no | 6 K–O, 2 P–O, 8 Rb–O, 5 Tl–O | 0.73 | 0.998 | 0.850 | 0.849 |
| (010) | 60 | 89.8 | no | 3 Rb–O, 3 K–O, 2 P–O, 4 Tl–O | 1.52 | 1.228 | 0.853 | 0.853 |
| (110) | 120 | 149.5 | no | 10 Tl–O, 1 P–O, 7 K–O, 10 Rb–O | 2.25 | 1.037 | 0.857 | 0.856 |
| (011) | 120 | 115.0 | no | 8 Rb–O, 2 P–O, 4 Tl–O, 3 K–O | 1.26 | 1.101 | 0.870 | 0.870 |
| (010) | 60 | 89.8 | no | 2 P–O, 4 K–O, 2 Tl–O, 4 Rb–O | 1.44 | 1.252 | 0.881 | 0.881 |
| (010) | 60 | 89.8 | no | 4 K–O, 2 P–O, 4 Tl–O, 2 Rb–O | 1.71 | 1.239 | 0.894 | 0.894 |
| (011) | 120 | 115.0 | no | 6 K–O, 2 P–O, 6 Tl–O, 3 Rb–O | 0.94 | 1.100 | 0.929 | 0.929 |
| (0 1 −1) | 120 | 123.6 | no | 3 P–O, 4 K–O, 10 Tl–O, 4 Rb–O | 2.88 | 1.504 | 0.931 | 0.924 |
| (1 −1 0) | 120 | 155.9 | no | 6 K–O, 4 P–O, 7 Rb–O, 12 Tl–O | 2.16 | 1.402 | 0.940 | rejected |
| (100) | 120 | 123.5 | no | 4 K–O, 3 P–O, 9 Tl–O, 4 Rb–O | 2.00 | 1.533 | 0.967 | 0.966 |
| (0 1 −1) | 120 | 123.6 | no | 2 P–O, 9 Rb–O, 8 Tl–O, 6 K–O | 1.67 | 1.231 | 0.968 | 0.968 |
| (011) | 120 | 115.0 | no | 2 P–O, 5 Rb–O, 11 K–O, 5 Tl–O | 2.47 | 1.309 | 1.008 | 1.008 |
| (1 −1 0) | 120 | 155.9 | no | 3 K–O, 4 P–O, 9 Tl–O, 10 Rb–O | 1.46 | 1.417 | 1.031 | 1.031 |
| (100) | 120 | 123.5 | no | 6 Rb–O, 7 K–O, 2 P–O, 9 Tl–O | 1.43 | 1.315 | 1.036 | 1.035 |
| (0 1 −1) | 120 | 123.6 | no | 6 Rb–O, 8 K–O, 2 P–O, 8 Tl–O | 1.41 | 1.338 | 1.111 | 1.050 |
| (1 0 −1) | 120 | 152.5 | no | 11 K–O, 2 P–O, 13 Tl–O, 7 Rb–O | 1.25 | 1.387 | 1.113 | 1.112 |
| (1 −1 0) | 120 | 155.9 | no | 4 P–O, 14 Tl–O, 10 K–O, 6 Rb–O | 2.93 | 1.631 | 1.282 (cut to 40 steps, as more were rejected) | 1.195 |

A face's best cut is its lowest, though a tie within 5% goes to one with like sides, and then to the one with fewest atoms. The whole ranking took 24 minutes on a machine with 16 CPU cores.

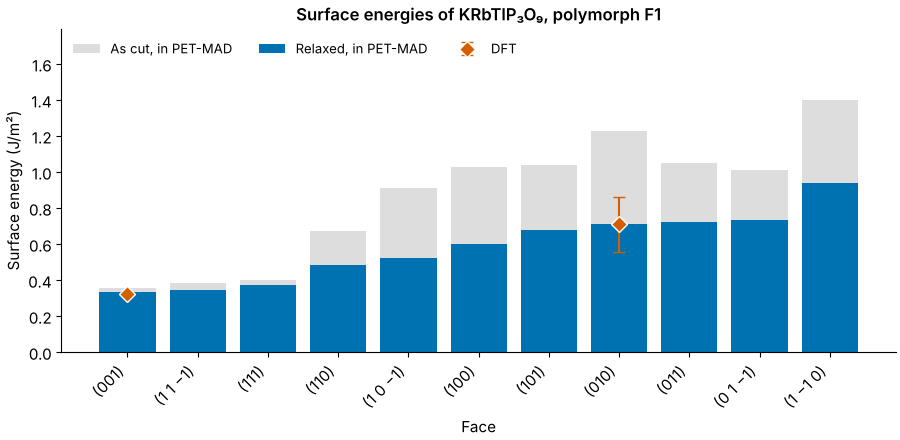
The energy of each face's best cut, before and after relaxing in PET-MAD, and in DFT for the faces that were run there, with their numerical errors where those are larger than the markers.

### The equilibrium shape

By Wulff's construction, the shape of least surface energy for its volume has each face at a distance from the centre in proportion to its γ. A face whose plane lies outside the others' doesn't appear. Where a slab's sides differ, both get their mean energy.

| Face | γ (J/m²) | Share of the area |
| --- | --- | --- |
| (001) | 0.332 | 30% |
| (1 1 −1) | 0.345 | 20% |
| (111) | 0.374 | 21% |
| (110) | 0.486 | none |
| (1 0 −1) | 0.525 | 7% |
| (100) | 0.602 | 7% |
| (101) | 0.676 | 1% |
| (010) | 0.713 | 12% |
| (011) | 0.725 | 1% |
| (0 1 −1) | 0.732 | none |
| (1 −1 0) | 0.940 | none |

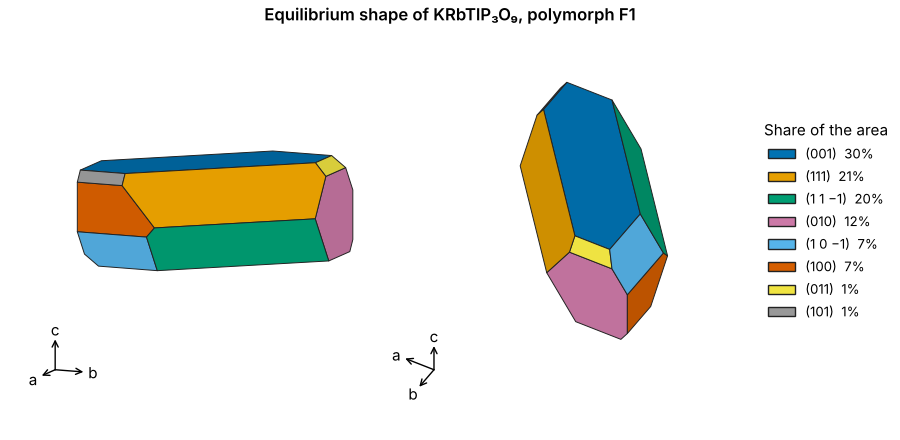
The equilibrium shape by Wulff's construction from PET-MAD's surface energies, seen from two directions. Faces that symmetry makes equal share a colour with their opposites, and the arrows are the cell's edges. It lacks (302), (142), which gave no usable slab.

The mean over the area is Σ share × γ = 0.433 J/m², and the faces' spread about it is 32% of that. With the distances in units of γ, the shape has an area of 4.331 and a volume of 0.6258, so its shape factor A/V^(2/3) is 5.92, against (36π)^(1/3) = 4.84 for a sphere. The crystal has 15.50 Å³ an atom, so a particle whose volume is that of a cube of side L has a surface energy per atom of 27.05 meV/Å² × 5.92 × 15.50 Å³/L, which is 50 meV for 5 nm, 12 meV for 20 nm and 2 meV for 100 nm.

### Slabs in DFT

The faces (001) and (010) are calculated in r²SCAN+rVV10, in VASP with a 600 eV cutoff. Each run starts from PET-MAD's slab. After each DFT point, the next geometry is the least of PET-MAD's energy with its slope corrected to DFT's forces, within 0.2 Å.

#### The (001) face

The slab has 60 atoms in 1 repeat of the crystal, and as cut is 10.0 Å thick between its outermost atoms, with 15.9 Å of vacuum. Its surface cell is 7.574 by 10.395 Å at 87.1°, with an area of 78.63 Å², and its k-mesh is 2×2×1. The cut breaks 4 Tl–O bonds, 6 Rb–O bonds and 2 K–O bonds in each surface cell. For speed the projectors are applied in real space, here and in the crystal's run. Its two sides differ, so a dipole correction is applied, and the energy is the mean of the two. The 25 atoms nearest the middle are held.

The crystal itself is calculated first, in a cell with the same surface vectors and a 2×2×2 mesh, so that errors of the mesh cancel. VASP printed:

```
  FREE ENERGIE OF THE ION-ELECTRON SYSTEM (eV)
  ---------------------------------------------------
  free  energy   TOTEN  =      -760.04988677 eV

  energy  without entropy=     -760.04988677  energy(sigma->0) =     -760.04988677

 POSITION                                       TOTAL-FORCE (eV/Angst)
 -----------------------------------------------------------------------------------
      6.05141     10.52875      8.38168        -0.002367      0.006470      0.001147
      5.30243      4.85512      2.61451        -0.000526      0.006571      0.003936
      3.11484      5.90787      3.33070         0.003319      0.001478      0.003785
      3.41211      1.22365      9.27387         0.001623      0.000053     -0.005810
      1.03514      2.48015      7.89649         0.000489      0.007460      0.001377
      3.49472      3.12816      2.14181        -0.007256     -0.005081     -0.002051
      7.84934      3.45763      3.77186        -0.000814     -0.001323      0.003090
      5.26366      2.90845      9.71755        -0.007113      0.000256     -0.001207
      3.98299      1.27058      6.78803         0.003800     -0.005591      0.001103
      5.78980      3.08235      0.94804         0.006710      0.000662     -0.005450
      4.55703      4.88177      5.05837        -0.001085     -0.001287      0.001517
      2.99400      3.03150     10.93336         0.003393     -0.000687     -0.001724
      3.25607      3.60174      8.45956        -0.004764     -0.001048      0.000267
      2.90679      8.31324      2.60520         0.000109      0.002906      0.000103
      8.32120      9.32926      3.39033         0.002077     -0.002897     -0.002243
      8.63431      4.60991      9.15416         0.005209     -0.000285     -0.001683
      6.10025      6.03462      8.00463        -0.003684     -0.003146      0.000262
      1.12429      6.56217      2.03712        -0.004374     -0.005683      0.001527
      5.36499      7.00025      3.82296         0.000912      0.002347     -0.001235
      2.89654      6.32657      9.61207         0.006392      0.001977     -0.002414
      1.83360      4.64038      6.72182        -0.001223     -0.002057     -0.002612
      3.43190      6.59902      0.89354         0.004648      0.000491     -0.002174
      2.25992      8.30540      5.07850        -0.003482      0.004084     -0.006180
      8.24196      6.31192     10.91254         0.000788     -0.001726     -0.005199
      8.41156      7.02047      8.45919         0.003702     -0.002935      0.003717
      7.61787      1.33136      2.55238         0.001820      0.003561      0.007012
      5.52251      2.46904      3.40700         0.006592     -0.002177     -0.000248
      6.29010      8.15924      9.24035         0.000170     -0.000879     -0.000934
      3.75469      9.49469      7.98524        -0.000779      0.000041      0.001962
      6.28398     10.02848      2.17644        -0.002527      0.000727     -0.000478
      2.98138     10.45493      3.85298         0.000695     -0.003616      0.001843
      8.12995      9.88344      9.55802         0.006136      0.000222     -0.002496
      6.98358      8.13387      6.78412        -0.000743      0.003882     -0.000513
      0.94747      9.90097      0.90645        -0.005645      0.002355      0.003053
      7.02860      1.35801      5.03491        -0.006451     -0.000848     -0.006648
      5.91061      9.98238     10.87189         0.000373     -0.001383     -0.000953
      4.50446     10.78160      7.99433        -0.000831      0.000535     -0.002265
      4.96616      3.34281      2.15801        -0.003696     -0.000654      0.004720
      4.63762      5.70438      3.82364        -0.000855      0.000760     -0.001306
      3.78160      2.73398      9.70948         0.003240      0.002457      0.001781
      1.74044      3.78900      7.93235         0.000124     -0.002326      0.001430
      2.58687      6.81187      2.09843        -0.003741     -0.000156      0.001777
      2.28592      9.13861      3.84999         0.001690     -0.002091      0.002836
      1.42403      6.10205      9.65034        -0.004466     -0.000941      0.004954
      6.88786      7.29931      8.00692         0.001470      0.004113      0.000035
      7.76232     10.20164      2.14664         0.004310     -0.001293     -0.001661
      7.06640      2.19522      3.80505         0.000257      0.000870      0.000766
      6.65873      9.68507      9.62364        -0.000613      0.000225      0.001366
      0.97028      3.91404      1.09823         0.000018     -0.000401     -0.000874
      2.76054      2.69138      4.80894        -0.001104      0.000336     -0.000149
      3.61443      6.83603      6.96794        -0.000041     -0.000593      0.000308
      1.26313     10.27519      6.93259        -0.000746     -0.000453      0.001046
      7.80769      2.11545     10.75006         0.000113     -0.000977      0.001713
      6.19329      7.36658      0.99444        -0.000327      0.001998     -0.000071
      7.92560      6.11631      4.82739         0.000554     -0.000592     -0.000343
      3.22887      0.44080      1.06878         0.000135     -0.000240     -0.000517
      6.00016      3.33235      6.97474        -0.001486      0.000480      0.000603
      5.45820      5.52379     10.75089         0.000493     -0.002482     -0.000163
      3.11125      8.93994     10.68194         0.000371      0.001100      0.000000
      5.53858      9.62448      4.84254        -0.000990     -0.002568      0.000567
 -----------------------------------------------------------------------------------
    total drift:                                0.002463      0.003710     -0.001021
```

Its 60 atoms have −760.0499 eV, or −12.66750 eV each, and its largest force is 0.009 eV/Å. Those leftover forces are taken off the slab's, and the work that they do is added back to its energy, so that only the face moves the atoms.

The slab's point 1:

```
       N       E                     dE             d eps       ncg     rms          rms(c)
DAV:   1    -0.756849551446E+03   -0.75685E+03   -0.15334E-04  3200   0.414E-02    0.283E-02
DAV:   2    -0.756849552099E+03   -0.65367E-06   -0.15829E-05  1712   0.275E-02    0.271E-02
DAV:   3    -0.756849552060E+03    0.39545E-07   -0.69306E-06  1744   0.125E-02    0.220E-02
DAV:   4    -0.756849546564E+03    0.54960E-05   -0.14422E-05  1584   0.286E-02    0.863E-03
DAV:   5    -0.756849555424E+03   -0.88602E-05   -0.16788E-05  1856   0.180E-02
   1 F= -.75684956E+03 E0= -.75684956E+03  d E =-.200131-122

  FREE ENERGIE OF THE ION-ELECTRON SYSTEM (eV)
  ---------------------------------------------------
  free  energy   TOTEN  =      -756.84955542 eV

  energy  without entropy=     -756.84955542  energy(sigma->0) =     -756.84955542

 dipolmoment           0.000000      0.000000      0.279083 electrons x Angstroem

 POSITION                                       TOTAL-FORCE (eV/Angst)
 -----------------------------------------------------------------------------------
      3.55576      6.66646      7.94416        -0.033665     -0.008548      0.035119
      1.10161      9.94994      7.95709        -0.036163     -0.003154      0.057320
      5.97470      3.18335      8.00337        -0.046655      0.005589      0.045505
      1.19338      6.52554      8.99970         0.056374      0.015391      0.007515
      3.58817      3.07834      9.05148         0.050782      0.040373      0.010281
      6.35581      9.98038      9.10855         0.035664      0.028736      0.027249
      7.63522      1.33481      9.61736        -0.001405      0.026350      0.031761
      2.92208      8.31664      9.67163        -0.010563     -0.001912      0.027039
      5.31581      4.86314      9.68124        -0.012733      0.016940      0.025589
      3.12606      5.90287     10.35984         0.015465     -0.002879      0.026300
      0.75722      9.32826     10.42305         0.012224     -0.003229      0.013000
      5.53654      2.46832     10.43016        -0.000534     -0.000244      0.010676
      0.27490      3.45763     10.82832         0.142874      0.136732      0.153933
      5.36499      7.00025     10.87942         0.097278      0.132041      0.063397
      2.44688      0.07338     10.90944         0.126199      0.139702      0.031744
      7.02860      1.35801     12.09137        -0.054530      0.072829      0.025130
      4.55703      4.88177     12.11483        -0.046582      0.034626      0.044540
      2.25992      8.30540     12.13496        -0.021781      0.038458      0.064519
      1.83360      4.64038     13.77828        -0.005527      0.005613     -0.156884
      6.98358      8.13387     13.84058        -0.081889      0.005875     -0.195864
      3.98299      1.27058     13.84449        -0.045154     -0.110383     -0.184209
      1.03514      2.48015     14.95295        -0.129112     -0.094573     -0.034155
      3.75469      9.49469     15.04170        -0.271459     -0.282877      0.098719
      6.10025      6.03462     15.06109        -0.261555     -0.179315      0.121958
      5.51691      0.14720     15.43814        -0.069879     -0.078553     -0.022686
      0.83326      7.01687     15.50342        -0.015444     -0.001595     -0.001101
      3.24925      3.60091     15.52505        -0.021602      0.000935     -0.029090
      1.05985      4.61016     16.20408         0.006836     -0.000144     -0.029593
      6.28880      8.15826     16.28668        -0.025312     -0.054006     -0.012908
      3.42006      1.22086     16.32000        -0.008864     -0.062867     -0.037334
      0.51589      9.92777     16.68454        -0.029794     -0.038299     -0.018479
      2.82664      6.39834     16.75945         0.005176     -0.034525     -0.002113
      5.21797      2.98405     16.84374        -0.027507      0.004732     -0.037547
      5.79529      9.95587     17.91861         0.023232     -0.025944     -0.049635
      0.49964      6.28390     17.93430        -0.015248     -0.005599     -0.059021
      2.88623      2.97571     17.98552         0.022822      0.011351     -0.056069
      2.65111      6.82653      9.10060        -0.004327      0.024272     -0.040240
      7.83133     10.21122      9.14091         0.011129     -0.003938     -0.032634
      5.05242      3.36095      9.14524         0.031323     -0.004863     -0.046248
      7.06640      2.19522     10.86151        -0.149204     -0.330389     -0.203365
      4.63762      5.70438     10.88010        -0.134012     -0.170681     -0.142825
      2.28592      9.13861     10.90645        -0.176861     -0.184914     -0.176005
      1.74044      3.78900     14.98881         0.246180      0.098274      0.255113
      3.96996      0.40004     15.05079         0.559891      0.458831      0.175095
      6.88786      7.29931     15.06338         0.231393      0.294371      0.070720
      6.61645      9.68356     16.72213         0.001798      0.057639      0.038630
      1.35685      6.10311     16.74417        -0.028630      0.003104      0.063198
      3.74100      2.73157     16.80989        -0.000385      0.079844      0.073849
      1.08490      3.85270      8.34544        -0.017756     -0.019168      0.007712
      2.76054      2.69138     11.86540         0.078832      0.003184      0.003565
      1.26313     10.27519     13.98905        -0.074813      0.010122      0.046262
      3.61443      6.83603     14.02440        -0.061104     -0.043561      0.020177
      6.27485      7.27402      8.12463        -0.009156     -0.006244     -0.015813
      3.31401      0.34792      8.17218        -0.007120     -0.010732     -0.004495
      0.35116      6.11631     11.88385         0.066896      0.033998     -0.001894
      0.16813      2.19759     17.80128        -0.000523      0.022704      0.022582
      5.53858      9.62448     11.89900         0.093621      0.009736     -0.007629
      6.00016      3.33235     14.03120        -0.056478     -0.020705      0.079060
      3.02667      9.03782     17.64185         0.026560      0.002769     -0.033642
      5.33547      5.65452     17.77425         0.050783     -0.031277     -0.145781
 -----------------------------------------------------------------------------------
    total drift:                                0.004927      0.021789     -0.029791
```

The slab's point 2, which is its lowest:

```
       N       E                     dE             d eps       ncg     rms          rms(c)
DAV:   1    -0.756851915299E+03   -0.75685E+03   -0.27120E-05  1968   0.284E-02    0.719E-01
DAV:   2    -0.756851916301E+03   -0.10021E-05   -0.37484E-05  1944   0.329E-02    0.498E-01
DAV:   3    -0.756851978134E+03   -0.61833E-04   -0.17138E-04  2880   0.473E-02    0.157E-01
DAV:   4    -0.756852044954E+03   -0.66821E-04   -0.53536E-05  2192   0.283E-02    0.999E-02
DAV:   5    -0.756852079762E+03   -0.34808E-04   -0.15790E-05  1768   0.262E-02    0.456E-02
DAV:   6    -0.756852115874E+03   -0.36111E-04   -0.14786E-05  1784   0.164E-02    0.478E-03
DAV:   7    -0.756852135045E+03   -0.19172E-04   -0.10180E-05  1768   0.198E-02    0.287E-03
DAV:   8    -0.756852143268E+03   -0.82222E-05   -0.85632E-06  1776   0.121E-02
   1 F= -.75685214E+03 E0= -.75685214E+03  d E =-.310636-100

  FREE ENERGIE OF THE ION-ELECTRON SYSTEM (eV)
  ---------------------------------------------------
  free  energy   TOTEN  =      -756.85214327 eV

  energy  without entropy=     -756.85214327  energy(sigma->0) =     -756.85214327

 dipolmoment           0.000000      0.000000      0.300060 electrons x Angstroem

 POSITION                                       TOTAL-FORCE (eV/Angst)
 -----------------------------------------------------------------------------------
      3.55569      6.66636      7.94553         0.007547      0.000764      0.001708
      1.08818      9.94095      7.96332        -0.001828      0.002002     -0.001252
      5.97325      3.18369      8.00405         0.007937      0.000861      0.000946
      1.19489      6.52875      9.00015        -0.006911     -0.004043      0.008197
      3.58964      3.08930      9.05455        -0.010647     -0.009329      0.003027
      6.34959      9.99008      9.12804        -0.002969      0.004947     -0.002911
      7.63822      1.33591      9.61913        -0.002222      0.001005      0.006525
      2.92202      8.31760      9.67260        -0.003215      0.002217     -0.001430
      5.31959      4.86569      9.68271         0.002192      0.006049      0.010176
      3.12650      5.90369     10.36109         0.003751      0.003330      0.000734
      0.75615      9.32970     10.42961        -0.001299     -0.004615     -0.007804
      5.53675      2.47038     10.43133         0.006487     -0.005549     -0.006026
      0.27490      3.45763     10.82832         0.145205      0.145318      0.161624
      5.36499      7.00025     10.87942         0.098779      0.148025      0.069497
      2.44688      0.07338     10.90944         0.125430      0.144384      0.020083
      7.02860      1.35801     12.09137        -0.059813      0.077375      0.023044
      4.55703      4.88177     12.11483        -0.046345      0.031126      0.048346
      2.25992      8.30540     12.13496        -0.009414      0.032817      0.063658
      1.83360      4.64038     13.77828        -0.015831      0.022619     -0.162509
      6.98358      8.13387     13.84058        -0.102725     -0.047753     -0.192496
      3.98299      1.27058     13.84449        -0.031323     -0.084443     -0.187927
      1.03514      2.48015     14.95295        -0.120714     -0.097506     -0.034225
      3.75469      9.49469     15.04170        -0.239923     -0.281673      0.109033
      6.10025      6.03462     15.06109        -0.309577     -0.271866      0.038989
      5.51691      0.14720     15.43814        -0.079225     -0.062320     -0.032351
      0.83145      7.01282     15.50040         0.005619     -0.011712      0.002504
      3.25024      3.60128     15.51706        -0.009139      0.003857      0.004362
      1.05417      4.60658     16.20072         0.005028      0.003019     -0.008687
      6.28554      8.15622     16.28343         0.001820      0.008518     -0.003810
      3.41444      1.21890     16.31855         0.000649      0.000071     -0.000419
      0.51592      9.92649     16.68653         0.017550     -0.012624      0.002779
      2.82617      6.38033     16.75651        -0.021316      0.036460     -0.011407
      5.22359      2.96973     16.81009        -0.008989     -0.031848      0.000819
      5.79287      9.95266     17.91476        -0.026029     -0.015103      0.000276
      0.48985      6.27954     17.92546         0.024176      0.006860      0.001382
      2.89981      2.98759     17.97817         0.010658      0.006639     -0.001388
      2.65183      6.82791      9.10128        -0.001273     -0.001945     -0.000317
      7.82612     10.21169      9.14960         0.002610     -0.001738     -0.000362
      5.05430      3.36443      9.14657        -0.003499      0.001282      0.005927
      7.06640      2.19522     10.86151        -0.149191     -0.294814     -0.146522
      4.63762      5.70438     10.88010        -0.116628     -0.138227     -0.116908
      2.28592      9.13861     10.90645        -0.168551     -0.175854     -0.096961
      1.74044      3.78900     14.98881         0.169158      0.059230      0.137664
      3.96996      0.40004     15.05079         0.498614      0.353604      0.150604
      6.88786      7.29931     15.06338         0.352769      0.505138      0.023920
      6.61885      9.68474     16.72044         0.003480     -0.002928      0.002526
      1.35511      6.09941     16.74287         0.010555      0.015366      0.001651
      3.74336      2.73070     16.79938        -0.015321     -0.037030     -0.017035
      1.07768      3.84874      8.34924         0.001203     -0.001706      0.003500
      2.76054      2.69138     11.86540         0.080157      0.003397      0.012218
      1.26313     10.27519     13.98905        -0.065308      0.007027      0.069473
      3.61443      6.83603     14.02440        -0.083494     -0.022955      0.015088
      6.27350      7.27725      8.12154        -0.000583      0.001409     -0.000583
      3.30504      0.34855      8.17536         0.002137     -0.000430      0.003031
      0.35116      6.11631     11.88385         0.068247      0.033820     -0.006118
      0.16012      2.23945     17.81960         0.034387     -0.057402      0.004752
      5.53858      9.62448     11.89900         0.088010      0.011562     -0.001861
      6.00016      3.33235     14.03120        -0.040696     -0.063911      0.026370
      3.09017      9.01530     17.68822         0.002540      0.022196     -0.109447
      5.37043      5.59515     17.63099        -0.022700      0.037029      0.116319
 -----------------------------------------------------------------------------------
    total drift:                                0.002988      0.022605      0.066778
```

The whole job in r²SCAN+rVV10, with the crystal's run, took 81 minutes on a machine with 16 CPU cores. For each point the relaxation's driver returned the following. Its force is the largest on a free atom, after the crystal's are taken off.

| Point | Energy (eV) | Work added back (eV) | Largest force (eV/Å) | Surface energy (J/m²) | Expected further fall (J/m²) | Electronic cycles |
| --- | --- | --- | --- | --- | --- | --- |
| 1 | −756.8496 | −0.0007 | 0.157 | 0.3260 | 0.0017 | 5 |
| 2 | −756.8521 | −0.0006 | 0.125 | 0.3257 | 0.0024 | 8 |

At the lowest point, γ = (E_slab + W − N e_crystal)/2A = (−756.8521 + (−0.0006) − 60 × (−12.66750))/(2 × 78.63) = 0.02033 eV/Å², or 0.326 J/m². PET-MAD gave 0.332. The largest force on a held atom is 0.63 eV/Å. The relaxation ends here, since a further step is expected to gain under 0.004 J/m².

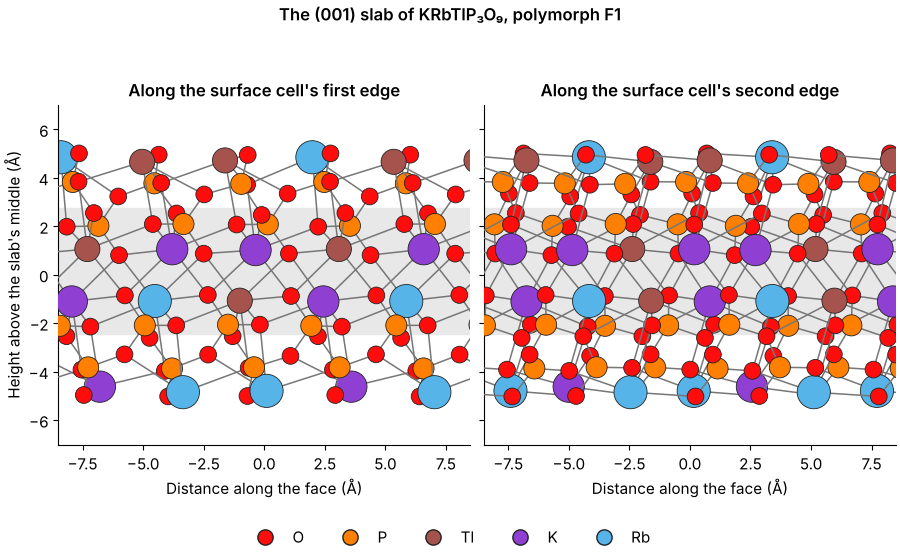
The (001) slab at its lowest point in DFT, seen edge on from two directions, with vacuum above and below. The grey band spans the atoms that were held where the crystal has them.

To test the thickness, the same cut is relaxed in PET-MAD with more repeats and a deeper skin of free atoms, in the cut's own symmetry. It returned:

| Atoms | Thickness (Å) | Energy (eV) | Crystal's energy per atom (eV) | γ (J/m²) |
| --- | --- | --- | --- | --- |
| 60 | 10.04 | −429.9347 | −7.219860 | 0.3318 |
| 120 | 21.87 | −863.1998 | −7.219860 | 0.3243 |
| 180 | 33.69 | −1296.3940 | −7.219860 | 0.3240 |

To test the mesh, the first point is run again on 3×3×1, with the crystal on 3×3×2. The crystal's energy and then the slab's:

```
  FREE ENERGIE OF THE ION-ELECTRON SYSTEM (eV)
  ---------------------------------------------------
  free  energy   TOTEN  =      -760.05022522 eV

  energy  without entropy=     -760.05022522  energy(sigma->0) =     -760.05022522

  FREE ENERGIE OF THE ION-ELECTRON SYSTEM (eV)
  ---------------------------------------------------
  free  energy   TOTEN  =      -756.85013988 eV

  energy  without entropy=     -756.85013988  energy(sigma->0) =     -756.85013988
```

With −0.0011 eV of work added back, they give 0.3259 J/m² against 0.3260, a change of −0.0001.

Once relaxed it has O, Rb and Tl outermost on top and O, Rb and K below. The atom that moved most is K 49, by 0.23 Å. The atoms are numbered in the order of VASP's output. In the table x and y lie in the face and z is the height above the slab's middle, all in Å. The move is from the atom's place in the crystal, and a positive outward move is away from the middle. Neighbours are counted out to the bonds' cutoffs.

| Atom | x | y | z | Move | Outward | Neighbours in the crystal, as cut and relaxed |
| --- | --- | --- | --- | --- | --- | --- |
| O 1 | 3.556 | 6.666 | −5.024 | 0.141 | +0.004 | 4, 2, 2 |
| O 2 | 1.088 | 9.941 | −5.007 | 0.146 | 0.000 | 4, 2, 2 |
| O 3 | 5.973 | 3.184 | −4.966 | 0.210 | 0.000 | 4, 2, 2 |
| O 4 | 1.195 | 6.529 | −3.970 | 0.122 | +0.093 | 4, 4, 4 |
| O 5 | 3.590 | 3.089 | −3.915 | 0.177 | +0.144 | 4, 4, 4 |
| O 6 | 6.350 | 9.990 | −3.842 | 0.130 | +0.105 | 4, 4, 4 |
| O 7 | 7.638 | 1.336 | −3.351 | 0.023 | −0.010 | 3, 3, 3 |
| O 8 | 2.922 | 8.318 | −3.297 | 0.019 | −0.011 | 3, 3, 3 |
| O 9 | 5.320 | 4.866 | −3.287 | 0.023 | −0.012 | 3, 3, 3 |
| O 10 | 3.127 | 5.904 | −2.609 | 0.029 | +0.026 | 3, 3, 3 |
| O 11 | 0.756 | 9.330 | −2.540 | 0.020 | +0.017 | 3, 3, 3 |
| O 12 | 5.537 | 2.470 | −2.539 | 0.035 | +0.032 | 3, 3, 3 |
| O 13 | 0.275 | 3.458 | −2.142 | held |  | 4, 4, 4 |
| O 14 | 5.365 | 7.000 | −2.090 | held |  | 4, 4, 4 |
| O 15 | 2.447 | 0.073 | −2.060 | held |  | 4, 4, 4 |
| O 16 | 7.029 | 1.358 | −0.879 | held |  | 4, 4, 4 |
| O 17 | 4.557 | 4.882 | −0.855 | held |  | 4, 4, 4 |
| O 18 | 2.260 | 8.305 | −0.835 | held |  | 4, 4, 4 |
| O 19 | 1.834 | 4.640 | 0.808 | held |  | 4, 4, 4 |
| O 20 | 6.984 | 8.134 | 0.871 | held |  | 4, 4, 4 |
| O 21 | 3.983 | 1.271 | 0.875 | held |  | 4, 4, 4 |
| O 22 | 1.035 | 2.480 | 1.983 | held |  | 4, 4, 4 |
| O 23 | 3.755 | 9.495 | 2.072 | held |  | 4, 4, 4 |
| O 24 | 6.100 | 6.035 | 2.091 | held |  | 4, 4, 4 |
| O 25 | 5.517 | 0.147 | 2.468 | held |  | 3, 3, 3 |
| O 26 | 0.831 | 7.013 | 2.530 | 0.018 | −0.015 | 3, 3, 3 |
| O 27 | 3.250 | 3.601 | 2.547 | 0.006 | +0.001 | 3, 3, 3 |
| O 28 | 1.054 | 4.607 | 3.231 | 0.012 | −0.010 | 3, 3, 3 |
| O 29 | 6.286 | 8.156 | 3.314 | 0.014 | −0.013 | 3, 3, 3 |
| O 30 | 3.414 | 1.219 | 3.349 | 0.013 | −0.012 | 3, 3, 3 |
| O 31 | 0.516 | 9.926 | 3.717 | 0.093 | +0.072 | 4, 4, 4 |
| O 32 | 2.826 | 6.380 | 3.787 | 0.125 | +0.088 | 4, 4, 4 |
| O 33 | 5.224 | 2.970 | 3.840 | 0.082 | +0.036 | 4, 4, 4 |
| O 34 | 5.793 | 9.953 | 4.945 | 0.122 | −0.014 | 4, 2, 2 |
| O 35 | 0.490 | 6.280 | 4.956 | 0.186 | −0.044 | 4, 2, 2 |
| O 36 | 2.900 | 2.988 | 5.008 | 0.105 | −0.012 | 4, 2, 2 |
| P 37 | 2.652 | 6.828 | −3.869 | 0.086 | +0.054 | 4, 4, 4 |
| P 38 | 7.826 | 10.212 | −3.820 | 0.084 | +0.053 | 4, 4, 4 |
| P 39 | 5.054 | 3.364 | −3.823 | 0.113 | +0.068 | 4, 4, 4 |
| P 40 | 7.066 | 2.195 | −2.108 | held |  | 4, 4, 4 |
| P 41 | 4.638 | 5.704 | −2.090 | held |  | 4, 4, 4 |
| P 42 | 2.286 | 9.139 | −2.063 | held |  | 4, 4, 4 |
| P 43 | 1.740 | 3.789 | 2.019 | held |  | 4, 4, 4 |
| P 44 | 3.970 | 0.400 | 2.081 | held |  | 4, 4, 4 |
| P 45 | 6.888 | 7.299 | 2.093 | held |  | 4, 4, 4 |
| P 46 | 6.619 | 9.685 | 3.751 | 0.057 | +0.040 | 4, 4, 4 |
| P 47 | 1.355 | 6.099 | 3.773 | 0.078 | +0.036 | 4, 4, 4 |
| P 48 | 3.743 | 2.731 | 3.829 | 0.051 | +0.033 | 4, 4, 4 |
| K 49 | 1.078 | 3.849 | −4.621 | 0.232 | −0.195 | 7, 5, 5 |
| K 50 | 2.761 | 2.691 | −1.105 | held |  | 7, 7, 7 |
| K 51 | 1.263 | 10.275 | 1.019 | held |  | 7, 7, 7 |
| K 52 | 3.614 | 6.836 | 1.054 | held |  | 7, 7, 7 |
| Rb 53 | 6.274 | 7.277 | −4.848 | 0.139 | −0.071 | 7, 5, 5 |
| Rb 54 | 3.305 | 0.349 | −4.795 | 0.130 | −0.050 | 7, 5, 5 |
| Rb 55 | 0.351 | 6.116 | −1.086 | held |  | 7, 7, 7 |
| Rb 56 | 0.160 | 2.239 | 4.850 | 0.145 | +0.013 | 7, 5, 5 |
| Tl 57 | 5.539 | 9.624 | −1.071 | held |  | 7, 7, 7 |
| Tl 58 | 6.000 | 3.332 | 1.061 | held |  | 7, 7, 7 |
| Tl 59 | 3.090 | 9.015 | 4.718 | 0.093 | −0.050 | 7, 5, 5 |
| Tl 60 | 5.370 | 5.595 | 4.661 | 0.210 | −0.176 | 7, 5, 5 |

These are the cut slab's bonds that have an atom within 2 Å of the outermost ones, with the same pairs of atoms after relaxing.

| Bond | Count | Mean and range as cut (Å) | Relaxed (Å) |
| --- | --- | --- | --- |
| K–O | 8 | 2.847 (2.75 to 3.11) | 2.818 (2.64 to 2.99) |
| P–O | 30 | 1.565 (1.49 to 1.62) | 1.567 (1.47 to 1.64) |
| Rb–O | 16 | 2.941 (2.83 to 3.12) | 2.901 (2.75 to 3.03) |
| Tl–O | 12 | 2.920 (2.80 to 3.15) | 2.860 (2.71 to 3.05) |

No surface stress is taken from this slab, since a held atom is under more than 0.5 eV/Å or has lost a neighbour.

By Tersoff and Hamann's rule, an STM's current follows the density of the states between the Fermi level and the bias, at the tip. The tip is set to follow the density that those states have on average 2.5 Å above the outermost atom, or 8 times their largest near 5 Å if that is more. From VASP's partial densities the program returned:

| States | Window on the slab's zero (eV) | Levels in it | Density followed (e/Å³) | Lowest and highest tip (Å) | Corrugation (Å) |
| --- | --- | --- | --- | --- | --- |
| filled | −3.32 to −2.81 | 20 | 7.51e−05 | 0.08 and 3.01 | at least 2.93 |

The tip is kept between −2.0 and 5 Å. An image that rests on few levels depends on the k-mesh. A crystal with a gap would have to be doped, or be a thin film on a conductor, to be imaged.

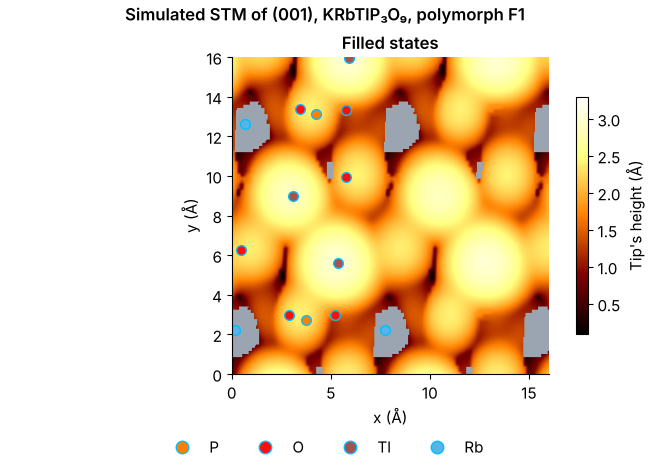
The (001) slab's upper side in a simulated constant-current STM, from its filled states within 0.5 eV of the gap. Heights are from the outermost atom, and the atoms within 1.2 Å of that are marked in the left half. In the grey areas the tip came within 1.5 Å of an atom, or within 0.15 Å of its lowest allowed height, before it reached that current, and gaps of under about 1 Å between such areas are grey too.

#### The (010) face

The slab has 60 atoms in 1 repeat of the crystal, and as cut is 11.5 Å thick between its outermost atoms, with 15.9 Å of vacuum. Its surface cell is 7.574 by 11.915 Å at 95.6°, with an area of 89.82 Å², and its k-mesh is 2×1×1. The cut breaks 6 K–O bonds, 2 P–O bonds, 5 Rb–O bonds and 3 Tl–O bonds in each surface cell. For speed the projectors are applied in real space, here and in the crystal's run. Its two sides differ, so a dipole correction is applied, and the energy is the mean of the two. The 25 atoms nearest the middle are held.

The crystal itself is calculated first, in a cell with the same surface vectors and a 2×1×2 mesh, so that errors of the mesh cancel. VASP printed:

```
  FREE ENERGIE OF THE ION-ELECTRON SYSTEM (eV)
  ---------------------------------------------------
  free  energy   TOTEN  =      -760.05174837 eV

  energy  without entropy=     -760.05174837  energy(sigma->0) =     -760.05174837

 POSITION                                       TOTAL-FORCE (eV/Angst)
 -----------------------------------------------------------------------------------
      3.74105      2.77864      1.40360        -0.002743      0.001039      0.005053
      3.52657      8.18486      6.52197        -0.004947     -0.004518      0.004473
      1.33898      7.39336      7.51934         0.003261     -0.000864      0.002828
      1.63625      1.80988      2.41170         0.000783      0.005196     -0.001056
      6.83371      3.09135      3.76587         0.002261     -0.000250      0.006082
      1.71886      8.78298      4.83434        -0.005215      0.003135     -0.003641
      6.07348      7.13315      5.04333        -0.001623     -0.004905     -0.001499
      3.48780      1.24378      4.05941        -0.000908      0.000647      0.001957
      2.20713      4.28557      2.64089         0.002884      0.001264     -0.003074
      4.01394      9.97690      4.87624         0.008490      0.003516      0.000502
      2.78117      5.74563      6.36924         0.000268     -0.002575     -0.000786
      1.21814      0.02222      4.09292         0.003326     -0.000886     -0.000313
      1.48020      2.44751      4.84312        -0.005249      0.000250     -0.002171
      1.13093      7.94042      9.97145        -0.002100     -0.001208      0.001850
      6.01084      7.84454      0.57356         0.003098      0.003845     -0.000259
      6.85845      1.68082      5.79762         0.004760      0.000122     -0.002050
      4.32439      2.72273      7.30282        -0.006877      0.000572     -0.007406
      6.92287      8.63545      8.26678        -0.003135     -0.003191     -0.004706
      3.58913      6.82228      8.57266         0.002741      0.001215      0.001344
      1.12067      1.09820      7.47605         0.008152      0.001424      0.004472
      0.05774      4.10437      6.00646        -0.001421      0.003927     -0.000203
      1.65603      9.77324      8.38743         0.005513      0.004440     -0.000011
      0.48406      5.47436      9.78217        -0.003778      0.003205      0.004562
      6.46610     -0.19770      7.36603        -0.001657      0.001201     -0.000658
      6.63570      2.19705      8.25267         0.004378     -0.000021     -0.004033
      5.84201      8.50535      3.01226         0.000698     -0.009750      0.001589
      3.74665      7.56956      4.08418         0.008547      0.001147      0.000347
      4.51424      1.33445      9.33106        -0.002881      0.001555     -0.001226
      1.44433      3.24988      0.40142        -0.004061     -0.001019     -0.004511
      3.97362      9.00386      1.35995        -0.008187      0.000833     -0.001287
      0.67102      7.30055      1.66225         0.000450      0.000466     -0.001389
      5.81959      1.65282      0.67373         0.007601      0.003763      0.000664
      5.20772      3.78593      9.48597        -0.000383      0.001950      0.005013
      6.21155     10.27978      1.32596        -0.002213     -0.005059      0.004534
      5.25274      6.02756      2.85671        -0.004048      0.007424     -0.000755
      3.60025      0.33522      0.67601         0.000243     -0.001329      0.000271
      2.19410      3.14640      1.68419         0.002155     -0.001747      0.004438
      3.19030      8.75108      5.04722        -0.003466     -0.006057     -0.000168
      2.86175      6.91667      7.28023        -0.002346      0.001914     -0.000562
      2.00574      1.26464      3.88600        -0.000379      0.000952      0.000933
     -0.03543      2.95956      5.06856        -0.000399     -0.003279     -0.001863
      0.81101      8.55598      8.51131         0.000804     -0.005598      0.001254
     -0.02444      7.40011      0.34969        -0.001020     -0.001925     -0.004632
      7.22261      1.07650      7.24933        -0.007814      0.003502     -0.002440
      5.11199      2.62765      8.56394         0.004607     -0.002891      0.004525
      5.45196      9.02088      1.53482         0.006482      0.000164     -0.000926
      5.29054      7.19268      3.78189        -0.002257      0.002392     -0.000166
      4.34837      1.60193      0.47108        -0.004117      0.002981      0.000733
      6.76885      9.76610      5.69467         0.000858      0.005362     -0.000848
      0.98468      6.15509      4.20306        -0.000738     -0.002959     -0.000695
      1.83857      3.69782      8.17814         0.001109     -0.005182      0.000316
      6.52721      4.24243      1.25704        -0.000551     -0.002388     -0.000287
      6.03183      0.27223      3.19278        -0.000064     -0.000195     -0.002045
      4.41743      9.61630      9.14552         0.000340      0.001613      0.002717
      6.14973      5.88541      7.61741         0.000591     -0.002647     -0.000218
      1.45301     10.05029      2.23296         0.000515      0.002477     -0.000235
      4.22430      3.94810      4.68340        -0.000484     -0.000449     -0.001666
      3.68234      0.02134      6.59188         0.000159     -0.000790     -0.001806
      1.33539     -0.16053     10.00389        -0.001394     -0.002285     -0.000217
      3.22822      6.37459      0.76143         0.001378      0.000476     -0.000650
 -----------------------------------------------------------------------------------
    total drift:                               -0.000203      0.010458     -0.005175
```

Its 60 atoms have −760.0517 eV, or −12.66753 eV each, and its largest force is 0.010 eV/Å. Those leftover forces are taken off the slab's, and the work that they do is added back to its energy, so that only the face moves the atoms.

The slab's point 1:

```
       N       E                     dE             d eps       ncg     rms          rms(c)
DAV:   1    -0.752047460168E+03   -0.75205E+03   -0.89687E-06   888   0.165E-02    0.133E-01
DAV:   2    -0.752047466113E+03   -0.59459E-05   -0.60943E-06   784   0.145E-02    0.105E-01
DAV:   3    -0.752047529206E+03   -0.63093E-04   -0.25354E-05   880   0.242E-02    0.407E-02
DAV:   4    -0.752047549031E+03   -0.19824E-04   -0.89113E-06   928   0.206E-02    0.129E-02
DAV:   5    -0.752047553155E+03   -0.41249E-05   -0.58815E-06   832   0.128E-02
   1 F= -.75204755E+03 E0= -.75204755E+03  d E =-.176959E-21

  FREE ENERGIE OF THE ION-ELECTRON SYSTEM (eV)
  ---------------------------------------------------
  free  energy   TOTEN  =      -752.04755316 eV

  energy  without entropy=     -752.04755316  energy(sigma->0) =     -752.04755316

 dipolmoment           0.000000      0.000000      0.523203 electrons x Angstroem

 POSITION                                       TOTAL-FORCE (eV/Angst)
 -----------------------------------------------------------------------------------
      1.77125      9.20878      8.19112         0.067850     -0.099310      0.046383
      4.35036      9.67163      7.98178        -0.042463     -0.081732      0.066225
      6.90186      1.78283      8.89326         0.010985     -0.020263     -0.060527
      2.60144      5.45061      9.70684         0.031251     -0.014062     -0.024805
      3.55094      7.82172      9.44537        -0.158071     -0.199406      0.085420
      4.30762      2.75229     10.42747         0.003951      0.022494      0.026156
      5.02424     11.74551     10.37902         0.068048      0.098965     -0.043865
      0.96450      0.82233     10.61845        -0.095479      0.030785     -0.112553
      1.30645      7.35097     10.63350         0.040187     -0.031695      0.005891
      6.62334      2.21386     11.36893         0.013927     -0.001902     -0.064899
     -0.65025      8.63466     11.36059         0.025320      0.017411     -0.022165
      1.68986      9.73085     11.41649        -0.041763     -0.021807     -0.006405
      3.58913      6.82228     11.68831        -0.092538      0.042117     -0.184511
      4.51424      1.33445     12.44671        -0.138605      0.139780      0.329799
      5.20772      3.78593     12.60162        -0.105298      0.266864      0.188387
      0.48406      5.47436     12.89783         0.039145     -0.101957     -0.249037
      1.13093      7.94042     13.08710         0.071943      0.378094     -0.481149
      1.97883      2.48820     13.87065         0.269888      0.880515      0.902527
      6.54533      7.08287     14.04279         0.368473     -0.217896     -0.543904
      6.35408      0.89114     14.14296         0.006424      0.113860      0.233590
      2.97957     11.43240     14.14524         0.029198      0.168815     -0.055679
     -0.82839      9.51810     14.79520         0.241760      0.255184     -0.279425
      4.50812      8.24218     14.82919        -0.232533      0.181124     -0.755926
      4.27554      2.01696     14.87284        -0.887888      1.264874      0.724714
      1.20551      6.53887     15.13148         0.015735      0.045533     -0.165878
      2.17074      1.04820     15.88093         0.365530      0.940248     -0.333073
      2.70481      3.48396     16.23489         0.050340     -0.061868     -0.157279
      5.40553      5.32625     16.29522        -0.022424      0.055716     -0.099071
      6.33113      7.72285     16.46385        -0.001200      0.033475     -0.085642
      0.42972      2.99057     17.26735         0.091196      0.036048     -0.028722
      4.11515      0.13668     17.29175         0.001329      0.048441     -0.064079
      4.05454      7.13102     17.51344         0.082717     -0.016779     -0.105670
      0.51519     11.34547     17.75403         0.064105      0.072905     -0.075591
      2.53572      1.87237     18.19868        -0.057046      0.030427     -0.084621
      6.29834      6.22588     18.44403        -0.131752      0.005610     -0.140337
      2.24164      4.31725     18.59104        -0.022363     -0.070816     -0.112656
      3.17832      8.96385      8.49374         0.005191      0.372919     -0.154015
      7.10134      1.09300     10.22458        -0.080686     -0.051346      0.137293
      2.74403      6.68867     10.47851         0.088036      0.123783      0.053736
      0.81101      8.55598     11.62697         0.156471     -0.285878      0.065728
      5.11199      2.62765     11.67960         0.414729     -0.487206      0.037331
      0.51006      6.63843     13.81893        -0.450708     -0.085483      0.560407
      4.88287      0.84025     13.94031         0.088965     -0.630862     -0.678442
      5.98645      8.25920     15.00406        -0.337908     -0.415728      1.251200
      2.72860      2.38472     15.15342         0.273443     -3.137641     -0.923701
      5.40632      6.54548     17.24764        -0.006082     -0.081784      0.184043
      2.68280      0.48457     17.36082        -0.046575     -0.196273      0.166688
      1.83215      3.21921     17.71151        -0.085817      0.043456      0.273427
     -0.53482     10.32899      9.13151         0.024917     -0.046010     -0.000886
      1.80085      3.34092     11.23737         0.013694      0.020993      0.065500
      7.06170      3.48075     14.72627        -0.234802      0.266855      0.025273
      1.38320      6.63602     17.89328         0.007061      0.045746      0.075107
      6.15347      5.76436     10.77132        -0.037938      0.011996      0.041980
      4.41743      9.61630     12.26118        -0.056335      0.182770      0.081648
      1.98750      9.28861     15.70219         0.237249      0.143290      0.161495
      5.55287     11.35516     16.72069         0.012627     -0.026519      0.088580
      4.53550      1.06132      8.55368         0.057272     -0.054754      0.051009
      0.18021     11.69833     13.11954        -0.047333     -0.093077     -0.190984
      3.76271      5.61291     14.23067         0.102341      0.181992      0.340969
      5.65847      3.81739     18.49181        -0.027689      0.008972      0.014992
 -----------------------------------------------------------------------------------
    total drift:                                0.007989      0.011001      0.008660
```

The slab's point 2, which is its lowest:

```
       N       E                     dE             d eps       ncg     rms          rms(c)
DAV:   1    -0.752082445259E+03   -0.75208E+03   -0.46511E-05   992   0.613E-02    0.269E-01
DAV:   2    -0.752082456442E+03   -0.11184E-04   -0.12015E-04  1424   0.356E-02    0.191E-01
DAV:   3    -0.752082579765E+03   -0.12332E-03   -0.82750E-05  1168   0.624E-02    0.733E-02
DAV:   4    -0.752082601507E+03   -0.21742E-04   -0.41889E-05  1032   0.337E-02    0.355E-02
DAV:   5    -0.752082681574E+03   -0.80067E-04   -0.15286E-05   832   0.464E-02    0.361E-02
DAV:   6    -0.752082815346E+03   -0.13377E-03   -0.76651E-05  1120   0.625E-02    0.418E-02
DAV:   7    -0.752082851300E+03   -0.35954E-04   -0.76346E-05  1248   0.319E-02    0.207E-02
DAV:   8    -0.752082853200E+03   -0.19005E-05   -0.88281E-06   912   0.177E-02
   1 F= -.75208285E+03 E0= -.75208285E+03  d E =-.117828E-35

  FREE ENERGIE OF THE ION-ELECTRON SYSTEM (eV)
  ---------------------------------------------------
  free  energy   TOTEN  =      -752.08285320 eV

  energy  without entropy=     -752.08285320  energy(sigma->0) =     -752.08285320

 dipolmoment           0.000000      0.000000      0.385426 electrons x Angstroem

 POSITION                                       TOTAL-FORCE (eV/Angst)
 -----------------------------------------------------------------------------------
      1.77318      9.23701      8.19055        -0.013994     -0.003234      0.008199
      4.36190      9.70306      8.04782         0.009635      0.009332      0.008057
      6.85115      1.74214      8.87074         0.004375      0.008915      0.020416
      2.61173      5.45018      9.70934        -0.003632     -0.000759      0.018193
      3.51883      7.82285      9.44312        -0.016514     -0.020507      0.022700
      4.29661      2.75316     10.43590        -0.003367      0.011823      0.010846
      5.03633     11.73841     10.41761         0.007935      0.005481      0.017929
      0.96541      0.85222     10.57921         0.010256      0.002915      0.017670
      1.30005      7.34182     10.64226        -0.006450      0.000971      0.018946
      6.62157      2.22586     11.35041         0.002487      0.012265      0.011711
     -0.64899      8.64637     11.36189        -0.007511     -0.010501      0.006614
      1.69309      9.72650     11.40613         0.005324      0.005581      0.022003
      3.58913      6.82228     11.68831        -0.084676      0.110573     -0.142863
      4.51424      1.33445     12.44671        -0.090235      0.102844      0.387645
      5.20772      3.78593     12.60162        -0.075816      0.252501      0.258194
      0.48406      5.47436     12.89783         0.028809     -0.092049     -0.219048
      1.13093      7.94042     13.08710         0.064911      0.416567     -0.449267
      1.97883      2.48820     13.87065         0.260291      0.865082      0.948901
      6.54533      7.08287     14.04279         0.358010     -0.184034     -0.528366
      6.35408      0.89114     14.14296         0.022267      0.090483      0.276018
      2.97957     11.43240     14.14524        -0.001077      0.145741     -0.027197
     -0.82839      9.51810     14.79520         0.258520      0.261538     -0.235734
      4.50812      8.24218     14.82919        -0.204957      0.220787     -0.782147
      4.27554      2.01696     14.87284        -0.907295      1.251715      0.705743
      1.20551      6.53887     15.13148        -0.008113      0.061901     -0.125201
      2.17074      1.04820     15.88093         0.316929      0.884080     -0.308569
      2.71238      3.47721     16.23758        -0.006621     -0.007203      0.001289
      5.39454      5.33387     16.24703         0.001016      0.006304      0.027205
      6.32251      7.72221     16.46545        -0.010663     -0.023954      0.010444
      0.41761      3.05028     17.25661        -0.002675     -0.005134      0.013505
      4.12784      0.19371     17.30324        -0.046875      0.008934      0.001808
      4.01843      7.12597     17.45120         0.008966     -0.005963      0.005036
      0.54156     11.31453     17.73062         0.021857     -0.007559      0.006378
      2.47299      1.86415     18.20459        -0.006191      0.006713      0.011207
      6.22990      6.20232     18.43138        -0.003350      0.004990      0.002886
      2.26015      4.32236     18.58841         0.001821     -0.000680      0.003151
      3.17333      9.00014      8.52037         0.004293      0.001777     -0.011323
      7.09164      1.09330     10.21639        -0.011107     -0.012225     -0.016773
      2.74273      6.69081     10.47946         0.017021      0.025781     -0.042852
      0.81101      8.55598     11.62697         0.169392     -0.372102      0.005686
      5.11199      2.62765     11.67960         0.334488     -0.391823     -0.055284
      0.51006      6.63843     13.81893        -0.411327     -0.102121      0.554244
      4.88287      0.84025     13.94031         0.139582     -0.606401     -0.696772
      5.98645      8.25920     15.00406        -0.381219     -0.420427      1.120239
      2.72860      2.38472     15.15342         0.346783     -3.159816     -0.958024
      5.37343      6.53634     17.21871        -0.009108      0.014238     -0.039258
      2.68233      0.48690     17.36110         0.020127      0.016665     -0.030484
      1.81916      3.23258     17.71586         0.012581      0.006232     -0.031536
     -0.52025     10.33218      9.13850        -0.002250     -0.004228     -0.008255
      1.80614      3.36730     11.28021        -0.003188     -0.004403     -0.002660
      7.06170      3.48075     14.72627        -0.245277      0.268663     -0.014525
      1.34648      6.64760     17.92892        -0.002133      0.001682     -0.008482
      6.12805      5.77556     10.79518        -0.003228      0.000418     -0.000737
      4.41743      9.61630     12.26118        -0.055151      0.173188      0.082953
      1.98750      9.28861     15.70219         0.240713      0.102705      0.121252
      5.54465     11.29949     16.77259         0.000405     -0.000324     -0.010499
      4.49512      0.98706      8.62230        -0.004101     -0.025385     -0.005004
      0.18021     11.69833     13.11954        -0.070719     -0.070732     -0.247492
      3.76271      5.61291     14.23067         0.043423      0.176687      0.279919
      5.58898      3.79939     18.45601        -0.013397     -0.004504     -0.008639
 -----------------------------------------------------------------------------------
    total drift:                                0.013237      0.006579     -0.106953
```

The whole job in r²SCAN+rVV10, with the crystal's run, took 54 minutes on a machine with 16 CPU cores. For each point the relaxation's driver returned the following. Its force is the largest on a free atom, after the crystal's are taken off.

| Point | Energy (eV) | Work added back (eV) | Largest force (eV/Å) | Surface energy (J/m²) | Expected further fall (J/m²) | Electronic cycles |
| --- | --- | --- | --- | --- | --- | --- |
| 1 | −752.0476 | 0.0040 | 0.407 | 0.7142 | 0.0029 | 5 |
| 2 | −752.0829 | 0.0038 | 0.052 | 0.7110 | 0.0001 | 8 |

At the lowest point, γ = (E_slab + W − N e_crystal)/2A = (−752.0829 + (0.0038) − 60 × (−12.66753))/(2 × 89.82) = 0.04438 eV/Å², or 0.711 J/m². PET-MAD gave 0.713. The largest force on a held atom is 3.32 eV/Å. The relaxation ends here, since a further step is expected to gain under 0.004 J/m².

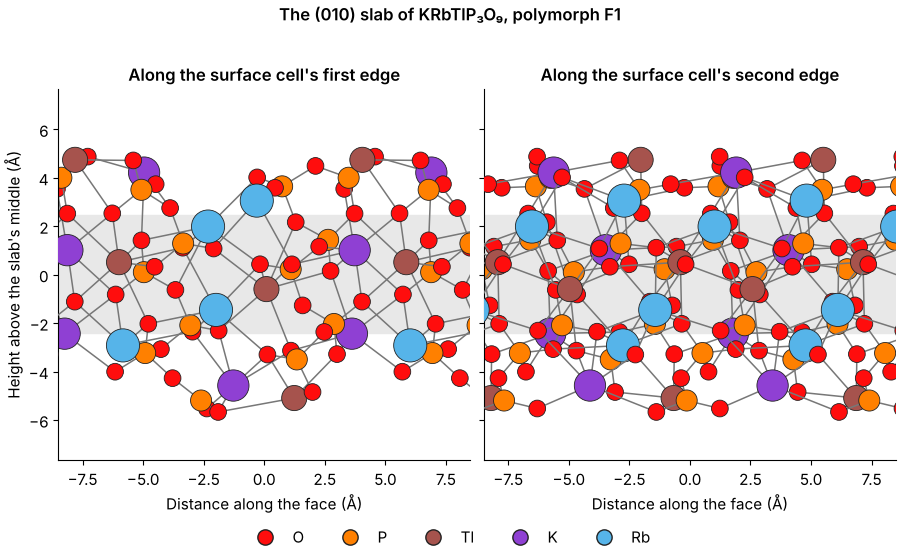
The (010) slab at its lowest point in DFT, seen edge on from two directions, with vacuum above and below. The grey band spans the atoms that were held where the crystal has them.

To test the thickness, the same cut is relaxed in PET-MAD with more repeats and a deeper skin of free atoms, in the cut's own symmetry. It returned:

| Atoms | Thickness (Å) | Energy (eV) | Crystal's energy per atom (eV) | γ (J/m²) |
| --- | --- | --- | --- | --- |
| 60 | 11.53 | −425.1878 | −7.219769 | 0.7133 |
| 120 | 21.88 | −860.0791 | −7.219769 | 0.5613 |
| 180 | 32.23 | −1293.1946 | −7.219769 | 0.5676 |

Once relaxed it has O and Tl outermost on top and O, P and Tl below. The atom that moved most is O 36, by 2.13 Å. The atoms are numbered in the order of VASP's output. In the table x and y lie in the face and z is the height above the slab's middle, all in Å. The move is from the atom's place in the crystal, and a positive outward move is away from the middle. Neighbours are counted out to the bonds' cutoffs.

| Atom | x | y | z | Move | Outward | Neighbours in the crystal, as cut and relaxed |
| --- | --- | --- | --- | --- | --- | --- |
| O 1 | 1.773 | 9.237 | −5.522 | 0.517 | −0.241 | 4, 2, 2 |
| O 2 | 4.362 | 9.703 | −5.665 | 0.446 | −0.056 | 4, 3, 3 |
| O 3 | 6.851 | 1.742 | −4.842 | 0.075 | +0.043 | 3, 1, 2 |
| O 4 | 2.612 | 5.450 | −4.004 | 0.408 | −0.224 | 4, 2, 2 |
| O 5 | 3.519 | 7.823 | −4.270 | 0.411 | +0.195 | 3, 3, 2 |
| O 6 | 4.297 | 2.753 | −3.277 | 0.045 | −0.017 | 4, 3, 3 |
| O 7 | 5.036 | 11.738 | −3.295 | 0.292 | +0.064 | 4, 4, 4 |
| O 8 | 0.965 | 0.852 | −3.134 | 0.291 | +0.012 | 4, 4, 4 |
| O 9 | 1.300 | 7.342 | −3.071 | 0.065 | −0.007 | 3, 3, 3 |
| O 10 | 6.622 | 2.226 | −2.362 | 0.037 | +0.018 | 3, 3, 3 |
| O 11 | −0.649 | 8.646 | −2.351 | 0.023 | +0.021 | 4, 4, 4 |
| O 12 | 1.693 | 9.726 | −2.307 | 0.114 | +0.097 | 4, 4, 4 |
| O 13 | 3.589 | 6.822 | −2.025 | held |  | 4, 4, 4 |
| O 14 | 4.514 | 1.334 | −1.266 | held |  | 3, 3, 2 |
| O 15 | 5.208 | 3.786 | −1.111 | held |  | 4, 4, 4 |
| O 16 | 0.484 | 5.474 | −0.815 | held |  | 4, 4, 4 |
| O 17 | 1.131 | 7.940 | −0.626 | held |  | 3, 3, 3 |
| O 18 | 1.979 | 2.488 | 0.158 | held |  | 4, 4, 4 |
| O 19 | 6.545 | 7.083 | 0.330 | held |  | 3, 3, 3 |
| O 20 | 6.354 | 0.891 | 0.430 | held |  | 4, 4, 4 |
| O 21 | 2.980 | 11.432 | 0.432 | held |  | 4, 4, 4 |
| O 22 | −0.828 | 9.518 | 1.082 | held |  | 4, 4, 4 |
| O 23 | 4.508 | 8.242 | 1.116 | held |  | 4, 4, 4 |
| O 24 | 4.276 | 2.017 | 1.160 | held |  | 3, 3, 3 |
| O 25 | 1.206 | 6.539 | 1.419 | held |  | 4, 4, 4 |
| O 26 | 2.171 | 1.048 | 2.168 | held |  | 3, 3, 3 |
| O 27 | 2.712 | 3.477 | 2.525 | 0.139 | +0.127 | 4, 4, 3 |
| O 28 | 5.395 | 5.334 | 2.534 | 0.406 | −0.079 | 4, 4, 4 |
| O 29 | 6.323 | 7.722 | 2.753 | 0.060 | −0.016 | 3, 2, 3 |
| O 30 | 0.418 | 3.050 | 3.544 | 0.953 | +0.022 | 4, 4, 3 |
| O 31 | 4.128 | 0.194 | 3.590 | 0.381 | −0.225 | 4, 3, 2 |
| O 32 | 4.018 | 7.126 | 3.738 | 0.425 | −0.102 | 3, 2, 2 |
| O 33 | 0.542 | 11.315 | 4.018 | 0.264 | +0.168 | 4, 3, 3 |
| O 34 | 2.473 | 1.864 | 4.492 | 0.503 | −0.108 | 3, 3, 2 |
| O 35 | 6.230 | 6.202 | 4.719 | 0.422 | −0.081 | 4, 2, 3 |
| O 36 | 2.260 | 4.322 | 4.876 | 2.128 | −0.887 | 4, 2, 2 |
| P 37 | 3.173 | 9.000 | −5.192 | 0.436 | −0.357 | 4, 3, 3 |
| P 38 | 7.092 | 1.093 | −3.496 | 0.199 | +0.149 | 4, 4, 4 |
| P 39 | 2.743 | 6.691 | −3.233 | 0.269 | −0.084 | 4, 4, 4 |
| P 40 | 0.811 | 8.556 | −2.086 | held |  | 4, 4, 4 |
| P 41 | 5.112 | 2.628 | −2.033 | held |  | 4, 4, 4 |
| P 42 | 0.510 | 6.638 | 0.106 | held |  | 4, 4, 4 |
| P 43 | 4.883 | 0.840 | 0.227 | held |  | 4, 4, 4 |
| P 44 | 5.986 | 8.259 | 1.291 | held |  | 4, 4, 4 |
| P 45 | 2.729 | 2.385 | 1.441 | held |  | 4, 4, 4 |
| P 46 | 5.373 | 6.536 | 3.506 | 0.465 | −0.032 | 4, 4, 4 |
| P 47 | 2.682 | 0.487 | 3.648 | 0.143 | +0.006 | 4, 4, 4 |
| P 48 | 1.819 | 3.233 | 4.003 | 1.868 | −0.822 | 4, 3, 4 |
| K 49 | −0.520 | 10.332 | −4.574 | 0.714 | −0.328 | 7, 4, 6 |
| K 50 | 1.806 | 3.367 | −2.433 | 0.332 | +0.014 | 7, 6, 6 |
| K 51 | 7.062 | 3.481 | 1.013 | held |  | 7, 7, 7 |
| K 52 | 1.346 | 6.648 | 4.216 | 1.292 | +0.257 | 7, 5, 5 |
| Rb 53 | 6.128 | 5.776 | −2.918 | 0.128 | −0.062 | 7, 5, 5 |
| Rb 54 | 4.417 | 9.616 | −1.452 | held |  | 7, 7, 6 |
| Rb 55 | 1.988 | 9.289 | 1.989 | held |  | 7, 6, 6 |
| Rb 56 | 5.545 | 11.299 | 3.060 | 0.187 | +0.111 | 7, 5, 4 |
| Tl 57 | 4.495 | 0.987 | −5.091 | 1.665 | +1.085 | 7, 6, 4 |
| Tl 58 | 0.180 | 11.698 | −0.593 | held |  | 7, 7, 7 |
| Tl 59 | 3.763 | 5.613 | 0.518 | held |  | 7, 7, 7 |
| Tl 60 | 5.589 | 3.799 | 4.743 | 1.076 | +0.303 | 7, 5, 3 |

These are the cut slab's bonds that have an atom within 2 Å of the outermost ones, with the same pairs of atoms after relaxing.

| Bond | Count | Mean and range as cut (Å) | Relaxed (Å) |
| --- | --- | --- | --- |
| K–O | 11 | 2.858 (2.73 to 3.11) | 2.861 (2.58 to 3.84) |
| P–O | 17 | 1.547 (1.48 to 1.62) | 1.541 (1.46 to 1.72) |
| Rb–O | 7 | 2.952 (2.86 to 3.12) | 3.136 (2.73 to 3.86) |
| Tl–O | 11 | 2.949 (2.87 to 3.15) | 3.440 (2.54 to 4.49) |

No surface stress is taken from this slab, since a held atom is under more than 0.5 eV/Å or has lost a neighbour.

### What the slabs give

| Face | DFT (J/m²) | PET-MAD (J/m²) | Ratio | 2γ in DFT (meV/Å²) |
| --- | --- | --- | --- | --- |
| (001) | 0.326 | 0.332 | 0.98 | 40.7 |
| (010) | 0.711 | 0.713 | 1.00 | 88.8 |

The errors of (001) in J/m² are 0.002 for further relaxation, 0.008 for the thickness and 0.000 for the mesh, which combine as √(0.002² + 0.008² + 0.000²) = 0.008. The errors of (010) in J/m² are 0.000 for further relaxation, 0.152 for the thickness and 0.000 for the mesh, which combine as √(0.000² + 0.152² + 0.000²) = 0.152. The mesh's was found on (001), and is taken for every face. The error bars cover further relaxation, the thickness and the mesh. They don't cover the functional's own error.

The least work that parts the crystal along (001) is that of making two faces, 2γ = 0.651 J/m². A real crack takes more.

### Other orderings of this polymorph

Each of these is ranked in the same way, and the faces below are calculated in DFT. Its indices refer to its own conventional cell, so they needn't name the same plane.

#### F1-287

It stands for 36% of the weight, and its P1 cell has a = 7.542, b = 10.428 and c = 11.920 Å, α = 85.7°, β = 84.2° and γ = 87.0°. In PET-MAD its faces have (001) 0.331, (1 1 −1) 0.348, (111) 0.374, (110) 0.496, (1 0 −1) 0.569, (011) 0.577, (100) 0.641, (0 1 −1) 0.659, (101) 0.674, (010) 0.802 and (1 −1 0) 0.982 J/m².

##### The (001) face of F1-287

The slab has 60 atoms in 1 repeat of the crystal, and as cut is 10.1 Å thick between its outermost atoms, with 15.9 Å of vacuum. Its surface cell is 7.542 by 10.428 Å at 87.0°, with an area of 78.55 Å², and its k-mesh is 2×2×1. The cut breaks 6 Rb–O bonds, 2 K–O bonds and 4 Tl–O bonds in each surface cell. For speed the projectors are applied in real space, here and in the crystal's run. Its two sides differ, so a dipole correction is applied, and the energy is the mean of the two. The 25 atoms nearest the middle are held.

The crystal itself is calculated first, in a cell with the same surface vectors and a 2×2×2 mesh, so that errors of the mesh cancel. VASP printed:

```
  FREE ENERGIE OF THE ION-ELECTRON SYSTEM (eV)
  ---------------------------------------------------
  free  energy   TOTEN  =      -760.07062836 eV

  energy  without entropy=     -760.07062836  energy(sigma->0) =     -760.07062836

 POSITION                                       TOTAL-FORCE (eV/Angst)
 -----------------------------------------------------------------------------------
      6.13336     10.45285      8.41005         0.002038     -0.001628      0.005431
      5.29417      4.74684      2.56369        -0.001724     -0.002013      0.005168
      3.19416      5.88587      3.38923        -0.001111     -0.000516     -0.001570
      3.48760      1.15249      9.22751         0.000193      0.000878      0.002099
      1.06343      2.44319      7.92431         0.000029      0.003981     -0.000547
      3.48598      2.98163      2.21206        -0.001800      0.002549     -0.002012
      7.83913      3.45594      3.81310         0.001901      0.003221      0.003188
      5.37861      2.82542      9.60614         0.002993      0.004055      0.000369
      4.17983      1.23583      6.76685         0.000847      0.008235     -0.011135
      5.73038      2.93146      0.94496        -0.000111      0.003744      0.005602
      4.68991      4.76988      5.03464        -0.002136     -0.000711     -0.002722
      3.18076      2.91073     10.94912        -0.001277      0.001312      0.005091
      3.31370      3.54224      8.47210        -0.004770      0.004043     -0.005187
      2.99236      8.30033      2.63939        -0.005069     -0.001960     -0.002333
      8.33534      9.35635      3.31578         0.001984      0.001834      0.004088
      8.67044      4.56846      9.18878         0.005867      0.003919     -0.002120
      6.18678      5.94597      8.00950         0.002227      0.001650      0.003794
      1.16815      6.58884      2.16305        -0.003896     -0.003207      0.003606
      5.48460      6.89281      3.77694         0.002571      0.002517     -0.003795
      2.94943      6.28440      9.67326         0.003288      0.003615      0.000052
      1.88464      4.57621      6.74590        -0.002222      0.006169     -0.007056
      3.43792      6.55513      0.93827         0.000860      0.000535     -0.002776
      2.23543      8.38878      5.07613        -0.003734     -0.005977      0.009825
      8.23137      6.29369     10.92042        -0.003458     -0.001307      0.005974
      8.45192      6.98746      8.48128         0.002240      0.000965     -0.001863
      7.65827      1.33683      2.57423         0.000333      0.002726      0.001891
      5.54616      2.39062      3.44137         0.001002      0.000918     -0.006419
      6.30305      8.08008      9.27616         0.000328     -0.002839     -0.004207
      3.82382      9.50396      7.88913        -0.006325     -0.009954     -0.001835
      6.35850     10.08404      2.00706         0.000457     -0.003642      0.002002
      3.04367     10.47789      3.79291         0.004010      0.002793     -0.005459
      8.15091      9.78684      9.66274         0.002399     -0.000607     -0.000495
      6.99133      8.10351      6.82566         0.000695     -0.010672     -0.001181
      1.14040     10.01095      0.88104         0.000558     -0.000213      0.000362
      7.08907      1.33795      5.07360        -0.001476      0.005780     -0.009783
      5.88919      9.92710     10.89810        -0.001692     -0.001935      0.001184
      4.61366     10.76167      7.95327         0.002176      0.004407      0.002167
      4.95401      3.21324      2.17971         0.001942     -0.004125      0.001311
      4.73071      5.60651      3.80838        -0.000432     -0.004986      0.002406
      3.90616      2.64388      9.68016         0.004214     -0.004679     -0.001645
      1.79596      3.73448      7.96955        -0.000332     -0.012686      0.005947
      2.64449      6.79705      2.17167         0.004979      0.001311      0.001311
      2.31779      9.18287      3.82285        -0.004983      0.003757     -0.007221
      1.47740      6.06635      9.68112         0.003045     -0.005259     -0.005191
      6.92211      7.24034      8.03262        -0.004166     -0.003446     -0.002162
      7.83639     10.26332      2.07386        -0.001745     -0.000799     -0.003887
      7.09556      2.16486      3.84155        -0.000946     -0.007829      0.009933
      6.67603      9.60742      9.67698        -0.000586      0.010159      0.000358
      6.04928      3.34208      6.97330        -0.000466      0.010551     -0.002453
      2.78011      2.62993      4.85457        -0.000740      0.004115     -0.000380
      3.27654      0.43198      1.07848         0.000122     -0.001360      0.003691
      1.29898     10.24967      7.01241        -0.000099     -0.005914     -0.000641
      7.87490      2.04971     10.73955         0.000540      0.000402      0.005037
      5.44583      5.47585     10.82232         0.000438      0.003605      0.004278
      3.12905      8.97311     10.71889        -0.000164     -0.004974      0.003254
      5.62119      9.56907      4.83250         0.000676     -0.005560     -0.002323
      0.94098      3.94598      1.12874         0.001608      0.003943     -0.000057
      6.14821      7.42470      1.05382         0.000091     -0.002342     -0.000376
      3.68112      6.75761      6.96869         0.001556      0.001889     -0.001265
      7.98198      6.15108      4.88781        -0.002747      0.001561      0.000676
 -----------------------------------------------------------------------------------
    total drift:                                0.000827      0.009708     -0.011758
```

Its 60 atoms have −760.0706 eV, or −12.66784 eV each, and its largest force is 0.014 eV/Å. Those leftover forces are taken off the slab's, and the work that they do is added back to its energy, so that only the face moves the atoms.

The slab's point 1:

```
       N       E                     dE             d eps       ncg     rms          rms(c)
DAV:   1    -0.756842342467E+03   -0.75684E+03   -0.64381E-05  2168   0.360E-02    0.155E-01
DAV:   2    -0.756842364819E+03   -0.22352E-04   -0.34662E-05  2032   0.279E-02    0.117E-01
DAV:   3    -0.756842461731E+03   -0.96912E-04   -0.16984E-04  2856   0.487E-02    0.139E-01
DAV:   4    -0.756842408207E+03    0.53524E-04   -0.17113E-05  1728   0.303E-02    0.907E-02
DAV:   5    -0.756842429628E+03   -0.21421E-04   -0.99762E-06  1624   0.282E-02    0.140E-01
DAV:   6    -0.756842468961E+03   -0.39333E-04   -0.16185E-05  1600   0.442E-02    0.157E-02
DAV:   7    -0.756842499045E+03   -0.30084E-04   -0.62757E-05  2328   0.214E-02    0.679E-02
DAV:   8    -0.756842489289E+03    0.97556E-05   -0.66438E-06  1664   0.195E-02
   1 F= -.75684249E+03 E0= -.75684249E+03  d E =-.654000E-65

  FREE ENERGIE OF THE ION-ELECTRON SYSTEM (eV)
  ---------------------------------------------------
  free  energy   TOTEN  =      -756.84248929 eV

  energy  without entropy=     -756.84248929  energy(sigma->0) =     -756.84248929

 dipolmoment           0.000000      0.000000     -0.437913 electrons x Angstroem

 POSITION                                       TOTAL-FORCE (eV/Angst)
 -----------------------------------------------------------------------------------
      1.28408     10.07582      7.95574        -0.036349     -0.015540      0.060268
      3.56530      6.59220      8.02778         0.001933      0.001155      0.055786
      5.82207      2.95510      8.02407         0.003777      0.025626      0.075084
      6.42693      9.99491      8.97992         0.040491      0.013320      0.032422
      1.22413      6.53042      9.17051        -0.029933      0.010467      0.017022
      3.51926      2.95548      9.23469        -0.002252      0.021110      0.016129
      5.30363      4.74981      9.64439         0.018822      0.057253      0.042716
      0.10405      1.33853      9.64749         0.007711      0.069941      0.050513
      2.99824      8.30032      9.72073        -0.010644      0.022414      0.050348
      0.80609      9.35837     10.36744         0.022201     -0.010877      0.059090
      3.20141      5.88818     10.46095         0.028165     -0.010475      0.039973
      5.54616      2.39062     10.51033         0.040553      0.062852      0.037740
      5.48460      6.89281     10.84590         0.257723      0.220836     -0.055602
      2.50600      0.06375     10.86188         0.162494      0.131083      0.139205
      0.29666      3.45594     10.88206         0.241760      0.220159     -0.107857
      4.68991      4.76988     12.10360         0.033918      0.043834      0.217135
      7.08907      1.33795     12.14256         0.058458      0.064654      0.168774
      2.23543      8.38878     12.14509        -0.009838     -0.019132      0.231971
      1.88464      4.57621     13.81486         0.005566     -0.023529     -0.044413
      4.17983      1.23583     13.83581         0.024573     -0.048822      0.016898
      6.99133      8.10351     13.89462         0.046618     -0.061847     -0.025444
      3.82382      9.50396     14.95809        -0.102521     -0.109830     -0.016244
      1.06343      2.44319     14.99327        -0.123368     -0.127851      0.022483
      6.18678      5.94597     15.07846        -0.108662     -0.136116     -0.032987
      5.58716      0.04317     15.50104        -0.004480      0.004401      0.005246
      3.30817      3.54103     15.55058        -0.005750     -0.012018      0.014662
      0.89859      6.98759     15.57785        -0.006923     -0.005384      0.007988
      1.11883      4.56260     16.24960         0.004445      0.010444      0.000536
      3.47420      1.14861     16.29192         0.003966     -0.003092     -0.006941
      6.29286      8.07533     16.33387        -0.000266      0.017284      0.003963
      5.29715      2.87737     16.81787        -0.052943     -0.028488     -0.004305
      0.55652      9.83261     16.81606        -0.061204     -0.022679     -0.003574
      2.87408      6.32862     16.86923        -0.064078     -0.035113      0.000699
      5.77892      9.85617     17.97540         0.024592     -0.000233     -0.037234
      0.53986      6.21806     17.99669         0.028651     -0.001445     -0.019192
      2.98968      2.87585     18.00410         0.020829      0.001233     -0.031734
      7.89596     10.26471      9.08400        -0.001595     -0.042198     -0.101223
      2.69748      6.80011      9.20503         0.045871     -0.012614     -0.116007
      4.98890      3.22025      9.21459         0.019270     -0.048457     -0.110651
      4.73071      5.60651     10.87734        -0.257584     -0.248734     -0.163200
      2.31779      9.18287     10.89181        -0.227621     -0.158223     -0.307331
      7.09556      2.16486     10.91051        -0.484347     -0.422520     -0.267006
      4.07599      0.34753     15.02223         0.167398      0.246967      0.123198
      1.79596      3.73448     15.03851         0.133464      0.226441      0.042157
      6.92211      7.24034     15.10158         0.177467      0.128206      0.054883
      6.62525      9.59737     16.79261         0.010548     -0.008130     -0.001187
      3.82427      2.63920     16.80718         0.022241      0.002534     -0.021356
      1.40714      6.05245     16.81216         0.035971      0.008172     -0.016452
      3.36884      0.35823      8.28636        -0.010330     -0.012152     -0.014874
      2.78011      2.62993     11.92353         0.056954      0.009834     -0.055465
      6.04928      3.34208     14.04226        -0.066566     -0.016412      0.007413
      1.29898     10.24967     14.08137        -0.058599     -0.009951     -0.023905
      5.62119      9.56907     11.90146         0.074373      0.022141     -0.085777
      3.06545      9.05580     17.69869         0.000416      0.007442     -0.005727
      0.24113      2.12840     17.76432         0.002492      0.002392     -0.002940
      5.35825      5.56422     17.81400        -0.019413      0.008286     -0.002972
      6.25666      7.28224      8.16334        -0.050983      0.030319      0.100197
      0.97834      3.87268      8.24301        -0.016700     -0.034191      0.094430
      0.43952      6.15108     11.95677         0.071463      0.029313     -0.054940
      3.68112      6.75761     14.03765        -0.082226     -0.034058     -0.052394
 -----------------------------------------------------------------------------------
    total drift:                               -0.012159     -0.010262     -0.009818
```

The slab's point 2, which is its lowest:

```
       N       E                     dE             d eps       ncg     rms          rms(c)
DAV:   1    -0.756559573904E+03   -0.75656E+03   -0.90084E+01  2568   0.214E+01    0.127E+00
DAV:   2    -0.756840487420E+03   -0.28091E+00   -0.23152E+00  2864   0.560E+00    0.554E-01
DAV:   3    -0.756852433942E+03   -0.11947E-01   -0.12017E-01  3680   0.121E+00    0.417E-01
DAV:   4    -0.756850855103E+03    0.15788E-02   -0.10427E-02  3304   0.402E-01    0.252E-01
DAV:   5    -0.756850620729E+03    0.23437E-03   -0.22746E-03  3536   0.146E-01    0.201E-01
DAV:   6    -0.756850694168E+03   -0.73439E-04   -0.42044E-04  3864   0.777E-02    0.150E-01
DAV:   7    -0.756850795400E+03   -0.10123E-03   -0.47990E-04  3256   0.771E-02    0.540E-02
DAV:   8    -0.756850813412E+03   -0.18012E-04   -0.33328E-04  3344   0.687E-02    0.309E-02
DAV:   9    -0.756850829732E+03   -0.16320E-04   -0.10606E-04  2808   0.373E-02
   1 F= -.75685083E+03 E0= -.75685083E+03  d E =-.706780E-68

  FREE ENERGIE OF THE ION-ELECTRON SYSTEM (eV)
  ---------------------------------------------------
  free  energy   TOTEN  =      -756.85082973 eV

  energy  without entropy=     -756.85082973  energy(sigma->0) =     -756.85082973

 dipolmoment           0.000000      0.000000     -0.432650 electrons x Angstroem

 POSITION                                       TOTAL-FORCE (eV/Angst)
 -----------------------------------------------------------------------------------
      1.27255     10.06427      7.96152        -0.005203     -0.008674     -0.001948
      3.56166      6.58819      8.03182         0.013089     -0.003135     -0.005005
      5.83472      2.95868      8.02876         0.021332      0.010202      0.005266
      6.42068     10.01451      9.00226        -0.005109      0.000487      0.012488
      1.22012      6.53863      9.18099        -0.014283     -0.002586      0.004740
      3.52435      2.95799      9.23079        -0.003165      0.008649     -0.011685
      5.30763      4.75234      9.64659         0.003734      0.002000      0.002189
      0.11341      1.34193      9.65109         0.008831      0.006681     -0.000847
      2.99955      8.30149      9.72278        -0.003578     -0.003032     -0.001434
      0.80434      9.36070     10.37587         0.000828      0.000261      0.007246
      3.20181      5.88952     10.46483        -0.002192     -0.000444     -0.002826
      5.54616      2.39062     10.51033         0.079545      0.062062      0.028514
      5.48460      6.89281     10.84590         0.268015      0.262507     -0.036624
      2.50600      0.06375     10.86188         0.166003      0.138997      0.129509
      0.29666      3.45594     10.88206         0.243891      0.255191     -0.080459
      4.68991      4.76988     12.10360         0.044448      0.048376      0.223409
      7.08907      1.33795     12.14256         0.054088      0.073697      0.164660
      2.23543      8.38878     12.14509         0.004981     -0.031156      0.245054
      1.88464      4.57621     13.81486         0.007019     -0.021354     -0.046721
      4.17983      1.23583     13.83581         0.020029     -0.042835      0.011322
      6.99133      8.10351     13.89462         0.050436     -0.061957     -0.024019
      3.82382      9.50396     14.95809        -0.101939     -0.124960     -0.029431
      1.06343      2.44319     14.99327        -0.120768     -0.138630      0.011322
      6.18678      5.94597     15.07846        -0.106893     -0.145635     -0.043234
      5.58658      0.04346     15.49909         0.002152     -0.000941      0.002597
      3.30781      3.54005     15.54930        -0.004519      0.003796     -0.008984
      0.89739      6.98786     15.57864         0.002140      0.000113     -0.005613
      1.11539      4.56123     16.24797         0.001891      0.002501     -0.004870
      3.47000      1.14672     16.28985        -0.002527      0.000384      0.000525
      6.28821      8.07456     16.33218        -0.003111     -0.005348     -0.006612
      5.29696      2.86731     16.81020         0.003940     -0.001964     -0.006350
      0.55340      9.82562     16.81227         0.003189     -0.004345     -0.004472
      2.87148      6.32072     16.86690         0.007546     -0.001299     -0.004519
      5.77710      9.85846     17.97090        -0.002445     -0.002265     -0.001382
      0.53906      6.21736     17.99519        -0.001781     -0.002381      0.001880
      2.99244      2.87748     18.00011         0.000621      0.001642      0.001827
      7.89266     10.26720      9.09212        -0.017253     -0.007573      0.005464
      2.69467      6.80068      9.20695         0.003735     -0.000839      0.006828
      4.99368      3.22130      9.21252         0.006279     -0.002045      0.003965
      4.73071      5.60651     10.87734        -0.274897     -0.285312     -0.122742
      2.31779      9.18287     10.89181        -0.214094     -0.138622     -0.227798
      7.09556      2.16486     10.91051        -0.494939     -0.414986     -0.204148
      4.07599      0.34753     15.02223         0.144871      0.227653      0.071950
      1.79596      3.73448     15.03851         0.107662      0.215588      0.015440
      6.92211      7.24034     15.10158         0.143243      0.118669      0.037251
      6.62252      9.59506     16.78945         0.000409      0.010834      0.001345
      3.82406      2.63631     16.80285         0.006977     -0.005170     -0.000363
      1.40497      6.05016     16.81066        -0.000777     -0.006677     -0.001424
      3.35628      0.35756      8.27773        -0.005759     -0.003548     -0.004144
      2.78011      2.62993     11.92353         0.063301      0.006405     -0.055284
      6.04928      3.34208     14.04226        -0.065645     -0.018078      0.006365
      1.29898     10.24967     14.08137        -0.058386     -0.012415     -0.028596
      5.62119      9.56907     11.90146         0.068039      0.030378     -0.071436
      3.06347      9.05568     17.69121         0.000956     -0.003268      0.005311
      0.24150      2.12456     17.75739         0.001691      0.000852      0.005890
      5.35042      5.55931     17.80741         0.000295      0.005959      0.005708
      6.24036      7.30639      8.20239        -0.027903      0.018129      0.069747
      0.97516      3.86838      8.26775        -0.012338     -0.010490      0.056589
      0.43952      6.15108     11.95677         0.078200      0.032945     -0.045816
      3.68112      6.75761     14.03765        -0.083897     -0.032996     -0.055617
 -----------------------------------------------------------------------------------
    total drift:                               -0.028643      0.014600      0.066516
```

The whole job in r²SCAN+rVV10, with the crystal's run, took 76 minutes on a machine with 16 CPU cores. For each point the relaxation's driver returned the following. Its force is the largest on a free atom, after the crystal's are taken off.

| Point | Energy (eV) | Work added back (eV) | Largest force (eV/Å) | Surface energy (J/m²) | Expected further fall (J/m²) | Electronic cycles |
| --- | --- | --- | --- | --- | --- | --- |
| 1 | −756.8425 | 0.0000 | 0.125 | 0.3292 | 0.0007 | 8 |
| 2 | −756.8508 | −0.0003 | 0.078 | 0.3283 | 0.0005 | 9 |

At the lowest point, γ = (E_slab + W − N e_crystal)/2A = (−756.8508 + (−0.0003) − 60 × (−12.66784))/(2 × 78.55) = 0.02049 eV/Å², or 0.328 J/m². PET-MAD gave 0.331. The largest force on a held atom is 0.68 eV/Å. The relaxation ends here, since a further step is expected to gain under 0.004 J/m².

To test the thickness, the same cut is relaxed in PET-MAD with more repeats and a deeper skin of free atoms, in the cut's own symmetry. It returned:

| Atoms | Thickness (Å) | Energy (eV) | Crystal's energy per atom (eV) | γ (J/m²) |
| --- | --- | --- | --- | --- |
| 60 | 10.07 | −429.9668 | −7.220224 | 0.3311 |
| 120 | 21.90 | −863.2435 | −7.220224 | 0.3247 |
| 180 | 33.73 | −1296.4586 | −7.220224 | 0.3245 |

Once relaxed it has O and Rb outermost on top and O, Tl and K below. The atom that moved most is O 36, by 0.19 Å. The atoms are numbered in the order of VASP's output. In the table x and y lie in the face and z is the height above the slab's middle, all in Å. The move is from the atom's place in the crystal, and a positive outward move is away from the middle. Neighbours are counted out to the bonds' cutoffs.

| Atom | x | y | z | Move | Outward | Neighbours in the crystal, as cut and relaxed |
| --- | --- | --- | --- | --- | --- | --- |
| O 1 | 1.273 | 10.064 | −5.023 | 0.143 | −0.012 | 4, 2, 2 |
| O 2 | 3.562 | 6.588 | −4.952 | 0.130 | −0.025 | 4, 2, 2 |
| O 3 | 5.835 | 2.959 | −4.955 | 0.109 | −0.015 | 4, 2, 2 |
| O 4 | 6.421 | 10.015 | −3.982 | 0.119 | +0.074 | 4, 4, 4 |
| O 5 | 1.220 | 6.539 | −3.803 | 0.088 | +0.051 | 4, 4, 4 |
| O 6 | 3.524 | 2.958 | −3.753 | 0.067 | +0.050 | 4, 4, 4 |
| O 7 | 5.308 | 4.752 | −3.337 | 0.020 | −0.014 | 3, 3, 3 |
| O 8 | 0.113 | 1.342 | −3.333 | 0.010 | −0.008 | 3, 3, 3 |
| O 9 | 3.000 | 8.301 | −3.261 | 0.016 | −0.014 | 3, 3, 3 |
| O 10 | 0.804 | 9.361 | −2.608 | 0.015 | +0.009 | 3, 3, 3 |
| O 11 | 3.202 | 5.890 | −2.519 | 0.011 | −0.007 | 3, 3, 3 |
| O 12 | 5.546 | 2.391 | −2.474 | held |  | 3, 3, 3 |
| O 13 | 5.485 | 6.893 | −2.138 | held |  | 4, 4, 4 |
| O 14 | 2.506 | 0.064 | −2.122 | held |  | 4, 4, 4 |
| O 15 | 0.297 | 3.456 | −2.102 | held |  | 4, 4, 4 |
| O 16 | 4.690 | 4.770 | −0.880 | held |  | 4, 4, 4 |
| O 17 | 7.089 | 1.338 | −0.841 | held |  | 4, 4, 4 |
| O 18 | 2.235 | 8.389 | −0.839 | held |  | 4, 4, 4 |
| O 19 | 1.885 | 4.576 | 0.831 | held |  | 4, 4, 4 |
| O 20 | 4.180 | 1.236 | 0.852 | held |  | 4, 4, 4 |
| O 21 | 6.991 | 8.104 | 0.911 | held |  | 4, 4, 4 |
| O 22 | 3.824 | 9.504 | 1.974 | held |  | 4, 4, 4 |
| O 23 | 1.063 | 2.443 | 2.009 | held |  | 4, 4, 4 |
| O 24 | 6.187 | 5.946 | 2.094 | held |  | 4, 4, 4 |
| O 25 | 5.587 | 0.043 | 2.515 | 0.023 | +0.020 | 3, 3, 3 |
| O 26 | 3.308 | 3.540 | 2.565 | 0.010 | +0.008 | 3, 3, 3 |
| O 27 | 0.897 | 6.988 | 2.595 | 0.031 | +0.028 | 3, 3, 3 |
| O 28 | 1.115 | 4.561 | 3.264 | 0.017 | −0.010 | 3, 3, 3 |
| O 29 | 3.470 | 1.147 | 3.306 | 0.020 | −0.007 | 3, 3, 3 |
| O 30 | 6.288 | 8.075 | 3.348 | 0.020 | −0.013 | 3, 3, 3 |
| O 31 | 5.297 | 2.867 | 3.826 | 0.163 | +0.135 | 4, 4, 4 |
| O 32 | 0.553 | 9.826 | 3.828 | 0.105 | +0.081 | 4, 4, 4 |
| O 33 | 2.871 | 6.321 | 3.883 | 0.151 | +0.125 | 4, 4, 4 |
| O 34 | 5.777 | 9.858 | 4.987 | 0.131 | +0.004 | 4, 2, 2 |
| O 35 | 0.539 | 6.217 | 5.011 | 0.168 | +0.006 | 4, 2, 2 |
| O 36 | 2.992 | 2.877 | 5.016 | 0.192 | −0.018 | 4, 2, 2 |
| P 37 | 7.893 | 10.267 | −3.892 | 0.076 | +0.051 | 4, 4, 4 |
| P 38 | 2.695 | 6.801 | −3.777 | 0.061 | +0.034 | 4, 4, 4 |
| P 39 | 4.994 | 3.221 | −3.772 | 0.054 | +0.036 | 4, 4, 4 |
| P 40 | 4.731 | 5.607 | −2.107 | held |  | 4, 4, 4 |
| P 41 | 2.318 | 9.183 | −2.092 | held |  | 4, 4, 4 |
| P 42 | 7.096 | 2.165 | −2.074 | held |  | 4, 4, 4 |
| P 43 | 4.076 | 0.348 | 2.038 | held |  | 4, 4, 4 |
| P 44 | 1.796 | 3.734 | 2.054 | held |  | 4, 4, 4 |
| P 45 | 6.922 | 7.240 | 2.118 | held |  | 4, 4, 4 |
| P 46 | 6.623 | 9.595 | 3.805 | 0.070 | +0.044 | 4, 4, 4 |
| P 47 | 3.824 | 2.636 | 3.819 | 0.098 | +0.054 | 4, 4, 4 |
| P 48 | 1.405 | 6.050 | 3.827 | 0.096 | +0.061 | 4, 4, 4 |
| K 49 | 3.356 | 0.358 | −4.706 | 0.170 | −0.130 | 7, 5, 5 |
| K 50 | 2.780 | 2.630 | −1.061 | held |  | 7, 7, 7 |
| K 51 | 6.049 | 3.342 | 1.058 | held |  | 7, 7, 7 |
| K 52 | 1.299 | 10.250 | 1.097 | held |  | 7, 7, 7 |
| Rb 53 | 5.621 | 9.569 | −1.083 | held |  | 7, 7, 7 |
| Rb 54 | 3.063 | 9.056 | 4.707 | 0.143 | −0.097 | 7, 5, 5 |
| Rb 55 | 0.241 | 2.125 | 4.773 | 0.128 | −0.051 | 7, 5, 5 |
| Rb 56 | 5.350 | 5.559 | 4.823 | 0.152 | −0.084 | 7, 5, 5 |
| Tl 57 | 6.240 | 7.306 | −4.782 | 0.170 | −0.080 | 7, 5, 5 |
| Tl 58 | 0.975 | 3.868 | −4.716 | 0.110 | −0.070 | 7, 5, 5 |
| Tl 59 | 0.440 | 6.151 | −1.027 | held |  | 7, 7, 7 |
| Tl 60 | 3.681 | 6.758 | 1.054 | held |  | 7, 7, 7 |

These are the cut slab's bonds that have an atom within 2 Å of the outermost ones, with the same pairs of atoms after relaxing.

| Bond | Count | Mean and range as cut (Å) | Relaxed (Å) |
| --- | --- | --- | --- |
| K–O | 8 | 2.833 (2.76 to 3.10) | 2.820 (2.73 to 3.00) |
| P–O | 30 | 1.565 (1.48 to 1.62) | 1.567 (1.47 to 1.64) |
| Rb–O | 16 | 2.952 (2.85 to 3.15) | 2.888 (2.76 to 3.06) |
| Tl–O | 12 | 2.913 (2.80 to 3.19) | 2.871 (2.73 to 3.08) |

#### F1-2576

It stands for 14% of the weight, and its P1 cell has a = 7.499, b = 10.498 and c = 11.928 Å, α = 86.2°, β = 84.0° and γ = 86.7°. In PET-MAD its faces have (001) 0.330, (1 1 −1) 0.345, (111) 0.374, (110) 0.492, (1 0 −1) 0.509, (0 1 −1) 0.575, (101) 0.631, (011) 0.720, (100) 0.773, (010) 0.824 and (1 −1 0) 1.068 J/m².

##### The (001) face of F1-2576

The slab has 60 atoms in 1 repeat of the crystal, and as cut is 10.0 Å thick between its outermost atoms, with 15.9 Å of vacuum. Its surface cell is 7.499 by 10.498 Å at 86.7°, with an area of 78.59 Å², and its k-mesh is 2×2×1. The cut breaks 6 Rb–O bonds, 4 Tl–O bonds and 2 K–O bonds in each surface cell. For speed the projectors are applied in real space, here and in the crystal's run. Its two sides differ, so a dipole correction is applied, and the energy is the mean of the two. The 24 atoms nearest the middle are held.

The crystal itself is calculated first, in a cell with the same surface vectors and a 2×2×2 mesh, so that errors of the mesh cancel. VASP printed:

```
  FREE ENERGIE OF THE ION-ELECTRON SYSTEM (eV)
  ---------------------------------------------------
  free  energy   TOTEN  =      -760.02026574 eV

  energy  without entropy=     -760.02026574  energy(sigma->0) =     -760.02026574

 POSITION                                       TOTAL-FORCE (eV/Angst)
 -----------------------------------------------------------------------------------
      5.06844      9.64682      2.58262         0.001571     -0.000105      0.000111
      5.39314      4.67242      8.46076        -0.005582     -0.002235     -0.001879
      3.24854      5.79912      9.18102        -0.000917      0.001505     -0.001497
      2.91088     10.67617      3.36972        -0.000094     -0.002063     -0.000062
      7.28898      1.59600      2.17655        -0.001169     -0.003538      0.003682
      3.49765      3.03897      7.99679         0.005436     -0.006880     -0.001219
      7.77236      3.30361      9.73892         0.000390     -0.005688      0.000815
      4.10060      1.94252      3.87795        -0.003152      0.000308     -0.002886
      2.95823      0.21007      0.91098         0.002036     -0.002510      0.004704
      5.75191      2.90253      6.75512         0.001517     -0.003605     -0.002512
      4.67906      4.78164     10.92553        -0.002886     -0.001980      0.004754
      1.78468      1.95013      5.03529         0.000294     -0.003280     -0.003926
      2.09064      2.59472      2.59729        -0.000536     -0.001081      0.001035
      3.12670      8.19553      8.40313         0.002439      0.005304      0.000784
      8.48810      9.24302      9.25000         0.002001      0.005116      0.000588
      7.47086      3.72098      3.41627         0.001419      0.001430     -0.001370
      5.01687      5.14222      2.14560         0.003105      0.004904     -0.002486
      1.28167      6.53256      7.86932         0.006204     -0.000339     -0.000241
      5.54261      6.83378      9.62394         0.004729      0.006020     -0.001585
      1.85019      5.37816      3.85158         0.004412      0.000465      0.000282
      0.63067      3.71455      0.94876         0.001355     -0.001927      0.000859
      3.60738      6.40870      6.74027        -0.012935      0.006989      0.002104
      2.53658      8.15838     10.88372        -0.003985      0.006989     -0.006893
      7.05186      5.54759      5.03804         0.000764     -0.001696     -0.008488
      7.35882      6.09443      2.56629        -0.004185      0.004181      0.003519
      7.64381      1.16978      8.49793         0.001174     -0.004022     -0.002571
      5.49849      2.27359      9.22375        -0.002711     -0.001051      0.001859
      5.27815      7.26176      3.37124        -0.001864      0.000830     -0.007372
      2.83097      8.53208      2.11198         0.002360      0.003753     -0.002073
      6.43465      9.90456      8.05089         0.003167     -0.001026     -0.004379
      3.25138     10.31737      9.66820        -0.001137     -0.004958      0.006450
      7.14844      8.97584      3.71003        -0.006299     -0.000269     -0.001399
      5.91942      7.21283      0.89723         0.001320      0.002799      0.005714
      8.67443      9.92709      6.78114        -0.004473     -0.000574      0.011201
      6.92535      1.18925     10.94354         0.000135     -0.003590      0.004860
      4.95904      9.02851      5.06632         0.006087      0.000382     -0.007030
      3.53385      9.84827      2.13375        -0.002112     -0.000168     -0.001365
      4.97741      3.18614      7.99079        -0.003733      0.002716     -0.001279
      4.77356      5.56384      9.66558         0.000515     -0.000710     -0.002493
      2.63026      1.71144      3.83940         0.001048      0.000685      0.001569
      0.55997      2.87281      2.16948         0.002262      0.004232     -0.001310
      2.75761      6.69582      7.92808        -0.002150     -0.006749     -0.008398
      2.53207      9.01441      9.66636         0.005579      0.002142      0.005470
      7.86639      5.23196      3.83777        -0.000850      0.000125      0.007108
      5.82915      6.38752      2.13004        -0.001634     -0.003577      0.002854
      7.90028     10.14315      8.03264        -0.000878     -0.000175     -0.005723
      7.01649      2.02567      9.71775        -0.000106      0.008180     -0.001431
      5.67574      8.76239      3.79347         0.000680     -0.000787      0.003950
      6.60504      1.08510      4.86710         0.000265     -0.002967     -0.003512
      6.25602      7.32874      6.98018         0.000493      0.001045      0.001043
      2.50611      5.87797      1.11112        -0.000705      0.004360      0.004037
      4.37925      4.59888      4.80932         0.000426     -0.002866     -0.004544
      0.99282      3.81903      6.97701         0.000175     -0.002768     -0.001945
      2.84656      2.47011     10.78954         0.000352     -0.003509      0.003416
      8.07640      5.95613     10.72722        -0.000366     -0.000923      0.003558
      5.74538      9.41183     10.79933        -0.000544      0.003848      0.003551
      4.83479      2.39552      1.08988        -0.001238      0.000819     -0.000536
      3.92199     10.84251      6.98754         0.000522      0.001589     -0.000384
      7.80508      9.40412      1.04125         0.002382     -0.001059     -0.000715
      2.12191      8.06966      4.85174        -0.000377     -0.002037      0.003624
 -----------------------------------------------------------------------------------
    total drift:                               -0.009143      0.000815      0.007160
```

Its 60 atoms have −760.0203 eV, or −12.66700 eV each, and its largest force is 0.015 eV/Å. Those leftover forces are taken off the slab's, and the work that they do is added back to its energy, so that only the face moves the atoms.

The slab's point 1:

```
       N       E                     dE             d eps       ncg     rms          rms(c)
DAV:   1    -0.756803236482E+03   -0.75680E+03   -0.27115E-05  1768   0.328E-02    0.381E-02
DAV:   2    -0.756803228018E+03    0.84635E-05   -0.87430E-06  1816   0.245E-02    0.291E-02
DAV:   3    -0.756803215966E+03    0.12053E-04   -0.23601E-05  1808   0.361E-02    0.568E-03
DAV:   4    -0.756803219908E+03   -0.39428E-05   -0.80130E-06  1640   0.170E-02    0.330E-03
DAV:   5    -0.756803214257E+03    0.56515E-05   -0.32616E-06  1616   0.104E-02
   1 F= -.75680321E+03 E0= -.75680321E+03  d E =-.249566E-89

  FREE ENERGIE OF THE ION-ELECTRON SYSTEM (eV)
  ---------------------------------------------------
  free  energy   TOTEN  =      -756.80321426 eV

  energy  without entropy=     -756.80321426  energy(sigma->0) =     -756.80321426

 dipolmoment           0.000000      0.000000     -0.407500 electrons x Angstroem

 POSITION                                       TOTAL-FORCE (eV/Angst)
 -----------------------------------------------------------------------------------
      5.98907      7.30845      7.96449         0.027167     -0.008568      0.081629
      3.05677      0.31544      7.96907         0.021968     -0.006977      0.076544
      0.73401      3.81648      8.00715        -0.025678     -0.041088      0.063946
      2.77796      8.61778      9.07806         0.006823      0.005492      0.036143
      5.01040      5.19635      9.13665         0.022836     -0.010725      0.008210
      7.25315      1.67469      9.14485         0.005756     -0.006132      0.000469
      7.36826      6.10552      9.63015         0.020928     -0.001617      0.054089
      5.06762      9.63961      9.64138         0.049309      0.001624      0.026319
      2.09307      2.59171      9.65710         0.053592     -0.014952      0.041063
      2.31268      0.20212     10.41382         0.008112      0.014376      0.026158
      5.28394      7.26299     10.42443         0.002409      0.037040      0.038101
      7.47729      3.72827     10.45627         0.004941      0.027666      0.043925
      7.14844      8.97584     10.76280         0.272255      0.181840     -0.110692
      1.85019      5.37816     10.90436         0.206126      0.074195      0.154312
      4.10060      1.94252     10.93072         0.273105      0.139047     -0.064001
      1.78468      1.95013     12.08807         0.047274     -0.021062      0.181673
      7.05186      5.54759     12.09081         0.023666     -0.012845      0.162066
      4.95904      9.02851     12.11909         0.047233      0.058015      0.178966
      3.60738      6.40870     13.79304        -0.056735      0.058216     -0.002366
      5.75191      2.90253     13.80789        -0.038430      0.003026     -0.043296
      1.17577      9.92709     13.83392        -0.024343      0.037859     -0.039517
      1.28167      6.53256     14.92209        -0.133909     -0.050472     -0.005843
      3.49765      3.03897     15.04956        -0.141943     -0.049901      0.004338
      6.43465      9.90456     15.10366        -0.179333     -0.092013     -0.011782
      3.12659      8.18542     15.47877        -0.001838     -0.003001      0.006711
      5.39125      4.66872     15.52080        -0.021006     -0.005778      0.016290
      0.14167      1.15972     15.57402        -0.010217      0.000263      0.017588
      3.24316      5.79095     16.22783        -0.003145      0.007897     -0.017384
      5.49384      2.27112     16.26969         0.012440     -0.000814      0.003687
      0.98105      9.23664     16.29080        -0.004741      0.006576      0.004259
      5.55889      6.73644     16.81847        -0.044360     -0.034489     -0.017617
      3.27523     10.24479     16.81479        -0.045287     -0.046594      0.006674
      0.29533      3.21818     16.90575        -0.064761     -0.062095     -0.003068
      2.41721      8.07889     17.94319         0.007465      0.031314     -0.031861
      4.56849      4.62219     17.95624         0.023979      0.035088     -0.049854
      6.80830      1.08226     17.99968         0.014636      0.039276     -0.034562
      5.85658      6.42713      9.14425        -0.007678      0.032194     -0.128135
      3.55430      9.89643      9.13731        -0.040034      0.064797     -0.118464
      0.58685      2.92246      9.17044        -0.035256      0.038594     -0.096182
      5.67574      8.76239     10.84624        -0.435312     -0.304899     -0.203924
      0.36772      5.23196     10.89054        -0.282478     -0.130596     -0.229610
      2.63026      1.71144     10.89217        -0.334469     -0.153237     -0.274289
      2.75761      6.69582     14.98085         0.314452      0.054826      0.121451
      4.97741      3.18614     15.04356         0.290292      0.036553      0.012045
      7.90028     10.14315     15.08541         0.169416      0.152466      0.049588
      4.73898      5.49110     16.77294         0.010772     -0.002557      0.002503
      2.50012      8.96918     16.76646         0.024408      0.006701      0.006166
      6.98250      1.96825     16.82952         0.022011      0.020099     -0.011913
      2.47550      5.99771      8.32736        -0.012235     -0.016436     -0.010808
      4.37925      4.59888     11.86210         0.045421      0.040723     -0.054045
      6.60504      1.08510     11.91987         0.035267      0.058016     -0.053998
      6.25602      7.32874     14.03295        -0.044087     -0.051572     -0.000235
      0.99282      3.81903     14.02979        -0.052463     -0.070776      0.009701
      0.65028      5.85833     17.68473        -0.005648     -0.002181      0.011734
      2.90163      2.34592     17.77344        -0.004909     -0.003327      0.000488
      5.78741      9.29266     17.81358        -0.000399     -0.004122      0.005913
      7.72573      9.52083      8.13016        -0.004822     -0.032804      0.112966
      4.77496      2.47464      8.15210        -0.010608     -0.025265      0.146126
      2.12191      8.06966     11.90451         0.040067      0.063754     -0.064656
      3.31656      0.36197     14.04031        -0.038001     -0.060639     -0.033740
 -----------------------------------------------------------------------------------
    total drift:                                0.012929     -0.000664      0.034452
```

The slab's point 2, which is its lowest:

```
       N       E                     dE             d eps       ncg     rms          rms(c)
DAV:   1    -0.755319904415E+03   -0.75532E+03   -0.74319E+02  2792   0.562E+01    0.190E+00
DAV:   2    -0.756750039714E+03   -0.14301E+01   -0.12263E+01  2984   0.102E+01    0.837E-01
DAV:   3    -0.756814966540E+03   -0.64927E-01   -0.69515E-01  3704   0.250E+00    0.668E-01
DAV:   4    -0.756814346932E+03    0.61961E-03   -0.38295E-02  3512   0.616E-01    0.536E-01
DAV:   5    -0.756811620635E+03    0.27263E-02   -0.10721E-02  3744   0.401E-01    0.314E-01
DAV:   6    -0.756811293383E+03    0.32725E-03   -0.80942E-03  3464   0.402E-01    0.143E-01
DAV:   7    -0.756811476097E+03   -0.18271E-03   -0.20228E-03  3752   0.238E-01    0.922E-02
DAV:   8    -0.756811565960E+03   -0.89864E-04   -0.72690E-04  3736   0.939E-02    0.828E-02
DAV:   9    -0.756811596362E+03   -0.30402E-04   -0.21975E-04  3336   0.887E-02    0.710E-02
DAV:  10    -0.756811720852E+03   -0.12449E-03   -0.24563E-04  2880   0.615E-02    0.274E-02
DAV:  11    -0.756811738528E+03   -0.17677E-04   -0.40768E-05  2208   0.319E-02
   1 F= -.75681174E+03 E0= -.75681174E+03  d E =-.749151E-84

  FREE ENERGIE OF THE ION-ELECTRON SYSTEM (eV)
  ---------------------------------------------------
  free  energy   TOTEN  =      -756.81173853 eV

  energy  without entropy=     -756.81173853  energy(sigma->0) =     -756.81173853

 dipolmoment           0.000000      0.000000     -0.432974 electrons x Angstroem

 POSITION                                       TOTAL-FORCE (eV/Angst)
 -----------------------------------------------------------------------------------
      5.99673      7.31300      7.96975         0.002068      0.006219     -0.000265
      3.06824      0.33573      7.98267        -0.031472     -0.038705     -0.012328
      0.71024      3.80074      8.01415         0.000518     -0.004136     -0.008470
      2.79382      8.61885      9.08126        -0.001331      0.019041     -0.011264
      5.01841      5.19673      9.14216        -0.002768      0.015908      0.002111
      7.26287      1.65775      9.18028         0.031997     -0.023499      0.011988
      7.37252      6.10623      9.63239        -0.004353      0.001780      0.004610
      5.07577      9.64753      9.64567         0.003739      0.004254     -0.005066
      2.09629      2.59962      9.66401        -0.006448      0.002211     -0.005024
      2.31772      0.20362     10.41879        -0.000822     -0.002443     -0.002297
      5.28654      7.26435     10.42667        -0.002068     -0.000779     -0.005320
      7.47560      3.72661     10.46631         0.000449     -0.002349     -0.004096
      7.14844      8.97584     10.76280         0.323214      0.169531     -0.060012
      1.85019      5.37816     10.90436         0.223550      0.046164      0.152446
      4.10060      1.94252     10.93072         0.384439      0.172722     -0.002672
      1.78468      1.95013     12.08807         0.090640     -0.011517      0.193528
      7.05186      5.54759     12.09081         0.019695      0.006847      0.177017
      4.95904      9.02851     12.11909         0.047191      0.063226      0.196417
      3.60738      6.40870     13.79304        -0.053880      0.060184     -0.002193
      5.75191      2.90253     13.80789        -0.038197     -0.007101     -0.055737
      1.17577      9.92709     13.83392        -0.021754      0.041147     -0.032643
      1.28167      6.53256     14.92209        -0.142474     -0.046242     -0.011701
      3.49765      3.03897     15.04956        -0.150452     -0.048385     -0.002668
      6.43465      9.90456     15.10366        -0.186554     -0.081789     -0.018004
      3.12583      8.18475     15.47920         0.001966      0.005834     -0.000652
      5.39033      4.66884     15.51718        -0.004708     -0.001444     -0.003569
      0.14138      1.15965     15.57366         0.000541     -0.001021     -0.003605
      3.24059      5.78755     16.22579        -0.000484     -0.000747     -0.003230
      5.49203      2.26948     16.26837        -0.002656     -0.001526      0.000014
      0.97837      9.23494     16.29082         0.003323      0.004665     -0.002159
      5.55112      6.74416     16.80164         0.004245      0.001617      0.000172
      3.26850     10.24526     16.81434         0.001599     -0.000818      0.006093
      0.28768      3.22377     16.89638         0.003147      0.000038      0.000043
      2.41737      8.07791     17.94210        -0.004228      0.007838     -0.007181
      4.58065      4.62904     17.95201        -0.002888     -0.002093      0.008704
      6.81340      1.08957     17.99903        -0.000445     -0.008819      0.005383
      5.86099      6.42952      9.14481         0.005399      0.013192      0.007573
      3.56146      9.90262      9.13622        -0.012932     -0.029009      0.022422
      0.58190      2.91420      9.18229         0.032188      0.004732      0.023858
      5.67574      8.76239     10.84624        -0.423414     -0.264311     -0.152121
      0.36772      5.23196     10.89054        -0.258843     -0.093992     -0.130234
      2.63026      1.71144     10.89217        -0.521976     -0.194885     -0.153788
      2.75761      6.69582     14.98085         0.275329      0.037226      0.095985
      4.97741      3.18614     15.04356         0.269348      0.023344     -0.021241
      7.90028     10.14315     15.08541         0.151361      0.133204      0.042198
      4.73902      5.49447     16.76584        -0.000125      0.005079     -0.005473
      2.49789      8.96808     16.76573         0.002681     -0.002684      0.006839
      6.98172      1.97083     16.82564        -0.005254      0.006049     -0.004428
      2.48596      5.93760      8.31116        -0.019555      0.049655     -0.000563
      4.37925      4.59888     11.86210         0.045623      0.068595     -0.024765
      6.60504      1.08510     11.91987         0.049247      0.039617     -0.018933
      6.25602      7.32874     14.03295        -0.042391     -0.050095     -0.006923
      0.99282      3.81903     14.02979        -0.054069     -0.063178      0.003125
      0.63942      5.86045     17.68480         0.002716      0.002888     -0.000969
      2.89559      2.35169     17.76821         0.001639     -0.002869      0.000355
      5.78549      9.29550     17.81238         0.000490      0.000839      0.000162
      7.73581      9.50601      8.16179         0.003670     -0.019054      0.032642
      4.79065      2.47193      8.30576         0.008253     -0.000959     -0.108985
      2.12191      8.06966     11.90451         0.044992      0.059095     -0.073907
      3.31656      0.36197     14.04031        -0.038719     -0.068293     -0.031199
 -----------------------------------------------------------------------------------
    total drift:                                0.028819     -0.006448     -0.051147
```

The whole job in r²SCAN+rVV10, with the crystal's run, took 70 minutes on a machine with 16 CPU cores. For each point the relaxation's driver returned the following. Its force is the largest on a free atom, after the crystal's are taken off.

| Point | Energy (eV) | Work added back (eV) | Largest force (eV/Å) | Surface energy (J/m²) | Expected further fall (J/m²) | Electronic cycles |
| --- | --- | --- | --- | --- | --- | --- |
| 1 | −756.8032 | 0.0017 | 0.149 | 0.3281 | 0.0017 | 5 |
| 2 | −756.8117 | 0.0014 | 0.109 | 0.3272 | 0.0010 | 11 |

At the lowest point, γ = (E_slab + W − N e_crystal)/2A = (−756.8117 + (0.0014) − 60 × (−12.66700))/(2 × 78.59) = 0.02042 eV/Å², or 0.327 J/m². PET-MAD gave 0.330. The largest force on a held atom is 0.58 eV/Å. The relaxation ends here, since a further step is expected to gain under 0.004 J/m².

To test the thickness, the same cut is relaxed in PET-MAD with more repeats and a deeper skin of free atoms, in the cut's own symmetry. It returned:

| Atoms | Thickness (Å) | Energy (eV) | Crystal's energy per atom (eV) | γ (J/m²) |
| --- | --- | --- | --- | --- |
| 60 | 10.05 | −429.9421 | −7.219575 | 0.3295 |
| 120 | 21.89 | −863.1773 | −7.219575 | 0.3233 |
| 180 | 33.73 | −1296.3534 | −7.219575 | 0.3231 |

Once relaxed it has O and Rb outermost on top and O, Tl and K below. The atom that moved most is Tl 58, by 0.19 Å. The atoms are numbered in the order of VASP's output. In the table x and y lie in the face and z is the height above the slab's middle, all in Å. The move is from the atom's place in the crystal, and a positive outward move is away from the middle. Neighbours are counted out to the bonds' cutoffs.

| Atom | x | y | z | Move | Outward | Neighbours in the crystal, as cut and relaxed |
| --- | --- | --- | --- | --- | --- | --- |
| O 1 | 5.997 | 7.313 | −5.003 | 0.128 | −0.020 | 4, 2, 2 |
| O 2 | 3.068 | 0.336 | −4.990 | 0.168 | −0.019 | 4, 2, 2 |
| O 3 | 0.710 | 3.801 | −4.959 | 0.118 | −0.013 | 4, 2, 2 |
| O 4 | 2.794 | 8.619 | −3.892 | 0.126 | +0.083 | 4, 4, 4 |
| O 5 | 5.018 | 5.197 | −3.831 | 0.078 | +0.056 | 4, 4, 4 |
| O 6 | 7.263 | 1.658 | −3.793 | 0.083 | +0.049 | 4, 4, 4 |
| O 7 | 7.373 | 6.106 | −3.341 | 0.022 | −0.013 | 3, 3, 3 |
| O 8 | 5.076 | 9.648 | −3.327 | 0.013 | −0.010 | 3, 3, 3 |
| O 9 | 2.096 | 2.600 | −3.309 | 0.016 | −0.014 | 3, 3, 3 |
| O 10 | 2.318 | 0.204 | −2.554 | 0.015 | +0.004 | 3, 3, 3 |
| O 11 | 5.287 | 7.264 | −2.546 | 0.009 | −0.003 | 3, 3, 3 |
| O 12 | 7.476 | 3.727 | −2.507 | 0.008 | +0.003 | 3, 3, 3 |
| O 13 | 7.148 | 8.976 | −2.210 | held |  | 4, 4, 4 |
| O 14 | 1.850 | 5.378 | −2.069 | held |  | 4, 4, 4 |
| O 15 | 4.101 | 1.943 | −2.042 | held |  | 4, 4, 4 |
| O 16 | 1.785 | 1.950 | −0.885 | held |  | 4, 4, 4 |
| O 17 | 7.052 | 5.548 | −0.882 | held |  | 4, 4, 4 |
| O 18 | 4.959 | 9.029 | −0.854 | held |  | 4, 4, 4 |
| O 19 | 3.607 | 6.409 | 0.820 | held |  | 4, 4, 4 |
| O 20 | 5.752 | 2.903 | 0.835 | held |  | 4, 4, 4 |
| O 21 | 1.176 | 9.927 | 0.861 | held |  | 4, 4, 4 |
| O 22 | 1.282 | 6.533 | 1.949 | held |  | 4, 4, 4 |
| O 23 | 3.498 | 3.039 | 2.076 | held |  | 4, 4, 4 |
| O 24 | 6.435 | 9.905 | 2.131 | held |  | 4, 4, 4 |
| O 25 | 3.126 | 8.185 | 2.506 | 0.026 | +0.023 | 3, 3, 3 |
| O 26 | 5.390 | 4.669 | 2.544 | 0.006 | +0.004 | 3, 3, 3 |
| O 27 | 0.141 | 1.160 | 2.601 | 0.025 | +0.023 | 3, 3, 3 |
| O 28 | 3.241 | 5.788 | 3.253 | 0.016 | −0.008 | 3, 3, 3 |
| O 29 | 5.492 | 2.269 | 3.295 | 0.011 | −0.008 | 3, 3, 3 |
| O 30 | 0.978 | 9.235 | 3.318 | 0.018 | −0.012 | 3, 3, 3 |
| O 31 | 5.551 | 6.744 | 3.828 | 0.154 | +0.125 | 4, 4, 4 |
| O 32 | 3.268 | 10.245 | 3.841 | 0.119 | +0.093 | 4, 4, 4 |
| O 33 | 0.288 | 3.224 | 3.923 | 0.132 | +0.105 | 4, 4, 4 |
| O 34 | 2.417 | 8.078 | 4.969 | 0.144 | +0.006 | 4, 2, 2 |
| O 35 | 4.581 | 4.629 | 4.979 | 0.183 | −0.026 | 4, 2, 2 |
| O 36 | 6.813 | 1.090 | 5.026 | 0.150 | +0.003 | 4, 2, 2 |
| P 37 | 5.861 | 6.430 | −3.828 | 0.065 | +0.038 | 4, 4, 4 |
| P 38 | 3.561 | 9.903 | −3.837 | 0.079 | +0.050 | 4, 4, 4 |
| P 39 | 0.582 | 2.914 | −3.791 | 0.062 | +0.040 | 4, 4, 4 |
| P 40 | 5.676 | 8.762 | −2.127 | held |  | 4, 4, 4 |
| P 41 | 0.368 | 5.232 | −2.083 | held |  | 4, 4, 4 |
| P 42 | 2.630 | 1.711 | −2.081 | held |  | 4, 4, 4 |
| P 43 | 2.758 | 6.696 | 2.008 | held |  | 4, 4, 4 |
| P 44 | 4.977 | 3.186 | 2.070 | held |  | 4, 4, 4 |
| P 45 | 7.900 | 10.143 | 2.112 | held |  | 4, 4, 4 |
| P 46 | 4.739 | 5.494 | 3.793 | 0.091 | +0.047 | 4, 4, 4 |
| P 47 | 2.498 | 8.968 | 3.793 | 0.074 | +0.047 | 4, 4, 4 |
| P 48 | 6.982 | 1.971 | 3.852 | 0.085 | +0.055 | 4, 4, 4 |
| K 49 | 2.486 | 5.938 | −4.662 | 0.160 | −0.147 | 7, 5, 5 |
| K 50 | 4.379 | 4.599 | −1.111 | held |  | 7, 7, 7 |
| K 51 | 6.605 | 1.085 | −1.053 | held |  | 7, 7, 7 |
| K 52 | 6.256 | 7.329 | 1.060 | held |  | 7, 7, 7 |
| Rb 53 | 0.993 | 3.819 | 1.057 | held |  | 7, 7, 7 |
| Rb 54 | 0.639 | 5.860 | 4.712 | 0.148 | −0.095 | 7, 5, 5 |
| Rb 55 | 2.896 | 2.352 | 4.795 | 0.148 | −0.074 | 7, 5, 5 |
| Rb 56 | 5.785 | 9.296 | 4.839 | 0.129 | −0.040 | 7, 5, 5 |
| Tl 57 | 7.736 | 9.506 | −4.811 | 0.141 | −0.068 | 7, 5, 5 |
| Tl 58 | 4.791 | 2.472 | −4.667 | 0.185 | −0.163 | 7, 5, 5 |
| Tl 59 | 2.122 | 8.070 | −1.069 | held |  | 7, 7, 7 |
| Tl 60 | 3.317 | 0.362 | 1.067 | held |  | 7, 7, 7 |

These are the cut slab's bonds that have an atom within 2 Å of the outermost ones, with the same pairs of atoms after relaxing.

| Bond | Count | Mean and range as cut (Å) | Relaxed (Å) |
| --- | --- | --- | --- |
| K–O | 8 | 2.853 (2.78 to 3.03) | 2.834 (2.73 to 2.93) |
| P–O | 30 | 1.565 (1.48 to 1.62) | 1.567 (1.47 to 1.64) |
| Rb–O | 16 | 2.941 (2.84 to 3.15) | 2.884 (2.75 to 3.09) |
| Tl–O | 12 | 2.915 (2.78 to 3.15) | 2.856 (2.72 to 3.05) |

Over the orderings F1-1250, F1-287 and F1-2576, which stand for 89% of the weight at 300 K, the lowest face in DFT averages 0.33 J/m², with a spread of 0.00. The weighted mean is (0.391 × 0.326 + 0.355 × 0.328 + 0.144 × 0.327)/0.890 = 0.327 J/m².

### Result

Of the 2 faces calculated in r²SCAN+rVV10, the lowest is (001) at 0.33 ± 0.01 J/m², with O, Rb and Tl outermost on top and O, Rb and K below. Its cut breaks 4 Tl–O bonds, 6 Rb–O bonds and 2 K–O bonds in each surface cell. Making two such faces takes 2γ = 0.65 J/m², or 41 meV/Å². Next comes (010) at 0.71 ± 0.15 J/m². PET-MAD gives 0.33 and 0.71 for these. The error bars cover further relaxation, the thickness and the mesh. They don't cover the functional's own error. In PET-MAD the 11 faces run from 0.33 to 0.94 J/m².

By PET-MAD's energies the equilibrium crystal has the most area on (001) (30% of its area), (111) (21%) and (1 1 −1) (20%), with a mean of 0.43 J/m².

### Limits

The faces are clean, in vacuum and at 0 K, and have the crystal's own composition. A rearrangement that one shake missed, a reconstruction in a larger cell, another termination or adsorbed molecules could lower them. The two sides of (001) differ, so its energy is their mean. The two sides of (010) differ, so its energy is their mean. F1-1, which stands for 11% of the weight at 300 K, has no slab in DFT. The shape lacks (302) and (142), which gave no usable slab and might take a share of it. In PET-MAD an atom moves over 2 Å on (101) and (1 −1 0), which may be a reaction. DFT didn't check that, and the ranking depends on it. Spin–orbit coupling is left out, though it is strong in Tl.

## Band edges against the vacuum of KRbTlP₃O₉, polymorph F1

### Set-up

The slabs are cut from F1-1250, the ordering of polymorph F1 that stands for the most weight at 300 K, 39%. The slabs are those of the surface energies, with the same indices.

A crystal's levels have no zero of their own, so a slab ties them to the vacuum. A thin slab's own levels are moved by its faces and by confinement, so the crystal's edges are carried into it instead, by the potential at the cores of the atoms in its middle. The ionisation energy runs from the valence top to the vacuum, and the electron affinity from the conduction bottom. Both depend on the face, through its dipole.

### The crystal

In r²SCAN+rVV10 on a 3×3×2 mesh, VASP printed the potential at each atom's core, and the levels at the k-points of the two edges:

```
 average (electrostatic) potential at core
       1-122.8147       2-122.7406       3-122.7441       4-122.8321       5-120.7024
       6-120.6536       7-120.6609       8-120.8733       9-120.8027      10-120.6876
      11-120.6574      12-120.7707      13-122.8009      14-122.7577      15-122.7703
      16-122.8121      17-120.7972      18-120.6352      19-120.6270      20-120.7913
      21-120.6631      22-120.7030      23-120.6728      24-120.7879      25-122.8151
      26-122.7728      27-122.7502      28-122.8281      29-120.8123      30-120.7310
      31-120.7006      32-120.6792      33-120.6814      34-120.6677      35-120.7454
      36-120.7183      37-136.9667      38-136.8443      39-136.8088      40-136.9653
      41-136.8585      42-136.8442      43-136.8651      44-136.9374      45-136.8966
      46-136.8592      47-136.8700      48-136.8704      49 -82.2941      50 -82.1111
      51 -82.1706      52 -82.0491      53 -56.8262      54 -56.7490      55 -56.7289
      56 -56.8087      57 -54.9709      58 -54.9985      59 -55.0108      60 -54.8426

 k-point     8 :       0.0000    0.3333    0.5000
  band No.  band energies     occupation 
    202       1.1271      2.00000
    203       1.2189      2.00000
    204       1.3803      2.00000
    205       6.8442      0.00000
    206       7.1484      0.00000
    207       7.3212      0.00000

 k-point     9 :       0.3333    0.3333    0.5000
  band No.  band energies     occupation 
    202       1.1399      2.00000
    203       1.3031      2.00000
    204       1.3583      2.00000
    205       6.7322      0.00000
    206       7.0137      0.00000
    207       7.2139      0.00000
```

The highest filled level is 1.380 eV and the lowest empty one 6.732, on the crystal's own zero. The band structure of this state, which has more k-points and is given with its DFT results, found its top 0.000 eV above the mesh's, so at 1.380 eV, and a gap of 5.350.

### The (001) face

The slab has 60 atoms in 1 repeat of the crystal, and as cut is 10.0 Å thick. No thicker one was run in DFT.

This is VASP's electrostatic energy of an electron, averaged over planes, on the slab's own zero. Each pair is a height above the slab's middle in Å and the energy in eV.

```
−12.47 3.155; −11.97 3.155; −11.47 3.155; −10.97 3.155; −10.47 3.155; −9.97 3.155; −9.47 3.155; −8.97 3.155; −8.47 3.154; −7.97 3.154; −7.47 3.152; −6.97 3.142; −6.47 3.085; −5.97 2.710; −5.47 0.347; −4.97 −5.086; −4.47 −4.717; −3.97 −8.922; −3.47 −6.397; −2.97 −2.318; −2.47 −6.812; −1.97 −8.508; −1.47 −3.578; −0.97 −5.068; −0.47 −0.653; 0.03 1.842; 0.53 −1.645; 1.03 −5.464; 1.53 −3.879; 2.03 −8.937; 2.53 −5.410; 3.03 −2.498; 3.53 −8.419; 4.03 −7.644; 4.53 −3.385; 5.03 −3.868; 5.53 1.303; 6.03 3.376; 6.53 3.767; 7.03 3.837; 7.53 3.849; 8.03 3.851; 8.53 3.850; 9.03 3.850; 9.53 3.849; 10.03 3.848; 10.53 3.848; 11.03 3.847; 11.53 3.847; 12.03 3.847; 12.53 3.847
```

The vacuum level, read 1.5 Å from the cell's edge, is 3.155 eV below the slab and 3.847 above it. It changes by 0.001 eV over the next 0.7 Å inward.

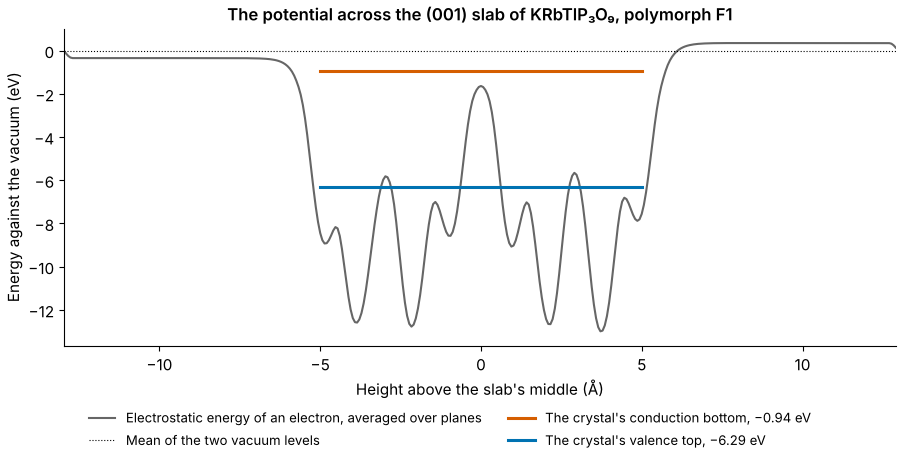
The potential across the (001) slab in r²SCAN+rVV10, with the crystal's band edges placed on it. The step at the cell's edge is the dipole correction.

VASP printed the potential at each atom's core, and the levels at the k-points of the slab's highest filled one and its lowest empty one:

```
 average (electrostatic) potential at core
       1-124.4912       2-124.4946       3-124.5004       4-124.8122       5-124.8597
       6-124.8730       7-126.8559       8-126.8574       9-126.8460      10-126.8137
      11-126.8045      12-126.8253      13-124.9287      14-124.8336      15-124.9144
      16-124.9377      17-124.8437      18-124.8413      19-124.7447      20-124.8068
      21-124.9218      22-124.7827      23-125.0851      24-125.1299      25-126.7215
      26-126.7945      27-126.7204      28-126.8110      29-126.8379      30-126.8225
      31-124.7303      32-124.9209      33-124.9294      34-124.4007      35-124.4718
      36-124.3643      37-140.8718      38-140.8763      39-140.8891      40-141.0385
      41-140.9504      42-141.0005      43-140.8754      44-141.0488      45-141.0101
      46-140.7732      47-140.8654      48-140.8241      49 -86.9934      50 -86.4228
      51 -86.2520      52 -86.4412      53 -61.5703      54 -61.7018      55 -61.0026
      56 -61.4882      57 -59.1122      58 -59.1623      59 -59.5454      60 -59.3564

 k-point     3 :       0.0000    0.5000    0.0000
  band No.  band energies     occupation 
    202      -3.1036      2.00000
    203      -3.0137      2.00000
    204      -2.8245      2.00000
    205       2.4005      0.00000
    206       2.5442      0.00000
    207       2.7929      0.00000

 k-point     4 :       0.5000    0.5000    0.0000
  band No.  band energies     occupation 
    202      -3.0750      2.00000
    203      -2.9230      2.00000
    204      -2.8356      2.00000
    205       2.1904      0.00000
    206       2.5997      0.00000
    207       2.7402      0.00000
```

The potential at each atom's core, in eV, is compared with that at the same site of the crystal. The atoms marked as inner give the shift between the two zeros, and the others show how far the face's influence reaches.

| Atom | Height (Å) | In the slab | In the crystal | Shift | Inner |
| --- | --- | --- | --- | --- | --- |
| O 1 | −5.02 | −124.491 | −120.703 | −3.788 |  |
| O 2 | −5.01 | −124.495 | −120.668 | −3.827 |  |
| O 3 | −4.97 | −124.500 | −120.688 | −3.813 |  |
| Rb 53 | −4.85 | −61.570 | −56.749 | −4.821 |  |
| Rb 54 | −4.79 | −61.702 | −56.809 | −4.893 |  |
| K 49 | −4.62 | −86.993 | −82.294 | −4.699 |  |
| O 4 | −3.97 | −124.812 | −120.635 | −4.177 |  |
| O 5 | −3.92 | −124.860 | −120.654 | −4.206 |  |
| P 37 | −3.87 | −140.872 | −136.844 | −4.028 |  |
| O 6 | −3.84 | −124.873 | −120.731 | −4.142 |  |
| P 39 | −3.82 | −140.889 | −136.844 | −4.045 |  |
| P 38 | −3.82 | −140.876 | −136.859 | −4.017 |  |
| O 7 | −3.35 | −126.856 | −122.773 | −4.083 |  |
| O 8 | −3.30 | −126.857 | −122.758 | −4.100 |  |
| O 9 | −3.29 | −126.846 | −122.741 | −4.105 |  |
| O 10 | −2.61 | −126.814 | −122.744 | −4.070 |  |
| O 11 | −2.54 | −126.805 | −122.770 | −4.034 |  |
| O 12 | −2.54 | −126.825 | −122.750 | −4.075 |  |
| O 13 | −2.14 | −124.929 | −120.661 | −4.268 | yes |
| P 40 | −2.11 | −141.038 | −136.870 | −4.168 | yes |
| O 14 | −2.09 | −124.834 | −120.627 | −4.207 | yes |
| P 41 | −2.09 | −140.950 | −136.809 | −4.142 | yes |
| P 42 | −2.06 | −141.000 | −136.865 | −4.135 | yes |
| O 15 | −2.06 | −124.914 | −120.701 | −4.214 | yes |
| K 50 | −1.10 | −86.423 | −82.111 | −4.312 | yes |
| Rb 55 | −1.09 | −61.003 | −56.729 | −4.274 | yes |
| Tl 57 | −1.07 | −59.112 | −54.843 | −4.270 | yes |
| O 16 | −0.88 | −124.938 | −120.745 | −4.192 | yes |
| O 17 | −0.86 | −124.844 | −120.657 | −4.186 | yes |
| O 18 | −0.83 | −124.841 | −120.673 | −4.169 | yes |
| O 19 | 0.81 | −124.745 | −120.663 | −4.082 | yes |
| O 20 | 0.87 | −124.807 | −120.681 | −4.125 | yes |
| O 21 | 0.87 | −124.922 | −120.803 | −4.119 | yes |
| K 51 | 1.02 | −86.252 | −82.049 | −4.203 | yes |
| K 52 | 1.05 | −86.441 | −82.171 | −4.271 | yes |
| Tl 58 | 1.06 | −59.162 | −54.971 | −4.191 | yes |
| O 22 | 1.98 | −124.783 | −120.702 | −4.080 | yes |
| P 43 | 2.02 | −140.875 | −136.858 | −4.017 | yes |
| O 23 | 2.07 | −125.085 | −120.812 | −4.273 | yes |
| P 44 | 2.08 | −141.049 | −136.967 | −4.082 | yes |
| O 24 | 2.09 | −125.130 | −120.797 | −4.333 | yes |
| P 45 | 2.09 | −141.010 | −136.897 | −4.113 | yes |
| O 25 | 2.47 | −126.722 | −122.815 | −3.907 | yes |
| O 26 | 2.53 | −126.794 | −122.815 | −3.979 |  |
| O 27 | 2.55 | −126.720 | −122.801 | −3.919 |  |
| O 28 | 3.23 | −126.811 | −122.812 | −3.999 |  |
| O 29 | 3.31 | −126.838 | −122.828 | −4.010 |  |
| O 30 | 3.35 | −126.823 | −122.832 | −3.990 |  |
| O 31 | 3.72 | −124.730 | −120.679 | −4.051 |  |
| P 46 | 3.75 | −140.773 | −136.870 | −3.903 |  |
| P 47 | 3.77 | −140.865 | −136.937 | −3.928 |  |
| O 32 | 3.79 | −124.921 | −120.791 | −4.130 |  |
| P 48 | 3.83 | −140.824 | −136.965 | −3.859 |  |
| O 33 | 3.84 | −124.929 | −120.873 | −4.056 |  |
| Tl 60 | 4.66 | −59.356 | −54.998 | −4.358 |  |
| Tl 59 | 4.72 | −59.545 | −55.011 | −4.535 |  |
| Rb 56 | 4.85 | −61.488 | −56.826 | −4.662 |  |
| O 34 | 4.94 | −124.401 | −120.718 | −3.682 |  |
| O 35 | 4.96 | −124.472 | −120.788 | −3.684 |  |
| O 36 | 5.01 | −124.364 | −120.771 | −3.594 |  |

The 25 inner atoms' mean shift is −4.173 eV, with a scatter of 0.088 about a slope that, if it went on, would drop 0.11 eV from the middle to a side.

So the crystal's valence top lies at 1.380 + (−4.173) = −2.793 eV on the slab's zero. The ionisation energy is 3.501 − (−2.793) = 6.294 eV, as the mean of 5.95 below and 6.64 above. The electron affinity is that less the gap, 6.294 − 5.350 = 0.944 eV.

To test the mesh, the slab's starting geometry is run on 2×2×1 and on 3×3×1. The cores' potentials and the planar averages, on each in turn:

```
 average (electrostatic) potential at core
       1-124.4750       2-124.4683       3-124.4787       4-124.8028       5-124.8557
       6-124.8522       7-126.8291       8-126.8343       9-126.8329      10-126.8065
      11-126.7864      12-126.8160      13-124.9229      14-124.8362      15-124.9086
      16-124.9346      17-124.8394      18-124.8452      19-124.7502      20-124.7925
      21-124.9303      22-124.7944      23-125.1331      24-125.0116      25-126.7273
      26-126.7877      27-126.6796      28-126.7903      29-126.8419      30-126.8211
      31-124.7791      32-124.9367      33-124.8632      34-124.3766      35-124.4752
      36-124.3273      37-140.8641      38-140.8615      39-140.8856      40-141.0316
      41-140.9478      42-140.9941      43-140.8785      44-141.0689      45-140.9728
      46-140.7872      47-140.8787      48-140.7927      49 -86.9802      50 -86.4202
      51 -86.2715      52 -86.4246      53 -61.5405      54 -61.6648      55 -60.9954
      56 -61.4431      57 -59.1212      58 -59.1499      59 -59.5222      60 -59.5198

−11.47 3.175; −9.97 3.175; −8.47 3.176; −6.97 3.166; −5.47 0.352; −3.97 −8.944; −2.47 −6.791; −0.97 −5.067; 0.53 −1.642; 2.03 −8.912; 3.53 −8.242; 5.03 −3.953; 6.53 3.725; 8.03 3.818; 9.53 3.817; 11.03 3.817

 average (electrostatic) potential at core
       1-124.4761       2-124.4702       3-124.4799       4-124.8041       5-124.8572
       6-124.8537       7-126.8330       8-126.8371       9-126.8359      10-126.8098
      11-126.7901      12-126.8188      13-124.9260      14-124.8387      15-124.9118
      16-124.9374      17-124.8422      18-124.8483      19-124.7549      20-124.7975
      21-124.9351      22-124.7991      23-125.1369      24-125.0154      25-126.7338
      26-126.7946      27-126.6863      28-126.7963      29-126.8468      30-126.8266
      31-124.7834      32-124.9402      33-124.8669      34-124.3809      35-124.4797
      36-124.3319      37-140.8659      38-140.8639      39-140.8875      40-141.0348
      41-140.9508      42-140.9976      43-140.8831      44-141.0738      45-140.9774
      46-140.7914      47-140.8827      48-140.7967      49 -86.9812      50 -86.4238
      51 -86.2765      52 -86.4294      53 -61.5418      54 -61.6668      55 -60.9989
      56 -61.4475      57 -59.1253      58 -59.1545      59 -59.5268      60 -59.5245

−11.47 3.179; −9.97 3.179; −8.47 3.179; −6.97 3.167; −5.47 0.351; −3.97 −8.945; −2.47 −6.794; −0.97 −5.070; 0.53 −1.646; 2.03 −8.916; 3.53 −8.247; 5.03 −3.957; 6.53 3.723; 8.03 3.820; 9.53 3.821; 11.03 3.821
```

The vacuum level less the inner cores' mean is 3.496 − (−116.388) = 119.884 eV on the first, and 3.500 − (−116.392) = 119.892 on the second.

At each point of the relaxation the driver returned the mean vacuum level and the held cores' mean potential, in eV.

| Point | Vacuum | Cores | Difference |
| --- | --- | --- | --- |
| 1 | 3.496 | −116.388 | 119.884 |
| 2 | 3.501 | −116.392 | 119.893 |

For both energies the error in eV is 0.088 for the inner cores' scatter, 0.112 for the field inside, 0.009 for the last step of the relaxation and 0.008 for the mesh, which combine as √(0.088² + 0.112² + 0.009² + 0.008²) = 0.143. The slab's highest filled level lies 0.03 eV below the crystal's valence top. Within the atoms' spheres it is 65% O p and 33% Tl s, with 30% on the 58% of the atoms that lie within 2.5 Å of the outermost. The slab's lowest empty level lies 0.37 eV below the crystal's conduction bottom. Within the atoms' spheres it is 67% Tl p, 14% O p and 8% O s, with 94% on the 58% of the atoms that lie within 2.5 Å of the outermost.

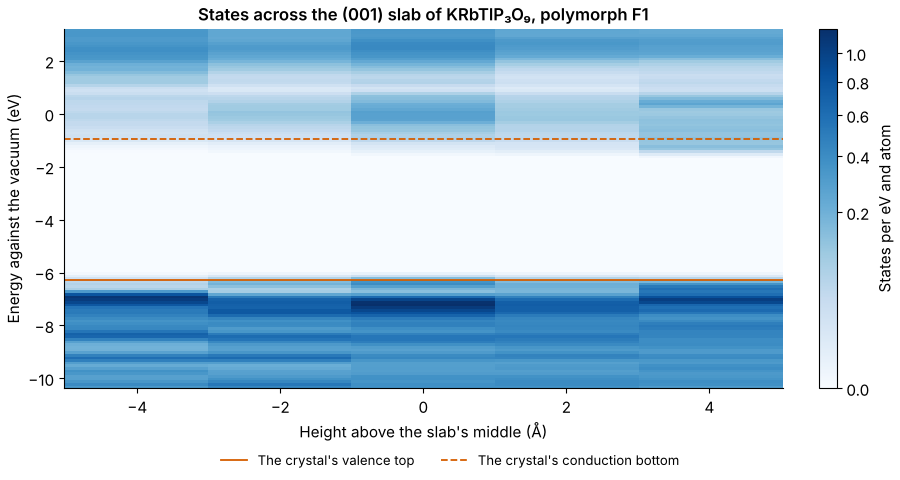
The density of states in slices across the (001) slab in r²SCAN+rVV10, counting only what lies within the atoms' spheres, with each atom shared between its two nearest slices. It comes from a 2×2×1 mesh with each level broadened by a Gaussian of 0.1 eV, so edges are blurred and a wide band can show false dips. The colour scale is stretched at its low end, so that faint states show.

These are the states per eV and atom near the edges, by slices of height in Å. Energies are in eV from the crystal's valence top.

| Energy | −5.0 to −3.0 | −3.0 to −1.0 | −1.0 to 1.0 | 1.0 to 3.0 | 3.0 to 5.0 |
| --- | --- | --- | --- | --- | --- |
| −2.43 | 0.204 | 0.320 | 0.381 | 0.415 | 0.403 |
| −2.23 | 0.468 | 0.559 | 0.541 | 0.503 | 0.394 |
| −2.03 | 0.695 | 0.509 | 0.464 | 0.492 | 0.455 |
| −1.83 | 0.423 | 0.314 | 0.384 | 0.431 | 0.502 |
| −1.63 | 0.382 | 0.405 | 0.474 | 0.430 | 0.487 |
| −1.43 | 0.402 | 0.447 | 0.510 | 0.439 | 0.359 |
| −1.23 | 0.522 | 0.782 | 0.829 | 0.642 | 0.535 |
| −1.03 | 0.557 | 0.692 | 1.067 | 0.714 | 0.582 |
| −0.83 | 0.948 | 0.734 | 1.169 | 0.723 | 0.941 |
| −0.63 | 1.121 | 0.519 | 0.633 | 0.462 | 0.854 |
| −0.43 | 0.315 | 0.092 | 0.141 | 0.175 | 0.537 |
| −0.23 | 0.054 | 0.135 | 0.284 | 0.201 | 0.518 |
| −0.03 | 0.050 | 0.157 | 0.354 | 0.159 | 0.181 |
| 0.17 | 0.003 | 0.011 | 0.027 | 0.011 | 0.008 |
| 0.37 | 0.000 | 0.000 | 0.000 | 0.000 | 0.000 |
| 0.57 | 0.000 | 0.000 | 0.000 | 0.000 | 0.000 |
| 0.77 | 0.000 | 0.000 | 0.000 | 0.000 | 0.000 |
| 0.97 | 0.000 | 0.000 | 0.000 | 0.000 | 0.000 |
| 3.97 | 0.000 | 0.000 | 0.000 | 0.000 | 0.000 |
| 4.17 | 0.000 | 0.000 | 0.000 | 0.000 | 0.000 |
| 4.37 | 0.000 | 0.000 | 0.000 | 0.000 | 0.000 |
| 4.57 | 0.000 | 0.000 | 0.000 | 0.000 | 0.000 |
| 4.77 | 0.000 | 0.000 | 0.000 | 0.001 | 0.007 |
| 4.97 | 0.000 | 0.001 | 0.006 | 0.011 | 0.117 |
| 5.17 | 0.003 | 0.005 | 0.017 | 0.016 | 0.115 |
| 5.37 | 0.021 | 0.024 | 0.074 | 0.050 | 0.136 |
| 5.57 | 0.019 | 0.029 | 0.085 | 0.051 | 0.122 |
| 5.77 | 0.032 | 0.049 | 0.124 | 0.062 | 0.133 |
| 5.97 | 0.040 | 0.078 | 0.205 | 0.089 | 0.130 |
| 6.17 | 0.057 | 0.107 | 0.278 | 0.111 | 0.122 |
| 6.37 | 0.047 | 0.121 | 0.288 | 0.108 | 0.101 |
| 6.57 | 0.043 | 0.095 | 0.220 | 0.088 | 0.186 |
| 6.77 | 0.048 | 0.067 | 0.161 | 0.073 | 0.224 |
| 6.97 | 0.051 | 0.048 | 0.133 | 0.058 | 0.114 |
| 7.17 | 0.023 | 0.010 | 0.024 | 0.011 | 0.027 |
| 7.37 | 0.061 | 0.023 | 0.037 | 0.016 | 0.039 |
| 7.57 | 0.095 | 0.043 | 0.062 | 0.024 | 0.043 |
| 7.77 | 0.115 | 0.044 | 0.057 | 0.022 | 0.031 |

### The (010) face

The slab has 60 atoms in 1 repeat of the crystal, and as cut is 11.5 Å thick. No thicker one was run in DFT.

This is VASP's electrostatic energy of an electron, averaged over planes, on the slab's own zero. Each pair is a height above the slab's middle in Å and the energy in eV.

```
−13.21 2.691; −12.71 2.691; −12.21 2.691; −11.71 2.692; −11.21 2.692; −10.71 2.692; −10.21 2.693; −9.71 2.693; −9.21 2.694; −8.71 2.695; −8.21 2.695; −7.71 2.692; −7.21 2.672; −6.71 2.555; −6.21 1.869; −5.71 −1.174; −5.21 −2.733; −4.71 −2.947; −4.21 −2.514; −3.71 −3.386; −3.21 −7.299; −2.71 −5.685; −2.21 −8.226; −1.71 −4.030; −1.21 −3.093; −0.71 −2.717; −0.21 −3.516; 0.29 −7.749; 0.79 −6.548; 1.29 −8.226; 1.79 −3.319; 2.29 −2.759; 2.79 −2.869; 3.29 −4.821; 3.79 −8.154; 4.29 −4.806; 4.79 −2.021; 5.29 1.622; 5.79 3.036; 6.29 3.377; 6.79 3.444; 7.29 3.459; 7.79 3.464; 8.29 3.466; 8.79 3.467; 9.29 3.468; 9.79 3.468; 10.29 3.468; 10.79 3.468; 11.29 3.468; 11.79 3.468; 12.29 3.468; 12.79 3.467; 13.29 3.467
```

The vacuum level, read 1.5 Å from the cell's edge, is 2.691 eV below the slab and 3.468 above it. It changes by 0.001 eV over the next 0.7 Å inward.

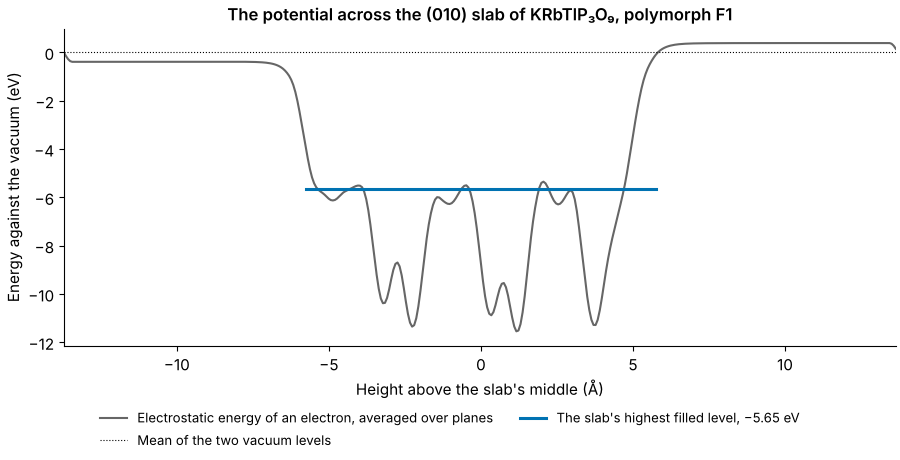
The potential across the (010) slab in r²SCAN+rVV10, with the slab's own highest filled level. The step at the cell's edge is the dipole correction.

VASP printed the potential at each atom's core, and the levels at the k-points of the slab's highest filled one and its lowest empty one:

```
 average (electrostatic) potential at core
       1-127.5699       2-127.4825       3-124.9354       4-125.9099       5-129.1835
       6-125.7460       7-125.1212       8-125.1201       9-128.2837      10-127.2687
      11-126.0993      12-126.0114      13-126.1859      14-127.6693      15-125.6387
      16-125.8432      17-128.0736      18-126.7202      19-127.6538      20-125.7891
      21-125.7262      22-125.5368      23-125.3479      24-128.3275      25-125.7207
      26-127.9372      27-128.5168      28-124.8127      29-126.7134      30-125.9303
      31-125.3540      32-124.1787      33-125.3565      34-127.7823      35-124.5955
      36-125.6133      37-143.0746      38-140.7431      39-142.3425      40-142.2488
      41-141.7165      42-141.9653      43-142.0008      44-141.4271      45-143.3264
      46-140.2930      47-141.6418      48-142.0326      49 -87.9715      50 -87.4024
      51 -87.3125      52 -87.2060      53 -62.8014      54 -61.9035      55 -62.1464
      56 -62.0708      57 -60.0316      58 -60.1014      59 -59.6641      60 -59.8857

 k-point     2 :       0.5000    0.0000    0.0000
  band No.  band energies     occupation 
    202      -3.2717      2.00000
    203      -3.1433      2.00000
    204      -2.5707      2.00000
    205       0.0213      0.00000
    206       0.8480      0.00000
    207       1.6325      0.00000

 k-point     1 :       0.0000    0.0000    0.0000
  band No.  band energies     occupation 
    202      -3.2304      2.00000
    203      -3.1739      2.00000
    204      -2.5838      2.00000
    205      -0.0603      0.00000
    206       0.8246      0.00000
    207       1.6173      0.00000
```

The potential at each atom's core, in eV, is compared with that at the same site of the crystal. The atoms marked as inner give the shift between the two zeros, and the others show how far the face's influence reaches.

| Atom | Height (Å) | In the slab | In the crystal | Shift | Inner |
| --- | --- | --- | --- | --- | --- |
| O 2 | −5.67 | −127.483 | −120.688 | −6.795 |  |
| O 1 | −5.52 | −127.570 | −120.654 | −6.916 |  |
| P 37 | −5.19 | −143.075 | −136.844 | −6.230 |  |
| Tl 57 | −5.09 | −60.032 | −54.998 | −5.033 |  |
| O 3 | −4.84 | −124.935 | −122.812 | −2.123 |  |
| K 49 | −4.57 | −87.972 | −82.294 | −5.677 |  |
| O 5 | −4.27 | −129.184 | −122.741 | −6.443 |  |
| O 4 | −4.00 | −125.910 | −120.657 | −5.252 |  |
| P 38 | −3.50 | −140.743 | −136.937 | −3.806 |  |
| O 7 | −3.30 | −125.121 | −120.788 | −4.333 |  |
| O 6 | −3.28 | −125.746 | −120.797 | −4.949 |  |
| P 39 | −3.23 | −142.343 | −136.809 | −5.534 |  |
| O 8 | −3.13 | −125.120 | −120.791 | −4.329 |  |
| O 9 | −3.07 | −128.284 | −122.744 | −5.540 |  |
| Rb 53 | −2.92 | −62.801 | −56.729 | −6.072 |  |
| K 50 | −2.43 | −87.402 | −82.171 | −5.232 |  |
| O 10 | −2.36 | −127.269 | −122.815 | −4.454 |  |
| O 11 | −2.35 | −126.099 | −120.635 | −5.464 |  |
| O 12 | −2.31 | −126.011 | −120.703 | −5.308 |  |
| P 40 | −2.09 | −142.249 | −136.844 | −5.405 | yes |
| P 41 | −2.03 | −141.716 | −136.897 | −4.820 | yes |
| O 13 | −2.02 | −126.186 | −120.627 | −5.559 | yes |
| Rb 54 | −1.45 | −61.904 | −56.749 | −5.154 | yes |
| O 14 | −1.27 | −127.669 | −122.828 | −4.841 | yes |
| O 15 | −1.11 | −125.639 | −120.681 | −4.957 | yes |
| O 16 | −0.82 | −125.843 | −120.673 | −5.170 | yes |
| O 17 | −0.63 | −128.074 | −122.758 | −5.316 | yes |
| Tl 58 | −0.59 | −60.101 | −55.011 | −5.091 | yes |
| P 42 | 0.11 | −141.965 | −136.865 | −5.100 | yes |
| O 18 | 0.16 | −126.720 | −120.812 | −5.908 | yes |
| P 43 | 0.23 | −142.001 | −136.870 | −5.130 | yes |
| O 19 | 0.33 | −127.654 | −122.770 | −4.883 | yes |
| O 20 | 0.43 | −125.789 | −120.679 | −5.110 | yes |
| O 21 | 0.43 | −125.726 | −120.718 | −5.008 | yes |
| Tl 59 | 0.52 | −59.664 | −54.843 | −4.822 | yes |
| K 51 | 1.01 | −87.312 | −82.049 | −5.263 | yes |
| O 22 | 1.08 | −125.537 | −120.668 | −4.869 | yes |
| O 23 | 1.12 | −125.348 | −120.731 | −4.617 | yes |
| O 24 | 1.16 | −128.327 | −122.815 | −5.513 | yes |
| P 44 | 1.29 | −141.427 | −136.859 | −4.568 | yes |
| O 25 | 1.42 | −125.721 | −120.701 | −5.020 | yes |
| P 45 | 1.44 | −143.326 | −136.967 | −6.360 | yes |
| Rb 55 | 1.99 | −62.146 | −56.809 | −5.338 | yes |
| O 26 | 2.17 | −127.937 | −122.832 | −5.105 | yes |
| O 27 | 2.52 | −128.517 | −120.803 | −7.714 |  |
| O 28 | 2.53 | −124.813 | −120.745 | −4.067 |  |
| O 29 | 2.75 | −126.713 | −122.773 | −3.941 |  |
| Rb 56 | 3.06 | −62.071 | −56.826 | −5.245 |  |
| P 46 | 3.51 | −140.293 | −136.870 | −3.423 |  |
| O 30 | 3.54 | −125.930 | −120.702 | −5.228 |  |
| O 31 | 3.59 | −125.354 | −120.873 | −4.481 |  |
| P 47 | 3.65 | −141.642 | −136.965 | −4.676 |  |
| O 32 | 3.74 | −124.179 | −122.750 | −1.428 |  |
| P 48 | 4.00 | −142.033 | −136.858 | −5.174 |  |
| O 33 | 4.02 | −125.356 | −120.771 | −4.586 |  |
| K 52 | 4.22 | −87.206 | −82.111 | −5.095 |  |
| O 34 | 4.49 | −127.782 | −122.801 | −4.981 |  |
| O 35 | 4.72 | −124.596 | −120.661 | −3.935 |  |
| Tl 60 | 4.74 | −59.886 | −54.971 | −4.915 |  |
| O 36 | 4.88 | −125.613 | −120.663 | −4.950 |  |

The 25 inner atoms' mean shift is −5.157 eV, with a scatter of 0.382 about a slope that, if it went on, would drop 0.04 eV from the middle to a side.

No band edges are taken from this face, since the inner cores' shifts scatter by 0.38 eV, so its middle isn't like the crystal. Its own highest filled level lies 5.26 and 6.04 eV under the vacuum below and above.

### The hybrid's correction

A semilocal functional usually puts a crystal's filled levels too high and its gap too narrow. The effect of the hybrid HSE06 is found on a thin slab of 60 atoms cut on (001) and relaxed in PET-MAD, and on the crystal. Each is run in both functionals at one geometry, cutoff (500 eV) and mesh, so that those errors cancel. The slab gives the move of the valence top against the vacuum, and the crystal the change of the gap.

The thin slab in r²SCAN+rVV10, with its cycles, its levels at the two edges and its planar average:

```
       N       E                     dE             d eps       ncg     rms          rms(c)
DAV:   1    -0.756733061234E+03   -0.75673E+03   -0.78365E-04  1635   0.160E-01    0.641E-02
DAV:   2    -0.756732992479E+03    0.68755E-04   -0.19312E-04  1560   0.604E-02    0.546E-02
DAV:   3    -0.756732992019E+03    0.46042E-06   -0.69310E-04  1860   0.135E-01    0.394E-02
DAV:   4    -0.756732962425E+03    0.29593E-04   -0.13647E-04  1485   0.543E-02    0.315E-02
DAV:   5    -0.756732968739E+03   -0.63141E-05   -0.91042E-06   900   0.180E-02
   1 F= -.75673297E+03 E0= -.75673297E+03  d E =-.112085E-93

 k-point     2 :       0.5000    0.0000    0.0000
  band No.  band energies     occupation 
    202      -3.0350      2.00000
    203      -2.9569      2.00000
    204      -2.8667      2.00000
    205       2.2126      0.00000
    206       2.5448      0.00000
    207       2.7609      0.00000

 k-point     1 :       0.0000    0.0000    0.0000
  band No.  band energies     occupation 
    202      -3.0984      2.00000
    203      -2.9984      2.00000
    204      -2.8726      2.00000
    205       2.1741      0.00000
    206       2.4809      0.00000
    207       2.6424      0.00000

−12.47 3.182; −11.97 3.182; −11.47 3.182; −10.97 3.183; −10.47 3.183; −9.97 3.183; −9.47 3.183; −8.97 3.183; −8.47 3.182; −7.97 3.182; −7.47 3.180; −6.97 3.170; −6.47 3.113; −5.97 2.735; −5.47 0.352; −4.97 −5.078; −4.47 −4.725; −3.97 −8.947; −3.47 −6.302; −2.97 −2.304; −2.47 −6.797; −1.97 −8.501; −1.47 −3.582; −0.97 −5.074; −0.47 −0.660; 0.03 1.835; 0.53 −1.650; 1.03 −5.467; 1.53 −3.880; 2.03 −8.921; 2.53 −5.395; 3.03 −2.450; 3.53 −8.249; 4.03 −7.645; 4.53 −3.371; 5.03 −3.958; 5.53 1.149; 6.03 3.299; 6.53 3.724; 7.03 3.802; 7.53 3.818; 8.03 3.821; 8.53 3.821; 9.03 3.822; 9.53 3.822; 10.03 3.822; 10.53 3.821; 11.03 3.821; 11.53 3.821; 12.03 3.821; 12.53 3.821
```

The crystal in r²SCAN+rVV10:

```
       N       E                     dE             d eps       ncg     rms          rms(c)
DAV:   1    -0.759909999250E+03   -0.75991E+03   -0.19907E-03  3855   0.282E-01    0.133E+00
DAV:   2    -0.759909941665E+03    0.57585E-04   -0.65102E-04  3285   0.958E-02    0.710E-01
DAV:   3    -0.759909883333E+03    0.58332E-04   -0.31481E-04  3585   0.109E-01    0.279E-01
DAV:   4    -0.759909885861E+03   -0.25273E-05   -0.11079E-04  2730   0.354E-02    0.193E-01
DAV:   5    -0.759909878164E+03    0.76970E-05   -0.14579E-05  1470   0.268E-02    0.950E-02
DAV:   6    -0.759909883500E+03   -0.53367E-05   -0.55336E-05  2340   0.223E-02    0.867E-02
DAV:   7    -0.759909875424E+03    0.80767E-05   -0.19774E-05  1440   0.418E-02    0.176E-02
DAV:   8    -0.759909874149E+03    0.12748E-05   -0.73343E-06  1440   0.153E-02
   1 F= -.75990987E+03 E0= -.75990987E+03  d E =-.732449-125

 k-point     4 :       0.5000    0.5000    0.0000
  band No.  band energies     occupation 
    202       1.1139      2.00000
    203       1.2890      2.00000
    204       1.3683      2.00000
    205       6.6807      0.00000
    206       7.0919      0.00000
    207       7.1139      0.00000
```

The thin slab in HSE06, with its cycles, its levels at the two edges and its planar average:

```
       N       E                     dE             d eps       ncg     rms          rms(c)
DAV:   1    -0.499774882570E+03   -0.49977E+03   -0.12561E+01  1530   0.169E+01    0.529E+00
DAV:   2    -0.499981891176E+03   -0.20701E+00   -0.16655E+00  1815   0.427E+00    0.547E+00
DAV:   3    -0.500001871308E+03   -0.19980E-01   -0.13612E-01  2070   0.127E+00    0.593E+00
DAV:   4    -0.499910043858E+03    0.91827E-01   -0.85705E-02  1740   0.154E+00    0.453E+00
DAV:   5    -0.499880859986E+03    0.29184E-01   -0.15235E-01  1785   0.156E+00    0.350E+00
DAV:   6    -0.499904191969E+03   -0.23332E-01   -0.84416E-02  1755   0.158E+00    0.380E+00
DAV:   7    -0.499901746373E+03    0.24456E-02   -0.11899E-02  1725   0.401E-01    0.399E+00
DAV:   8    -0.499899589969E+03    0.21564E-02   -0.92743E-04  2145   0.155E-01    0.412E+00
DAV:   9    -0.499898441721E+03    0.11482E-02   -0.17095E-04  1710   0.554E-02    0.408E+00
DAV:  10    -0.499905052600E+03   -0.66109E-02   -0.82711E-03  1680   0.444E-01    0.476E+00
DAV:  11    -0.499906924848E+03   -0.18722E-02   -0.21832E-03  1545   0.121E-01    0.485E+00
DAV:  12    -0.499912694971E+03   -0.57701E-02   -0.17303E-03  1980   0.138E-01    0.499E+00
DAV:  13    -0.499914820241E+03   -0.21253E-02   -0.34472E-03  1920   0.297E-01    0.514E+00
DAV:  14    -0.499919091522E+03   -0.42713E-02   -0.61467E-03  1890   0.271E-01    0.538E+00
DAV:  15    -0.499916941764E+03    0.21498E-02   -0.12662E-03  1965   0.108E-01    0.528E+00
DAV:  16    -0.499911454607E+03    0.54872E-02   -0.74570E-04  1755   0.113E-01    0.506E+00
DAV:  17    -0.499893458262E+03    0.17996E-01   -0.11487E-02  1695   0.306E-01    0.417E+00
DAV:  18    -0.499883674834E+03    0.97834E-02   -0.10161E-02  1845   0.345E-01    0.344E+00
DAV:  19    -0.499878663044E+03    0.50118E-02   -0.59827E-03  1860   0.210E-01    0.292E+00
DAV:  20    -0.499873653635E+03    0.50094E-02   -0.53777E-03  1815   0.206E-01    0.210E+00
DAV:  21    -0.499868720198E+03    0.49334E-02   -0.95438E-03  1725   0.272E-01    0.129E+00
DAV:  22    -0.499868443167E+03    0.27703E-03   -0.31273E-03  1920   0.155E-01    0.962E-01
DAV:  23    -0.499868433529E+03    0.96378E-05   -0.43525E-04  1800   0.565E-02    0.758E-01
DAV:  24    -0.499868483535E+03   -0.50006E-04   -0.57548E-05  1590   0.264E-02    0.734E-01
DAV:  25    -0.499868421027E+03    0.62509E-04   -0.22642E-05  1140   0.147E-02    0.694E-01
DAV:  26    -0.499868606338E+03   -0.18531E-03   -0.63964E-05  1500   0.487E-02    0.541E-01
DAV:  27    -0.499868475928E+03    0.13041E-03   -0.48580E-04  1860   0.112E-01    0.205E-01
DAV:  28    -0.499868523851E+03   -0.47923E-04   -0.53835E-04  1875   0.802E-02    0.181E-01
DAV:  29    -0.499868417937E+03    0.10591E-03   -0.52600E-05  1515   0.432E-02    0.179E-01
DAV:  30    -0.499868223841E+03    0.19410E-03   -0.36682E-04  1740   0.605E-02    0.122E-01
DAV:  31    -0.499868228180E+03   -0.43390E-05   -0.13642E-04  1875   0.382E-02    0.841E-02
DAV:  32    -0.499868240248E+03   -0.12067E-04   -0.60281E-05  1515   0.236E-02    0.501E-02
DAV:  33    -0.499868327476E+03   -0.87229E-04   -0.25137E-05  1095   0.248E-02    0.765E-02
DAV:  34    -0.499868299907E+03    0.27570E-04   -0.87729E-05  1755   0.542E-02    0.588E-02
DAV:  35    -0.499868299887E+03    0.19601E-07   -0.67950E-05  1815   0.241E-02    0.468E-02
DAV:  36    -0.499868301907E+03   -0.20200E-05   -0.35119E-06   975   0.894E-03
   1 F= -.49986830E+03 E0= -.49986830E+03  d E =-.170389E-58

 k-point     2 :       0.5000    0.0000    0.0000
  band No.  band energies     occupation 
    202      -3.6152      2.00000
    203      -3.4813      2.00000
    204      -3.3778      2.00000
    205       2.4322      0.00000
    206       2.7121      0.00000
    207       2.9482      0.00000

 k-point     1 :       0.0000    0.0000    0.0000
  band No.  band energies     occupation 
    202      -3.7176      2.00000
    203      -3.5557      2.00000
    204      -3.4001      2.00000
    205       2.3801      0.00000
    206       2.5111      0.00000
    207       2.5936      0.00000

−12.47 3.215; −11.97 3.215; −11.47 3.215; −10.97 3.215; −10.47 3.215; −9.97 3.215; −9.47 3.215; −8.97 3.214; −8.47 3.214; −7.97 3.213; −7.47 3.210; −6.97 3.200; −6.47 3.141; −5.97 2.763; −5.47 0.382; −4.97 −5.039; −4.47 −4.682; −3.97 −8.911; −3.47 −6.272; −2.97 −2.281; −2.47 −6.780; −1.97 −8.490; −1.47 −3.577; −0.97 −5.088; −0.47 −0.701; 0.03 1.784; 0.53 −1.688; 1.03 −5.479; 1.53 −3.876; 2.03 −8.914; 2.53 −5.384; 3.03 −2.438; 3.53 −8.239; 4.03 −7.636; 4.53 −3.364; 5.03 −3.969; 5.53 1.115; 6.03 3.256; 6.53 3.681; 7.03 3.762; 7.53 3.778; 8.03 3.782; 8.53 3.784; 9.03 3.785; 9.53 3.785; 10.03 3.785; 10.53 3.785; 11.03 3.786; 11.53 3.786; 12.03 3.786; 12.53 3.786
```

The crystal in HSE06:

```
       N       E                     dE             d eps       ncg     rms          rms(c)
DAV:   1    -0.501327254620E+03   -0.50133E+03   -0.11246E+01  3015   0.161E+01    0.533E+00
DAV:   2    -0.501518236087E+03   -0.19098E+00   -0.15533E+00  3570   0.452E+00    0.544E+00
DAV:   3    -0.501505543233E+03    0.12693E-01   -0.11208E-01  4215   0.135E+00    0.548E+00
DAV:   4    -0.501514508271E+03   -0.89650E-02   -0.59208E-03  4140   0.348E-01    0.543E+00
DAV:   5    -0.501508022212E+03    0.64861E-02   -0.22749E-02  3960   0.797E-01    0.427E+00
DAV:   6    -0.501535675555E+03   -0.27653E-01   -0.10020E+00  3195   0.295E+00    0.950E+00
DAV:   7    -0.501471336244E+03    0.64339E-01   -0.11416E-01  3465   0.137E+00    0.476E+00
DAV:   8    -0.501667615745E+03   -0.19628E+00   -0.26909E-01  3930   0.174E+00    0.906E+00
DAV:   9    -0.501379999284E+03    0.28762E+00   -0.61950E-01  3630   0.283E+00    0.909E-01
DAV:  10    -0.501409848198E+03   -0.29849E-01   -0.11206E-01  3645   0.943E-01    0.155E+00
DAV:  11    -0.501413588232E+03   -0.37400E-02   -0.76146E-03  3945   0.273E-01    0.164E+00
DAV:  12    -0.501413634283E+03   -0.46051E-04   -0.58309E-04  4005   0.848E-02    0.143E+00
DAV:  13    -0.501413004142E+03    0.63014E-03   -0.16101E-03  3780   0.145E-01    0.307E-01
DAV:  14    -0.501413202089E+03   -0.19795E-03   -0.50791E-04  4005   0.111E-01    0.372E-01
DAV:  15    -0.501413505837E+03   -0.30375E-03   -0.58780E-04  3975   0.853E-02    0.537E-01
DAV:  16    -0.501412989452E+03    0.51639E-03   -0.10866E-03  3885   0.122E-01    0.542E-02
DAV:  17    -0.501413083601E+03   -0.94149E-04   -0.11035E-03  3795   0.104E-01    0.175E-01
DAV:  18    -0.501413115501E+03   -0.31899E-04   -0.10233E-04  4110   0.320E-02    0.189E-01
DAV:  19    -0.501413120511E+03   -0.50105E-05   -0.40684E-06  1755   0.952E-03
   1 F= -.50141312E+03 E0= -.50141312E+03  d E =-.356402E-36

 k-point     4 :       0.5000    0.5000    0.0000
  band No.  band energies     occupation 
    202       0.6203      2.00000
    203       0.8068      2.00000
    204       0.8947      2.00000
    205       7.0296      0.00000
    206       7.4440      0.00000
    207       7.4721      0.00000
```

| eV | r²SCAN+rVV10 | HSE06 |
| --- | --- | --- |
| Slab (2×1×1): vacuum level | 3.502 | 3.500 |
| Slab: highest filled level | −2.867 | −3.378 |
| Slab: their difference | 6.369 | 6.878 |
| Crystal (2×2×1): highest filled level | 1.368 | 0.895 |
| Crystal: lowest empty level | 6.681 | 7.030 |
| Crystal: gap on that mesh | 5.313 | 6.135 |

HSE06 changes the ionisation energy by 6.878 − 6.369 = +0.509 eV, and the gap by +0.822 eV, to 6.17. The electron affinity therefore changes by −0.313 eV. These changes are applied to every face, which assumes that the thin slab's levels respond as the crystal's do. As a test, the thin slab's own gap goes from 5.041 to 5.758 eV, a change that differs from the crystal's by 0.105 eV. That is taken as the error of the shift, though it tests the gap and not the valence top alone.

### The alignment

| Face | Ionisation energy, r²SCAN+rVV10 (eV) | Electron affinity (eV) | Ionisation energy, shifted by HSE06 (eV) | Electron affinity (eV) |
| --- | --- | --- | --- | --- |
| (001) | 6.29 | 0.94 | 6.80 | 0.63 |

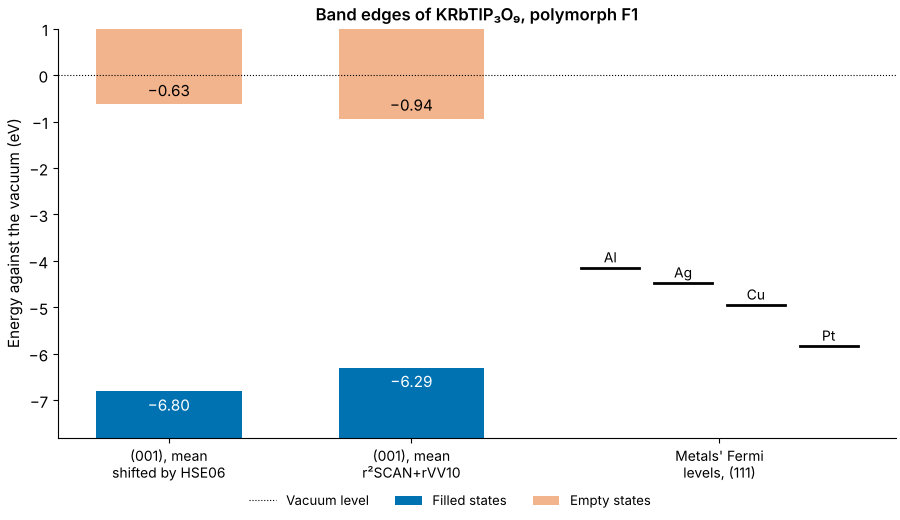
The band edges against the vacuum, face by face, beside the Fermi levels of metals as calculated in r²SCAN+rVV10. A mean is that of a slab's two unlike sides.

In r²SCAN+rVV10 the (001) slab has an empty level 0.37 eV below the conduction bottom, with 94% of it on the outer 58% of the atoms.

By the Schottky–Mott rule a metal of work function Φ has a barrier of Φ less the affinity for electrons, and of the ionisation energy less Φ for holes. A negative barrier means that carriers spill in. Real interfaces have states of their own, which draw the barriers toward a common value. The metals' work functions come from (111) slabs, calculated in r²SCAN+rVV10 by the same method. For each, the Fermi level and the planar average were:

```
Al, 9 layers, 20×20×1 mesh

 E-fermi :   4.0038     XC(G=0):  -7.6679     alpha+bet : -9.9940

−14.64 8.146; −13.14 8.146; −11.64 8.032; −10.14 3.371; −8.64 −3.695; −7.14 −11.490; −5.64 3.044; −4.14 −6.661; −2.64 −9.401; −1.14 3.188; 0.36 −9.142; 1.86 −6.858; 3.36 3.047; 4.86 −11.383; 6.36 −4.547; 7.86 2.814; 9.36 −13.411; 10.86 7.278; 12.36 8.130; 13.86 8.147; 15.36 8.145
```

So Al has 8.146 − (4.004) = 4.14 eV.

```
Ag, 9 layers, 20×20×1 mesh

 E-fermi :   3.0705     XC(G=0):  -8.9833     alpha+bet : -6.3007

−15.12 7.538; −13.62 7.537; −12.12 7.489; −10.62 5.384; −9.12 −10.134; −7.62 −4.396; −6.12 2.654; −4.62 −13.264; −3.12 0.235; −1.62 −0.237; −0.12 −13.071; 1.38 2.918; 2.88 −5.026; 4.38 −9.917; 5.88 3.656; 7.38 −9.875; 8.88 −4.741; 10.38 3.585; 11.88 7.450; 13.38 7.536; 14.88 7.538
```

So Ag has 7.538 − (3.070) = 4.47 eV.

```
Cu, 10 layers, 22×22×1 mesh

 E-fermi :   1.7365     XC(G=0):  -9.4817     alpha+bet : -7.3724

−14.81 6.679; −13.31 6.674; −11.81 6.627; −10.31 4.255; −8.81 −5.879; −7.31 −8.695; −5.81 −1.137; −4.31 0.255; −2.81 −7.567; −1.31 −7.301; 0.19 0.661; 1.69 −1.623; 3.19 −9.003; 4.69 −5.147; 6.19 1.355; 7.69 −3.765; 9.19 −9.046; 10.69 5.743; 12.19 6.656; 13.69 6.675; 15.19 6.680
```

So Cu has 6.679 − (1.736) = 4.94 eV.

```
Pt, 9 layers, 20×20×1 mesh

 E-fermi :   4.3449     XC(G=0): -10.1580     alpha+bet : -9.2344

−14.69 10.172; −13.19 10.170; −11.69 10.127; −10.19 6.765; −8.69 −10.223; −7.19 −10.721; −5.69 3.965; −4.19 −12.144; −2.69 −10.215; −1.19 3.995; 0.31 −12.902; 1.81 −9.117; 3.31 3.831; 4.81 −13.684; 6.31 −8.427; 7.81 4.113; 9.31 −14.334; 10.81 9.616; 12.31 10.164; 13.81 10.171; 15.31 10.172
```

So Pt has 10.172 − (4.345) = 5.83 eV.

The barriers are those on (001), as the mean of its two sides, in the HSE06-shifted levels, whose ionisation energy is 6.80 eV and affinity 0.63 eV.

| Metal | Φ on (111) (eV) | Barrier for electrons (eV) | Barrier for holes (eV) |
| --- | --- | --- | --- |
| Al | 4.14 | 3.51 | 2.66 |
| Ag | 4.47 | 3.84 | 2.34 |
| Cu | 4.94 | 4.31 | 1.86 |
| Pt | 5.83 | 5.20 | 0.98 |

### Other orderings of this polymorph

#### F1-287

It stands for 36% of the weight at 300 K. For its crystal VASP printed:

```
 average (electrostatic) potential at core
       1-122.7045       2-122.8210       3-122.8638       4-122.7119       5-120.6439
       6-120.6954       7-120.7675       8-120.5757       9-120.6180      10-120.7177
      11-120.7660      12-120.6291      13-122.7205      14-122.8524      15-122.8097
      16-122.7879      17-120.7239      18-120.8853      19-120.8615      20-120.7277
      21-120.7325      22-120.8328      23-120.7502      24-120.7292      25-122.7723
      26-122.7853      27-122.7939      28-122.7588      29-120.6127      30-120.7897
      31-120.6658      32-120.6174      33-120.6783      34-120.6941      35-120.6879
      36-120.7010      37-136.7896      38-136.8776      39-136.9664      40-136.7734
      41-136.8496      42-137.0010      43-136.8850      44-136.8889      45-136.8758
      46-136.9005      47-136.8874      48-136.8439      49 -82.1694      50 -82.0888
      51 -82.2001      52 -82.0294      53 -56.7522      54 -56.8068      55 -56.8309
      56 -56.8625      57 -54.9629      58 -55.0179      59 -54.8597      60 -54.8648

 k-point     6 :       0.0000    0.0000    0.5000
  band No.  band energies     occupation 
    202       1.2083      2.00000
    203       1.2391      2.00000
    204       1.4574      2.00000
    205       6.9569      0.00000
    206       7.0808      0.00000
    207       7.2177      0.00000

 k-point     9 :       0.3333    0.3333    0.5000
  band No.  band energies     occupation 
    202       1.1855      2.00000
    203       1.2840      2.00000
    204       1.3954      2.00000
    205       6.6607      0.00000
    206       6.9918      0.00000
    207       7.2125      0.00000
```

With the k-points of its band structure as well, its valence top is 1.457 eV, and its gap is 5.205 eV.

##### The (001) face of F1-287

The slab has 60 atoms in 1 repeat of the crystal, and as cut is 10.1 Å thick. No thicker one was run in DFT.

This is VASP's electrostatic energy of an electron, averaged over planes, on the slab's own zero. Each pair is a height above the slab's middle in Å and the energy in eV.

```
−12.48 4.000; −11.98 4.000; −11.48 4.001; −10.98 4.001; −10.48 4.002; −9.98 4.003; −9.48 4.004; −8.98 4.006; −8.48 4.007; −7.98 4.008; −7.48 4.006; −6.98 3.992; −6.48 3.909; −5.98 3.459; −5.48 1.202; −4.98 −4.252; −4.48 −3.986; −3.98 −8.402; −3.48 −7.182; −2.98 −2.237; −2.48 −6.745; −1.98 −8.466; −1.48 −3.303; −0.98 −5.078; −0.48 −0.995; 0.02 1.816; 0.52 −1.194; 1.02 −5.582; 1.52 −4.139; 2.02 −8.804; 2.52 −5.601; 3.02 −2.535; 3.52 −7.644; 4.02 −8.486; 4.52 −4.120; 5.02 −4.924; 5.52 0.464; 6.02 2.621; 6.52 2.951; 7.02 3.001; 7.52 3.009; 8.02 3.010; 8.52 3.009; 9.02 3.008; 9.52 3.007; 10.02 3.006; 10.52 3.005; 11.02 3.004; 11.52 3.004; 12.02 3.003; 12.52 3.003
```

The vacuum level, read 1.5 Å from the cell's edge, is 4.001 eV below the slab and 3.004 above it. It changes by 0.001 eV over the next 0.7 Å inward.

VASP printed the potential at each atom's core, and the levels at the k-points of the slab's highest filled one and its lowest empty one:

```
 average (electrostatic) potential at core
       1-124.2660       2-124.4378       3-124.3366       4-124.7596       5-124.9157
       6-124.7189       7-126.7852       8-126.7201       9-126.7768      10-126.6647
      11-126.7641      12-126.6647      13-125.0587      14-124.7478      15-125.0058
      16-124.8597      17-124.7767      18-124.8311      19-124.9391      20-124.8398
      21-124.8995      22-124.9088      23-124.9130      24-124.9893      25-126.8464
      26-126.8629      27-126.8885      28-126.9451      29-126.9021      30-126.9379
      31-124.8595      32-124.8826      33-124.9358      34-124.5644      35-124.5945
      36-124.5750      37-140.7195      38-140.8462      39-140.7280      40-141.0019
      41-140.8751      42-140.9376      43-141.0091      44-141.0417      45-141.0643
      46-140.9314      47-140.9070      48-140.9664      49 -86.6767      50 -86.2803
      51 -86.4931      52 -86.3196      53 -61.0569      54 -61.7436      55 -61.7444
      56 -61.7046      57 -59.4037      58 -59.3829      59 -59.0685      60 -59.1724

 k-point     1 :       0.0000    0.0000    0.0000
  band No.  band energies     occupation 
    202      -3.0227      2.00000
    203      -2.9998      2.00000
    204      -2.7333      2.00000
    205       2.3082      0.00000
    206       2.4896      0.00000
    207       2.6063      0.00000

 k-point     4 :       0.5000    0.5000    0.0000
  band No.  band energies     occupation 
    202      -3.0387      2.00000
    203      -2.9375      2.00000
    204      -2.8002      2.00000
    205       2.2456      0.00000
    206       2.5693      0.00000
    207       2.6989      0.00000
```

The potential at each atom's core, in eV, is compared with that at the same site of the crystal. The atoms marked as inner give the shift between the two zeros, and the others show how far the face's influence reaches.

| Atom | Height (Å) | In the slab | In the crystal | Shift | Inner |
| --- | --- | --- | --- | --- | --- |
| O 1 | −5.02 | −124.266 | −120.694 | −3.572 |  |
| O 3 | −4.96 | −124.337 | −120.718 | −3.619 |  |
| O 2 | −4.95 | −124.438 | −120.833 | −3.605 |  |
| Tl 57 | −4.78 | −59.404 | −55.018 | −4.386 |  |
| Tl 58 | −4.72 | −59.383 | −54.963 | −4.420 |  |
| K 49 | −4.71 | −86.677 | −82.200 | −4.477 |  |
| O 4 | −3.98 | −124.760 | −120.790 | −3.970 |  |
| P 37 | −3.89 | −140.720 | −136.900 | −3.819 |  |
| O 5 | −3.80 | −124.916 | −120.885 | −4.030 |  |
| P 38 | −3.78 | −140.846 | −137.001 | −3.845 |  |
| P 39 | −3.77 | −140.728 | −136.878 | −3.850 |  |
| O 6 | −3.75 | −124.719 | −120.695 | −4.023 |  |
| O 7 | −3.34 | −126.785 | −122.821 | −3.964 |  |
| O 8 | −3.33 | −126.720 | −122.785 | −3.935 |  |
| O 9 | −3.26 | −126.777 | −122.852 | −3.924 |  |
| O 10 | −2.61 | −126.665 | −122.810 | −3.855 |  |
| O 11 | −2.52 | −126.764 | −122.864 | −3.900 |  |
| O 12 | −2.47 | −126.665 | −122.794 | −3.871 | yes |
| O 13 | −2.14 | −125.059 | −120.862 | −4.197 | yes |
| O 14 | −2.12 | −124.748 | −120.666 | −4.082 | yes |
| P 40 | −2.11 | −141.002 | −136.966 | −4.036 | yes |
| O 15 | −2.10 | −125.006 | −120.767 | −4.238 | yes |
| P 41 | −2.09 | −140.875 | −136.885 | −3.990 | yes |
| P 42 | −2.07 | −140.938 | −136.887 | −4.050 | yes |
| Rb 53 | −1.08 | −61.057 | −56.862 | −4.194 | yes |
| K 50 | −1.06 | −86.280 | −82.089 | −4.191 | yes |
| Tl 59 | −1.03 | −59.069 | −54.865 | −4.204 | yes |
| O 16 | −0.88 | −124.860 | −120.766 | −4.094 | yes |
| O 17 | −0.84 | −124.777 | −120.688 | −4.089 | yes |
| O 18 | −0.84 | −124.831 | −120.750 | −4.081 | yes |
| O 19 | 0.83 | −124.939 | −120.733 | −4.207 | yes |
| O 20 | 0.85 | −124.840 | −120.618 | −4.222 | yes |
| O 21 | 0.91 | −124.900 | −120.678 | −4.221 | yes |
| Tl 60 | 1.05 | −59.172 | −54.860 | −4.313 | yes |
| K 51 | 1.06 | −86.493 | −82.169 | −4.324 | yes |
| K 52 | 1.10 | −86.320 | −82.029 | −4.290 | yes |
| O 22 | 1.97 | −124.909 | −120.613 | −4.296 | yes |
| O 23 | 2.01 | −124.913 | −120.644 | −4.269 | yes |
| P 43 | 2.04 | −141.009 | −136.790 | −4.219 | yes |
| P 44 | 2.05 | −141.042 | −136.850 | −4.192 | yes |
| O 24 | 2.09 | −124.989 | −120.724 | −4.265 | yes |
| P 45 | 2.12 | −141.064 | −136.876 | −4.189 | yes |
| O 25 | 2.52 | −126.846 | −122.704 | −4.142 |  |
| O 26 | 2.57 | −126.863 | −122.721 | −4.142 |  |
| O 27 | 2.59 | −126.888 | −122.772 | −4.116 |  |
| O 28 | 3.26 | −126.945 | −122.788 | −4.157 |  |
| O 29 | 3.31 | −126.902 | −122.712 | −4.190 |  |
| O 30 | 3.35 | −126.938 | −122.759 | −4.179 |  |
| P 46 | 3.81 | −140.931 | −136.844 | −4.088 |  |
| P 47 | 3.82 | −140.907 | −136.773 | −4.134 |  |
| O 31 | 3.83 | −124.859 | −120.576 | −4.284 |  |
| P 48 | 3.83 | −140.966 | −136.889 | −4.077 |  |
| O 32 | 3.83 | −124.883 | −120.617 | −4.265 |  |
| O 33 | 3.88 | −124.936 | −120.728 | −4.208 |  |
| Rb 54 | 4.71 | −61.744 | −56.831 | −4.913 |  |
| Rb 55 | 4.77 | −61.744 | −56.752 | −4.992 |  |
| Rb 56 | 4.82 | −61.705 | −56.807 | −4.898 |  |
| O 34 | 4.99 | −124.564 | −120.701 | −3.863 |  |
| O 35 | 5.01 | −124.594 | −120.729 | −3.865 |  |
| O 36 | 5.02 | −124.575 | −120.629 | −3.946 |  |

The 25 inner atoms' mean shift is −4.173 eV, with a scatter of 0.077 about a slope that, if it went on, would drop 0.23 eV from the middle to a side.

So the crystal's valence top lies at 1.457 + (−4.173) = −2.716 eV on the slab's zero. The ionisation energy is 3.503 − (−2.716) = 6.219 eV, as the mean of 6.72 below and 5.72 above. The electron affinity is that less the gap, 6.219 − 5.205 = 1.014 eV.

At each point of the relaxation the driver returned the mean vacuum level and the held cores' mean potential, in eV.

| Point | Vacuum | Cores | Difference |
| --- | --- | --- | --- |
| 1 | 3.497 | −116.387 | 119.884 |
| 2 | 3.502 | −116.390 | 119.892 |

For both energies the error in eV is 0.077 for the inner cores' scatter, 0.232 for the field inside and 0.008 for the last step of the relaxation, which combine as √(0.077² + 0.232² + 0.008²) = 0.245. The slab's highest filled level lies 0.02 eV below the crystal's valence top. Within the atoms' spheres it is 64% O p and 34% Tl s, with 35% on the 55% of the atoms that lie within 2.5 Å of the outermost. The slab's lowest empty level lies 0.24 eV below the crystal's conduction bottom. Within the atoms' spheres it is 66% Tl p, 13% O p and 8% O s, with 91% on the 55% of the atoms that lie within 2.5 Å of the outermost.

These are the states per eV and atom near the edges, by slices of height in Å. Energies are in eV from the crystal's valence top.

| Energy | −5.0 to −3.0 | −3.0 to −1.0 | −1.0 to 1.0 | 1.0 to 3.0 | 3.0 to 5.0 |
| --- | --- | --- | --- | --- | --- |
| −2.42 | 0.405 | 0.429 | 0.439 | 0.457 | 0.334 |
| −2.22 | 0.465 | 0.561 | 0.557 | 0.594 | 0.737 |
| −2.02 | 0.427 | 0.444 | 0.415 | 0.365 | 0.478 |
| −1.82 | 0.519 | 0.390 | 0.434 | 0.371 | 0.351 |
| −1.62 | 0.474 | 0.407 | 0.418 | 0.379 | 0.365 |
| −1.42 | 0.413 | 0.485 | 0.752 | 0.722 | 0.518 |
| −1.22 | 0.591 | 0.721 | 0.937 | 0.767 | 0.517 |
| −1.02 | 0.575 | 0.774 | 1.144 | 0.735 | 0.919 |
| −0.82 | 0.923 | 0.742 | 0.953 | 0.633 | 1.086 |
| −0.62 | 0.778 | 0.255 | 0.231 | 0.175 | 0.534 |
| −0.42 | 0.699 | 0.163 | 0.194 | 0.086 | 0.035 |
| −0.22 | 0.361 | 0.155 | 0.341 | 0.177 | 0.046 |
| −0.02 | 0.129 | 0.154 | 0.261 | 0.062 | 0.014 |
| 0.18 | 0.008 | 0.011 | 0.018 | 0.004 | 0.001 |
| 0.38 | 0.000 | 0.000 | 0.000 | 0.000 | 0.000 |
| 0.58 | 0.000 | 0.000 | 0.000 | 0.000 | 0.000 |
| 0.78 | 0.000 | 0.000 | 0.000 | 0.000 | 0.000 |
| 0.98 | 0.000 | 0.000 | 0.000 | 0.000 | 0.000 |
| 3.78 | 0.000 | 0.000 | 0.000 | 0.000 | 0.000 |
| 3.98 | 0.000 | 0.000 | 0.000 | 0.000 | 0.000 |
| 4.18 | 0.000 | 0.000 | 0.000 | 0.000 | 0.000 |
| 4.38 | 0.000 | 0.000 | 0.000 | 0.000 | 0.000 |
| 4.58 | 0.000 | 0.000 | 0.000 | 0.000 | 0.000 |
| 4.78 | 0.015 | 0.001 | 0.001 | 0.000 | 0.000 |
| 4.98 | 0.141 | 0.013 | 0.010 | 0.002 | 0.002 |
| 5.18 | 0.122 | 0.035 | 0.064 | 0.023 | 0.019 |
| 5.38 | 0.128 | 0.072 | 0.143 | 0.050 | 0.020 |
| 5.58 | 0.095 | 0.055 | 0.138 | 0.059 | 0.028 |
| 5.78 | 0.131 | 0.067 | 0.146 | 0.057 | 0.030 |
| 5.98 | 0.085 | 0.043 | 0.132 | 0.064 | 0.051 |
| 6.18 | 0.091 | 0.059 | 0.200 | 0.095 | 0.041 |
| 6.38 | 0.179 | 0.086 | 0.210 | 0.075 | 0.036 |
| 6.58 | 0.265 | 0.062 | 0.121 | 0.044 | 0.045 |
| 6.78 | 0.197 | 0.086 | 0.183 | 0.058 | 0.047 |
| 6.98 | 0.030 | 0.031 | 0.075 | 0.026 | 0.026 |
| 7.18 | 0.031 | 0.050 | 0.131 | 0.063 | 0.073 |
| 7.38 | 0.051 | 0.066 | 0.170 | 0.086 | 0.104 |
| 7.58 | 0.056 | 0.050 | 0.122 | 0.066 | 0.102 |

#### F1-2576

It stands for 14% of the weight at 300 K. For its crystal VASP printed:

```
 average (electrostatic) potential at core
       1-122.8674       2-122.7289       3-122.7302       4-122.8479       5-120.8083
       6-120.6713       7-120.6286       8-120.7675       9-120.7858      10-120.6776
      11-120.6396      12-120.7035      13-122.8143      14-122.7509      15-122.7715
      16-122.8140      17-120.7378      18-120.6300      19-120.5848      20-120.7837
      21-120.7078      22-120.7092      23-120.7348      24-120.7130      25-122.8314
      26-122.7533      27-122.7577      28-122.8408      29-120.8890      30-120.6245
      31-120.7084      32-120.8382      33-120.7831      34-120.7047      35-120.7062
      36-120.7692      37-136.9825      38-136.8435      39-136.7974      40-136.9139
      41-136.9179      42-136.8406      43-136.8894      44-136.9129      45-136.9203
      46-136.8441      47-136.8381      48-136.9461      49 -82.1988      50 -82.0686
      51 -82.3775      52 -82.2342      53 -56.7046      54 -56.8066      55 -56.8699
      56 -56.6741      57 -54.9774      58 -54.8205      59 -54.9819      60 -54.9330

 k-point     7 :       0.3333    0.0000    0.5000
  band No.  band energies     occupation 
    202       1.1820      2.00000
    203       1.2720      2.00000
    204       1.4167      2.00000
    205       6.7848      0.00000
    206       7.0511      0.00000
    207       7.1638      0.00000

 k-point     9 :       0.3333    0.3333    0.5000
  band No.  band energies     occupation 
    202       1.1844      2.00000
    203       1.2542      2.00000
    204       1.4051      2.00000
    205       6.7104      0.00000
    206       6.9754      0.00000
    207       7.2105      0.00000
```

With the k-points of its band structure as well, its valence top is 1.417 eV, and its gap is 5.293 eV.

##### The (001) face of F1-2576

The slab has 60 atoms in 1 repeat of the crystal, and as cut is 10.0 Å thick. No thicker one was run in DFT.

This is VASP's electrostatic energy of an electron, averaged over planes, on the slab's own zero. Each pair is a height above the slab's middle in Å and the energy in eV.

```
−12.47 4.011; −11.97 4.011; −11.47 4.011; −10.97 4.011; −10.47 4.012; −9.97 4.013; −9.47 4.014; −8.97 4.016; −8.47 4.019; −7.97 4.021; −7.47 4.022; −6.97 4.010; −6.47 3.928; −5.97 3.469; −5.47 1.160; −4.97 −4.198; −4.47 −3.964; −3.97 −8.782; −3.47 −7.182; −2.97 −2.108; −2.47 −6.929; −1.97 −8.255; −1.47 −3.540; −0.97 −5.518; −0.47 −0.490; 0.03 1.829; 0.53 −1.674; 1.03 −5.030; 1.53 −4.080; 2.03 −8.900; 2.53 −5.582; 3.03 −2.622; 3.53 −7.476; 4.03 −8.298; 4.53 −4.128; 5.03 −4.843; 5.53 0.569; 6.03 2.617; 6.53 2.938; 7.03 2.988; 7.53 2.996; 8.03 2.999; 8.53 3.000; 9.03 3.000; 9.53 3.001; 10.03 3.001; 10.53 3.001; 11.03 3.002; 11.53 3.002; 12.03 3.002; 12.53 3.002
```

The vacuum level, read 1.5 Å from the cell's edge, is 4.011 eV below the slab and 3.002 above it. It changes by 0.001 eV over the next 0.7 Å inward.

VASP printed the potential at each atom's core, and the levels at the k-points of the slab's highest filled one and its lowest empty one:

```
 average (electrostatic) potential at core
       1-124.3748       2-124.4252       3-124.3000       4-124.8733       5-124.7358
       6-124.8826       7-126.7431       8-126.8352       9-126.7851      10-126.7513
      11-126.7059      12-126.7013      13-125.0410      14-124.8829      15-125.0434
      16-124.8203      17-124.7656      18-124.8725      19-124.9206      20-124.8518
      21-124.9046      22-124.9090      23-124.9220      24-124.8613      25-126.8675
      26-126.8389      27-126.8310      28-126.8837      29-126.8867      30-126.9266
      31-124.8449      32-124.9269      33-124.8341      34-124.5796      35-124.5386
      36-124.5447      37-140.7493      38-140.8333      39-140.7831      40-140.9879
      41-140.9077      42-140.9843      43-141.0404      44-141.0094      45-141.0055
      46-140.8975      47-140.9452      48-140.9022      49 -86.8162      50 -86.4417
      51 -86.4107      52 -86.3684      53 -60.9819      54 -61.7643      55 -61.7023
      56 -61.6527      57 -59.3627      58 -59.3072      59 -59.1356      60 -59.1011

 k-point     2 :       0.5000    0.0000    0.0000
  band No.  band energies     occupation 
    202      -3.0412      2.00000
    203      -2.8870      2.00000
    204      -2.7862      2.00000
    205       2.3550      0.00000
    206       2.6293      0.00000
    207       2.8197      0.00000

 k-point     4 :       0.5000    0.5000    0.0000
  band No.  band energies     occupation 
    202      -3.0247      2.00000
    203      -2.9395      2.00000
    204      -2.8022      2.00000
    205       2.2645      0.00000
    206       2.5967      0.00000
    207       2.8075      0.00000
```

The potential at each atom's core, in eV, is compared with that at the same site of the crystal. The atoms marked as inner give the shift between the two zeros, and the others show how far the face's influence reaches.

| Atom | Height (Å) | In the slab | In the crystal | Shift | Inner |
| --- | --- | --- | --- | --- | --- |
| O 1 | −5.00 | −124.375 | −120.783 | −3.592 |  |
| O 2 | −4.99 | −124.425 | −120.786 | −3.639 |  |
| O 3 | −4.96 | −124.300 | −120.708 | −3.592 |  |
| Tl 57 | −4.81 | −59.363 | −54.982 | −4.381 |  |
| Tl 58 | −4.67 | −59.307 | −54.977 | −4.330 |  |
| K 49 | −4.66 | −86.816 | −82.377 | −4.439 |  |
| O 4 | −3.89 | −124.873 | −120.889 | −3.984 |  |
| P 38 | −3.84 | −140.833 | −136.982 | −3.851 |  |
| O 5 | −3.83 | −124.736 | −120.738 | −3.998 |  |
| P 37 | −3.83 | −140.749 | −136.920 | −3.829 |  |
| O 6 | −3.79 | −124.883 | −120.808 | −4.074 |  |
| P 39 | −3.79 | −140.783 | −136.918 | −3.865 |  |
| O 7 | −3.34 | −126.743 | −122.831 | −3.912 |  |
| O 8 | −3.33 | −126.835 | −122.867 | −3.968 |  |
| O 9 | −3.31 | −126.785 | −122.814 | −3.971 |  |
| O 10 | −2.55 | −126.751 | −122.848 | −3.903 |  |
| O 11 | −2.55 | −126.706 | −122.841 | −3.865 |  |
| O 12 | −2.51 | −126.701 | −122.814 | −3.887 |  |
| O 13 | −2.21 | −125.041 | −120.838 | −4.203 | yes |
| P 40 | −2.13 | −140.988 | −136.946 | −4.042 | yes |
| P 41 | −2.08 | −140.908 | −136.913 | −3.995 | yes |
| P 42 | −2.08 | −140.984 | −136.914 | −4.070 | yes |
| O 14 | −2.07 | −124.883 | −120.784 | −4.099 | yes |
| O 15 | −2.04 | −125.043 | −120.767 | −4.276 | yes |
| K 50 | −1.11 | −86.442 | −82.234 | −4.207 | yes |
| Tl 59 | −1.07 | −59.136 | −54.933 | −4.203 | yes |
| K 51 | −1.05 | −86.411 | −82.199 | −4.212 | yes |
| O 16 | −0.89 | −124.820 | −120.704 | −4.117 | yes |
| O 17 | −0.88 | −124.766 | −120.713 | −4.053 | yes |
| O 18 | −0.85 | −124.873 | −120.769 | −4.103 | yes |
| O 19 | 0.82 | −124.921 | −120.709 | −4.211 | yes |
| O 20 | 0.83 | −124.852 | −120.678 | −4.174 | yes |
| O 21 | 0.86 | −124.905 | −120.705 | −4.200 | yes |
| Rb 53 | 1.06 | −60.982 | −56.705 | −4.277 | yes |
| K 52 | 1.06 | −86.368 | −82.069 | −4.300 | yes |
| Tl 60 | 1.07 | −59.101 | −54.821 | −4.281 | yes |
| O 22 | 1.95 | −124.909 | −120.630 | −4.279 | yes |
| P 43 | 2.01 | −141.040 | −136.841 | −4.200 | yes |
| P 44 | 2.07 | −141.009 | −136.844 | −4.166 | yes |
| O 23 | 2.08 | −124.922 | −120.671 | −4.251 | yes |
| P 45 | 2.11 | −141.006 | −136.844 | −4.161 | yes |
| O 24 | 2.13 | −124.861 | −120.624 | −4.237 | yes |
| O 25 | 2.51 | −126.868 | −122.751 | −4.117 |  |
| O 26 | 2.54 | −126.839 | −122.729 | −4.110 |  |
| O 27 | 2.60 | −126.831 | −122.753 | −4.078 |  |
| O 28 | 3.25 | −126.884 | −122.730 | −4.154 |  |
| O 29 | 3.30 | −126.887 | −122.758 | −4.129 |  |
| O 30 | 3.32 | −126.927 | −122.772 | −4.155 |  |
| P 47 | 3.79 | −140.945 | −136.889 | −4.056 |  |
| P 46 | 3.79 | −140.898 | −136.797 | −4.100 |  |
| O 31 | 3.83 | −124.845 | −120.585 | −4.260 |  |
| O 32 | 3.84 | −124.927 | −120.708 | −4.219 |  |
| P 48 | 3.85 | −140.902 | −136.838 | −4.064 |  |
| O 33 | 3.92 | −124.834 | −120.629 | −4.206 |  |
| Rb 54 | 4.71 | −61.764 | −56.870 | −4.894 |  |
| Rb 55 | 4.80 | −61.702 | −56.807 | −4.896 |  |
| Rb 56 | 4.84 | −61.653 | −56.674 | −4.979 |  |
| O 34 | 4.97 | −124.580 | −120.735 | −3.845 |  |
| O 35 | 4.98 | −124.539 | −120.640 | −3.899 |  |
| O 36 | 5.03 | −124.545 | −120.706 | −3.839 |  |

The 24 inner atoms' mean shift is −4.180 eV, with a scatter of 0.069 about a slope that, if it went on, would drop 0.14 eV from the middle to a side.

So the crystal's valence top lies at 1.417 + (−4.180) = −2.763 eV on the slab's zero. The ionisation energy is 3.506 − (−2.763) = 6.269 eV, as the mean of 6.77 below and 5.76 above. The electron affinity is that less the gap, 6.269 − 5.293 = 0.976 eV.

At each point of the relaxation the driver returned the mean vacuum level and the held cores' mean potential, in eV.

| Point | Vacuum | Cores | Difference |
| --- | --- | --- | --- |
| 1 | 3.493 | −115.943 | 119.436 |
| 2 | 3.506 | −115.965 | 119.471 |

For both energies the error in eV is 0.069 for the inner cores' scatter, 0.142 for the field inside and 0.035 for the last step of the relaxation, which combine as √(0.069² + 0.142² + 0.035²) = 0.162. The slab's highest filled level lies 0.02 eV below the crystal's valence top. Within the atoms' spheres it is 64% O p and 34% Tl s, with 43% on the 58% of the atoms that lie within 2.5 Å of the outermost. The slab's lowest empty level lies 0.27 eV below the crystal's conduction bottom. Within the atoms' spheres it is 65% Tl p, 12% O p and 10% O s, with 91% on the 58% of the atoms that lie within 2.5 Å of the outermost.

These are the states per eV and atom near the edges, by slices of height in Å. Energies are in eV from the crystal's valence top.

| Energy | −5.0 to −3.0 | −3.0 to −1.0 | −1.0 to 1.0 | 1.0 to 3.0 | 3.0 to 5.0 |
| --- | --- | --- | --- | --- | --- |
| −2.42 | 0.417 | 0.406 | 0.430 | 0.386 | 0.245 |
| −2.22 | 0.422 | 0.486 | 0.513 | 0.583 | 0.620 |
| −2.02 | 0.459 | 0.525 | 0.467 | 0.424 | 0.618 |
| −1.82 | 0.480 | 0.370 | 0.408 | 0.354 | 0.378 |
| −1.62 | 0.502 | 0.454 | 0.431 | 0.372 | 0.363 |
| −1.42 | 0.365 | 0.456 | 0.653 | 0.556 | 0.442 |
| −1.22 | 0.563 | 0.670 | 0.874 | 0.808 | 0.535 |
| −1.02 | 0.587 | 0.765 | 1.128 | 0.694 | 0.777 |
| −0.82 | 0.901 | 0.732 | 1.117 | 0.748 | 0.981 |
| −0.62 | 0.861 | 0.333 | 0.387 | 0.345 | 0.935 |
| −0.42 | 0.522 | 0.195 | 0.182 | 0.059 | 0.099 |
| −0.22 | 0.490 | 0.178 | 0.317 | 0.160 | 0.051 |
| −0.02 | 0.229 | 0.139 | 0.291 | 0.123 | 0.036 |
| 0.18 | 0.012 | 0.009 | 0.018 | 0.007 | 0.002 |
| 0.38 | 0.000 | 0.000 | 0.000 | 0.000 | 0.000 |
| 0.58 | 0.000 | 0.000 | 0.000 | 0.000 | 0.000 |
| 0.78 | 0.000 | 0.000 | 0.000 | 0.000 | 0.000 |
| 0.98 | 0.000 | 0.000 | 0.000 | 0.000 | 0.000 |
| 3.98 | 0.000 | 0.000 | 0.000 | 0.000 | 0.000 |
| 4.18 | 0.000 | 0.000 | 0.000 | 0.000 | 0.000 |
| 4.38 | 0.000 | 0.000 | 0.000 | 0.000 | 0.000 |
| 4.58 | 0.000 | 0.000 | 0.000 | 0.000 | 0.000 |
| 4.78 | 0.002 | 0.000 | 0.000 | 0.000 | 0.000 |
| 4.98 | 0.059 | 0.006 | 0.005 | 0.001 | 0.000 |
| 5.18 | 0.115 | 0.019 | 0.024 | 0.008 | 0.011 |
| 5.38 | 0.128 | 0.060 | 0.103 | 0.032 | 0.018 |
| 5.58 | 0.117 | 0.067 | 0.159 | 0.069 | 0.027 |
| 5.78 | 0.131 | 0.081 | 0.161 | 0.056 | 0.030 |
| 5.98 | 0.168 | 0.080 | 0.146 | 0.052 | 0.042 |
| 6.18 | 0.094 | 0.059 | 0.150 | 0.062 | 0.043 |
| 6.38 | 0.126 | 0.096 | 0.240 | 0.089 | 0.038 |
| 6.58 | 0.237 | 0.074 | 0.176 | 0.078 | 0.050 |
| 6.78 | 0.197 | 0.088 | 0.193 | 0.078 | 0.054 |
| 6.98 | 0.102 | 0.070 | 0.160 | 0.065 | 0.033 |
| 7.18 | 0.041 | 0.028 | 0.064 | 0.028 | 0.044 |
| 7.38 | 0.029 | 0.021 | 0.052 | 0.034 | 0.085 |
| 7.58 | 0.061 | 0.030 | 0.068 | 0.042 | 0.093 |
| 7.78 | 0.040 | 0.036 | 0.088 | 0.065 | 0.140 |

Over the lowest such faces of the orderings F1-1250, F1-287 and F1-2576, which stand for 89% of the weight at 300 K, the ionisation energy averages 6.77 eV with a spread of 0.03, and the affinity 0.66 eV with a spread of 0.03, with the same correction from HSE06 for each. The weighted means are (0.391 × 6.803 + 0.355 × 6.728 + 0.144 × 6.778)/0.890 = 6.769 and (0.391 × 0.631 + 0.355 × 0.701 + 0.144 × 0.664)/0.890 = 0.664 eV.

### Wall times

VASP, r²SCAN+rVV10: the crystal of 60 atoms on a 3×3×2 mesh took 29 minutes on a machine with 16 CPU cores. VASP, HSE06 and r²SCAN+rVV10 together: the crystal of 60 atoms on a 2×2×1 mesh took 38 minutes on a machine with 60 CPU cores. VASP, HSE06 and r²SCAN+rVV10 together: the thin slab of 60 atoms on a 2×1×1 mesh took 64 minutes on half of a machine with 60 CPU cores.

### Result

On (001), the lowest of the faces that give band edges in DFT, the ionisation energy is 6.80 ± 0.18 eV and the electron affinity 0.63 ± 0.18 eV in the HSE06-shifted levels, with a gap of 6.17 eV. These are the means of its two unlike sides. The error in eV is 0.088 for the inner cores' scatter, 0.112 for the field inside, 0.009 for the last step of the relaxation, 0.008 for the mesh and 0.105 for the hybrid's shift, which combine as √(0.088² + 0.112² + 0.009² + 0.008² + 0.105²) = 0.177, and leaves out the functional's own. In r²SCAN+rVV10 they are 6.29 and 0.94 eV, which shows how much the functional matters.

By the Schottky–Mott rule, which ignores the interface's own states, the barrier for electrons from Al is 3.51 eV, and that for holes from Pt is 0.98 eV. Water's redox levels weren't simulated, so nothing is claimed about splitting it.

### Limits

The faces are clean and in vacuum. Water, adsorbates or another termination add dipoles, which would move these levels. Spin–orbit coupling is left out, and would move an edge that lies on a heavy element. (010) gives no band edges, since the inner cores' shifts scatter by 0.38 eV, so its middle isn't like the crystal. The (001) slab's lowest empty level is 67% Tl p, so spin–orbit coupling could move that edge, and the gap and barriers that rest on it.

## Adsorption of small molecules on KRbTlP₃O₉, polymorph F1

### Set-up

The slabs are cut from F1-1250, the ordering of polymorph F1 that stands for the most weight at 300 K, 39%. Its indices are those of the surface energies.

The adsorption energy is E = E_both − E_slab − E_molecule, which is negative where the molecule binds. It bears on how the crystal takes to air, and on its use as a sensor or a catalyst.

The face is (001), on its best cut. It is the upper side of the (001) slab, whose other side differs and isn't searched. It is in a slab of 60 atoms whose surface cell is 7.57 by 10.40 Å at 87.1°, with one molecule in it. The sites are searched in PET-MAD, an open machine-learned potential trained on r²SCAN, with the D3 dispersion correction added. In each try the molecule is turned at random, lowered at a random place until it touches, and relaxed together with 27 of the slab's atoms. Those over 4 Å under the top are held. Water is also started split, as OH and H. A molecule counts as split if its own bonds have changed. After each try the molecule is taken away and the face relaxed again. If that lies over 0.05 eV under the clean face, the molecule has also set off a change of the face, and E_slab is the changed face's energy. A try doesn't count if it gains over 6 eV, if it only swaps an H with the slab, or if the molecule or a piece of it ends over 4.5 Å from the slab.

### The search

PET-MAD returned −429.9610 eV for the clean slab, and the following for the molecules alone.

| Molecule | Energy (eV) | Bonds (Å) |
| --- | --- | --- |
| H₂O | −15.3019 | O–H 0.96, O–H 0.96 |
| CO₂ | −24.7570 | C–O 1.16, C–O 1.16 |
| CO | −16.0395 | O–C 1.13 |
| NH₃ | −20.7768 | N–H 1.01, N–H 1.01, N–H 1.01 |

#### H₂O

The contacts are the shortest distance from each of the molecule's elements to the slab, and name the molecule's atom first. The height is its mean above the face's outermost atom.

| Started | Ended | Energy (eV) | E_slab (eV) | Adsorption energy (eV) | Its bonds (Å) | Closest contacts (Å) | Height (Å) | Face's largest move (Å) | Counts |
| --- | --- | --- | --- | --- | --- | --- | --- | --- | --- |
| split | whole | −445.9872 | −429.9610 | −0.724 | O–H 0.97, O–H 0.97 | H–O 1.90, O–O 2.83 | 1.44 | 0.14 | yes |
| whole | whole | −445.9871 | −429.9610 | −0.724 | O–H 0.97, O–H 0.97 | H–O 1.86, O–O 2.80 | 1.40 | 0.16 | yes |
| whole | whole | −445.9624 | −429.9610 | −0.699 | O–H 0.97, O–H 0.98 | H–O 1.83, O–O 2.79 | 1.17 | 0.38 | yes |
| split | whole | −445.9432 | −429.9610 | −0.680 | O–H 0.96, O–H 0.98 | H–O 1.70, O–O 2.66 | 1.80 | 0.19 | yes |
| whole | whole | −445.9431 | −429.9610 | −0.680 | O–H 0.96, O–H 0.99 | H–O 1.68, O–O 2.65 | 1.75 | 0.22 | yes |
| split | whole | −445.9377 | −429.9610 | −0.675 | O–H 0.97, O–H 0.97 | H–O 1.83, O–O 2.78 | 1.22 | 0.21 | yes |
| whole | whole | −445.9240 | −429.9610 | −0.661 | O–H 0.97, O–H 0.97 | H–O 1.84, O–O 2.79 | 1.26 | 0.16 | yes |
| whole | whole | −445.9204 | −429.9610 | −0.657 | O–H 0.96, O–H 0.99 | H–O 1.68, O–O 2.64 | 1.66 | 0.14 | yes |
| split | whole | −445.9199 | −429.9610 | −0.657 | O–H 0.96, O–H 0.99 | H–O 1.68, O–O 2.63 | 1.64 | 0.13 | yes |
| whole | whole | −445.8775 | −429.9610 | −0.615 | O–H 0.96, O–H 0.98 | H–O 1.87, O–O 2.83 | 1.73 | 0.28 | yes |
| whole | whole | −445.8762 | −429.9610 | −0.613 | O–H 0.96, O–H 0.98 | H–O 1.86, O–O 2.83 | 1.76 | 0.22 | yes |
| split | whole | −445.8758 | −429.9610 | −0.613 | O–H 0.96, O–H 0.98 | H–O 1.89, O–O 2.85 | 1.74 | 0.29 | yes |
| whole | whole | −445.8749 | −429.9610 | −0.612 | O–H 0.96, O–H 0.98 | H–O 1.85, O–O 2.82 | 1.78 | 0.20 | yes |
| split | whole | −445.8518 | −429.9610 | −0.589 | O–H 0.96, O–H 0.99 | H–O 1.68, O–O 2.65 | 1.62 | 0.15 | yes |
| whole | whole | −445.8463 | −429.9610 | −0.583 | O–H 0.96, O–H 0.99 | H–O 1.66, O–O 2.64 | 1.56 | 0.25 | yes |
| whole | whole | −445.8103 | −429.9610 | −0.547 | O–H 0.96, O–H 0.97 | H–O 1.79, O–O 2.70 | 2.36 | 0.11 | yes |
| whole | whole | −445.8049 | −429.9610 | −0.542 | O–H 0.96, O–H 0.98 | H–O 1.77, O–O 2.68 | 2.34 | 0.12 | yes |
| split | whole | −445.7273 | −429.9610 | −0.464 | O–H 0.96, O–H 0.97 | H–O 2.43, O–Rb 2.86 | 2.07 | 0.18 | yes, though still falling |
| whole | whole | −445.6735 | −429.9610 | −0.411 | O–H 0.96, O–H 0.98 | H–O 1.74, O–O 2.70 | 2.06 | 0.26 | yes |
| whole | whole | −445.6209 | −429.9610 | −0.358 | O–H 0.96, O–H 0.96 | O–Rb 2.86, H–O 3.39 | 2.18 | 0.18 | yes |
| whole | whole | −445.5332 | −429.9610 | −0.270 | O–H 0.96, O–H 0.96 | O–Rb 2.88, H–Rb 3.42 | 2.99 | 0.09 | yes |
| split | split | −444.9142 | −429.9610 | 0.349 | O–H 1.14 | H–O 0.97, O–P 1.52 | −0.40 | 1.43 | yes |
| split | split | −444.2953 | −429.9610 | 0.968 | O–H 0.96 | H–O 0.97, O–Tl 2.32 | 0.18 | 0.98 | yes |
| split | split | −444.2242 | −429.9610 | 1.039 | O–H 0.96 | H–O 0.98, O–Tl 2.24 | 0.77 | 1.04 | yes |
| split | split | −444.0571 | −429.9610 | 1.206 | O–H 0.96 | H–O 0.98, O–Tl 2.23 | 0.16 | 1.09 | yes |
| split | split | −442.6126 | −429.9610 | 2.650 | O–H 0.96 | H–O 0.98, O–Rb 2.48 | 1.09 | 1.24 | yes |
| split | split | −439.6821 | −429.9610 | 5.581 | O–H 0.98 | O–Tl 2.04, H–O 2.09 | 1.13 | 0.72 | yes, though still falling |
| split | split | −439.6064 | −429.9610 | 5.657 | O–H 0.97 | O–O 1.45, H–O 1.86 | 0.35 | 1.14 | yes |

#### CO₂

| Started | Ended | Energy (eV) | E_slab (eV) | Adsorption energy (eV) | Its bonds (Å) | Closest contacts (Å) | Height (Å) | Face's largest move (Å) | Counts |
| --- | --- | --- | --- | --- | --- | --- | --- | --- | --- |
| whole | whole | −455.2779 | −429.9610 | −0.560 | C–O 1.16, C–O 1.16 | C–O 2.75, O–O 2.97 | 1.94 | 0.14 | yes |
| whole | whole | −455.2776 | −429.9610 | −0.560 | C–O 1.16, C–O 1.16 | C–O 2.77, O–O 2.99 | 1.93 | 0.12 | yes |
| whole | whole | −455.2770 | −429.9610 | −0.559 | C–O 1.16, C–O 1.16 | C–O 2.78, O–O 2.99 | 1.94 | 0.13 | yes |
| whole | whole | −455.2709 | −429.9610 | −0.553 | C–O 1.16, C–O 1.16 | C–O 2.83, O–O 3.01 | 2.01 | 0.14 | yes |
| whole | whole | −455.2709 | −429.9610 | −0.553 | C–O 1.16, C–O 1.16 | C–O 2.85, O–Rb 2.98 | 2.02 | 0.09 | yes |
| whole | whole | −455.1979 | −429.9610 | −0.480 | C–O 1.16, C–O 1.16 | C–O 2.57, O–O 2.81 | 2.52 | 0.06 | yes |
| whole | whole | −455.1970 | −429.9610 | −0.479 | C–O 1.16, C–O 1.16 | C–O 2.58, O–O 2.82 | 2.53 | 0.07 | yes |
| whole | whole | −455.1965 | −429.9610 | −0.478 | C–O 1.16, C–O 1.16 | C–O 2.74, O–O 2.99 | 1.95 | 0.10 | yes |
| whole | whole | −455.1663 | −429.9610 | −0.448 | C–O 1.16, C–O 1.16 | C–O 2.56, O–O 2.83 | 2.43 | 0.09 | yes |
| whole | whole | −455.1630 | −429.9610 | −0.445 | C–O 1.16, C–O 1.16 | C–O 2.59, O–O 2.85 | 2.41 | 0.11 | yes |
| whole | whole | −455.1194 | −429.9610 | −0.401 | C–O 1.16, C–O 1.16 | C–O 2.62, O–O 2.90 | 2.43 | 0.07 | yes |
| whole | whole | −454.9925 | −429.9610 | −0.274 | C–O 1.16, C–O 1.16 | O–Rb 3.05, C–Tl 3.69 | 2.93 | 0.10 | yes |
| whole | whole | −454.9220 | −429.9610 | −0.204 | C–O 1.16, C–O 1.16 | O–Rb 3.58, C–Rb 4.36 | 4.20 | 0.06 | yes |
| whole | whole | −454.9092 | −429.9610 | −0.191 | C–O 1.16, C–O 1.16 | O–Tl 3.55, C–Rb 3.57 | 3.10 | 0.07 | yes |

#### CO

| Started | Ended | Energy (eV) | E_slab (eV) | Adsorption energy (eV) | Its bonds (Å) | Closest contacts (Å) | Height (Å) | Face's largest move (Å) | Counts |
| --- | --- | --- | --- | --- | --- | --- | --- | --- | --- |
| whole | whole | −446.2475 | −429.9610 | −0.247 | O–C 1.12 | C–O 2.90, O–O 3.14 | 2.31 | 0.05 | yes |
| whole | whole | −446.2268 | −429.9610 | −0.226 | O–C 1.13 | C–O 2.99, O–O 3.12 | 2.26 | 0.08 | yes |
| whole | whole | −446.2160 | −429.9610 | −0.215 | O–C 1.13 | C–O 2.93, O–O 3.14 | 2.17 | 0.08 | yes |
| whole | whole | −446.2102 | −429.9610 | −0.210 | O–C 1.12 | O–O 3.20, C–O 3.35 | 2.40 | 0.05 | yes, though still falling |
| whole | whole | −446.2055 | −429.9610 | −0.205 | O–C 1.12 | C–O 2.80, O–O 3.02 | 2.68 | 0.05 | yes |
| whole | whole | −446.2034 | −429.9610 | −0.203 | O–C 1.12 | C–O 2.87, O–O 3.10 | 2.33 | 0.04 | yes |
| whole | whole | −446.2022 | −429.9610 | −0.202 | O–C 1.12 | C–O 3.23, O–O 3.25 | 2.55 | 0.10 | yes |
| whole | whole | −446.1925 | −429.9610 | −0.192 | O–C 1.12 | O–O 3.22, C–O 3.22 | 2.58 | 0.12 | yes |
| whole | whole | −446.1770 | −429.9610 | −0.177 | O–C 1.13 | C–O 2.88, O–O 3.07 | 2.71 | 0.07 | yes |
| whole | whole | −446.1749 | −429.9610 | −0.174 | O–C 1.12 | C–O 2.98, O–O 3.37 | 2.60 | 0.11 | yes |
| whole | whole | −446.1550 | −429.9610 | −0.155 | O–C 1.13 | C–O 3.03, O–O 3.21 | 2.60 | 0.06 | yes |
| whole | whole | −446.0705 | −429.9610 | −0.070 | O–C 1.13 | C–Tl 3.83, O–Tl 4.03 | 3.27 | 0.10 | yes |
| whole | whole | −446.0689 | −429.9610 | −0.068 | O–C 1.12 | C–Rb 3.43, O–Rb 3.85 | 3.30 | 0.11 | yes |
| whole | whole | −446.0387 | −429.9610 | −0.038 | O–C 1.12 | O–Rb 3.46, C–Rb 4.51 | 3.72 | 0.08 | yes |

#### NH₃

| Started | Ended | Energy (eV) | E_slab (eV) | Adsorption energy (eV) | Its bonds (Å) | Closest contacts (Å) | Height (Å) | Face's largest move (Å) | Counts |
| --- | --- | --- | --- | --- | --- | --- | --- | --- | --- |
| whole | whole | −451.3515 | −429.9610 | −0.614 | N–H 1.01, N–H 1.02, N–H 1.02 | H–O 2.02, N–Rb 3.00 | 1.90 | 0.17 | yes |
| whole | whole | −451.3257 | −429.9610 | −0.588 | N–H 1.01, N–H 1.02, N–H 1.02 | H–O 2.14, N–Rb 2.99 | 2.07 | 0.10 | yes |
| whole | whole | −451.2997 | −429.9610 | −0.562 | N–H 1.01, N–H 1.02, N–H 1.02 | H–O 2.05, N–Tl 2.89 | 1.72 | 0.27 | yes |
| whole | whole | −451.2994 | −429.9610 | −0.562 | N–H 1.01, N–H 1.02, N–H 1.02 | H–O 2.03, N–Tl 2.87 | 1.72 | 0.27 | yes |
| whole | whole | −451.2707 | −429.9610 | −0.533 | N–H 1.01, N–H 1.01, N–H 1.02 | H–O 1.97, N–O 2.97 | 2.19 | 0.15 | yes |
| whole | whole | −451.2559 | −429.9610 | −0.518 | N–H 1.01, N–H 1.02, N–H 1.02 | H–O 2.00, N–Tl 2.92 | 1.77 | 0.23 | yes |
| whole | whole | −451.2509 | −429.9610 | −0.513 | N–H 1.01, N–H 1.02, N–H 1.02 | H–O 2.01, N–Tl 2.85 | 1.85 | 0.24 | yes |
| whole | whole | −451.1748 | −429.9610 | −0.437 | N–H 1.01, N–H 1.01, N–H 1.02 | H–O 2.05, N–O 2.97 | 2.67 | 0.11 | yes |
| whole | whole | −451.1561 | −429.9610 | −0.418 | N–H 1.01, N–H 1.01, N–H 1.02 | H–O 2.00, N–Tl 2.97 | 2.31 | 0.11 | yes |
| whole | whole | −451.0656 | −429.9610 | −0.328 | N–H 1.01, N–H 1.01, N–H 1.01 | N–Rb 3.04, H–Rb 3.52 | 2.89 | 0.11 | yes |
| whole | whole | −450.9569 | −429.9610 | −0.219 | N–H 1.01, N–H 1.01, N–H 1.02 | H–O 2.00, N–O 3.00 | 2.58 | 0.24 | yes |
| whole | whole | −450.8959 | −429.9610 | −0.158 | N–H 1.01, N–H 1.01, N–H 1.01 | H–O 2.68, N–O 3.39 | 2.46 | 0.07 | yes |
| whole | whole | −450.8691 | −429.9610 | −0.131 | N–H 1.01, N–H 1.01, N–H 1.01 | H–O 3.17, N–Tl 3.66 | 2.69 | 0.07 | yes |
| whole | whole | −450.8293 | −429.9610 | −0.091 | N–H 1.01, N–H 1.01, N–H 1.01 | H–Tl 3.03, N–Tl 3.59 | 2.62 | 0.12 | yes |

For the most strongly bound try, H₂O, E = −445.9872 − (−429.9610) − (−15.3019) = −0.724 eV. The whole search took 5 minutes on a machine with 60 CPU cores.

### The check in DFT

These lowest tries are run as they are in r²SCAN+rVV10, with a dipole correction, a 600 eV cutoff and a 2×1×1 mesh. Forces remain, since DFT relaxes nothing here and the held atoms never moved. For the clean slab VASP printed:

```
       N       E                     dE             d eps       ncg     rms          rms(c)
DAV:   1    -0.756877134538E+03   -0.75688E+03   -0.81065E-04  1400   0.975E-02    0.339E-01
DAV:   2    -0.756877079147E+03    0.55391E-04   -0.11257E-04   904   0.675E-02    0.156E-01
DAV:   3    -0.756877099131E+03   -0.19984E-04   -0.29843E-04  1168   0.491E-02    0.201E-02
DAV:   4    -0.756877091475E+03    0.76553E-05   -0.28875E-05   832   0.339E-02    0.207E-02
DAV:   5    -0.756877083558E+03    0.79176E-05   -0.16179E-05   808   0.281E-02    0.109E-02
DAV:   6    -0.756877080460E+03    0.30978E-05   -0.19501E-05   776   0.257E-02    0.594E-03
DAV:   7    -0.756877087323E+03   -0.68634E-05   -0.14160E-05   776   0.206E-02    0.475E-03
DAV:   8    -0.756877087343E+03   -0.19689E-07   -0.84364E-06   776   0.177E-02
   1 F= -.75687709E+03 E0= -.75687709E+03  d E =-.267867-108

  FREE ENERGIE OF THE ION-ELECTRON SYSTEM (eV)
  ---------------------------------------------------
  free  energy   TOTEN  =      -756.87708734 eV

  energy  without entropy=     -756.87708734  energy(sigma->0) =     -756.87708734

 dipolmoment           0.000000      0.000000      0.284718 electrons x Angstroem
```

With H₂O:

```
       N       E                     dE             d eps       ncg     rms          rms(c)
DAV:   1    -0.772652076436E+03   -0.77265E+03   -0.79324E-05   856   0.493E-02    0.124E-01
DAV:   2    -0.772652076001E+03    0.43553E-06   -0.31760E-05   896   0.357E-02    0.669E-02
DAV:   3    -0.772652079907E+03   -0.39065E-05   -0.17929E-05   856   0.261E-02    0.390E-03
DAV:   4    -0.772652083241E+03   -0.33338E-05   -0.11708E-05   824   0.210E-02    0.853E-03
DAV:   5    -0.772652082131E+03    0.11099E-05   -0.83298E-06   800   0.177E-02    0.311E-03
DAV:   6    -0.772652081374E+03    0.75722E-06   -0.63359E-06   808   0.154E-02    0.513E-03
DAV:   7    -0.772652082198E+03   -0.82408E-06   -0.50078E-06   792   0.145E-02    0.965E-03
DAV:   8    -0.772652083336E+03   -0.11380E-05   -0.42460E-06   768   0.117E-02
   1 F= -.77265208E+03 E0= -.77265208E+03  d E =-.258570E-21

  FREE ENERGIE OF THE ION-ELECTRON SYSTEM (eV)
  ---------------------------------------------------
  free  energy   TOTEN  =      -772.65208334 eV

  energy  without entropy=     -772.65208334  energy(sigma->0) =     -772.65208334

 dipolmoment           0.000000      0.000000      0.586185 electrons x Angstroem

 POSITION                                       TOTAL-FORCE (eV/Angst)
 -----------------------------------------------------------------------------------
      1.94748      3.97527     19.59940         0.023218     -0.042621     -0.030426
      0.91279      5.08197     19.51896        -0.005069      0.024602      0.006687
      3.55576      6.66646      8.18912        -0.033025     -0.008419      0.043688
      1.10161      9.94994      8.20205        -0.035300     -0.002545      0.056926
      5.97470      3.18335      8.24833        -0.046396      0.006426      0.049421
      1.19338      6.52554      9.24466         0.060164      0.017944      0.016087
      3.58817      3.07834      9.29644         0.054148      0.040473      0.017665
      6.35581      9.98038      9.35351         0.036134      0.027086      0.032167
      7.63522      1.33481      9.86232        -0.007812      0.023947      0.029518
      2.92208      8.31664      9.91659        -0.013209     -0.004477      0.031147
      5.31581      4.86314      9.92620        -0.009149      0.031052      0.043848
      3.12606      5.90287     10.60480         0.018607     -0.001696      0.031089
      0.75722      9.32826     10.66801         0.018170     -0.005915      0.009321
      5.53654      2.46832     10.67512        -0.008178     -0.001847      0.005441
      0.27490      3.45763     11.07328         0.147653      0.140136      0.156718
      5.36499      7.00025     11.12438         0.099885      0.148813      0.065164
      2.44688      0.07338     11.15440         0.127922      0.132725      0.032611
      7.02860      1.35801     12.33633        -0.037192      0.068979      0.038824
      4.55703      4.88177     12.35979        -0.046480      0.047133      0.044774
      2.25992      8.30540     12.37992        -0.020470      0.047312      0.078601
      1.83360      4.64038     14.02324         0.036543     -0.016927      0.062664
      6.98358      8.13387     14.08554        -0.137317      0.038740     -0.184746
      3.98299      1.27058     14.08945         0.077523     -0.094950     -0.031775
      1.06938      2.51378     15.26901         0.013366      0.018262     -0.018402
      3.78879      9.54253     15.39126         0.031585      0.038067     -0.064411
      6.08952      6.07797     15.38709         0.063154      0.011645     -0.022475
      5.58050      0.18581     15.67190        -0.018010     -0.029909     -0.011346
      0.86186      7.05273     15.73518        -0.100367     -0.012196     -0.041941
      3.30773      3.65576     15.76446        -0.095209     -0.019039     -0.052782
      1.13061      4.66905     16.48296         0.019582     -0.027692     -0.088630
      6.33359      8.21151     16.55663         0.010918     -0.065596     -0.116426
      3.51646      1.29389     16.59656         0.012541     -0.001083     -0.096849
      0.59797      9.93862     16.90095        -0.066213      0.007616     -0.078852
      2.89610      6.47379     16.96686        -0.035909     -0.069098     -0.039744
      5.31691      3.06868     17.04634        -0.037675     -0.014842     -0.092144
      5.90241     10.04346     18.17204         0.026230     -0.007222     -0.129160
      0.60342      6.39321     18.18539         0.001225     -0.011432     -0.121449
      3.02592      3.07669     18.24584         0.008791     -0.006338     -0.076538
      1.07930      4.22610     19.94650        -0.029094      0.036091      0.008664
      2.65111      6.82653      9.34556        -0.008700      0.026546     -0.051599
      7.83133     10.21122      9.38587         0.010888      0.000231     -0.028203
      5.05242      3.36095      9.39020         0.032520     -0.022621     -0.049621
      7.06640      2.19522     11.10647        -0.159069     -0.334446     -0.188071
      4.63762      5.70438     11.12506        -0.136012     -0.199774     -0.153897
      2.28592      9.13861     11.15141        -0.193978     -0.152215     -0.181702
      1.78227      3.82094     15.26273         0.010339      0.018538      0.168579
      4.02826      0.44354     15.32648        -0.006656      0.009406      0.165949
      6.90112      7.33489     15.33167        -0.024646     -0.023505      0.176441
      6.69546      9.73458     16.96627         0.039622      0.028872      0.158459
      1.42834      6.17451     16.97153         0.050241      0.044199      0.153011
      3.84161      2.80774     17.04592         0.058566      0.080743      0.133822
      1.08490      3.85270      8.59040        -0.017407     -0.019874      0.008427
      2.76054      2.69138     12.11036         0.093899      0.007656      0.021913
      1.27797     10.30745     14.25543         0.006311      0.009376      0.028320
      3.60747      6.83539     14.24304         0.018939      0.002549      0.082155
      6.27485      7.27402      8.36959        -0.008832     -0.003687     -0.020130
      3.31401      0.34792      8.41714        -0.007283     -0.009824     -0.006489
      0.35116      6.11631     12.12881         0.066449      0.041661      0.001796
      0.21184      2.16221     18.15710        -0.040037      0.028337      0.023963
      5.53858      9.62448     12.14396         0.100330      0.028446     -0.008463
      6.04695      3.36158     14.28876        -0.018273     -0.004100      0.084364
      3.12396      9.08221     17.91611        -0.001604      0.006854      0.012456
      5.42042      5.67909     18.04595         0.029110     -0.026574     -0.094407
 -----------------------------------------------------------------------------------
    total drift:                               -0.001106      0.004864     -0.015535
```

For H₂O alone:

```
  FREE ENERGIE OF THE ION-ELECTRON SYSTEM (eV)
  ---------------------------------------------------
  free  energy   TOTEN  =       -15.06444121 eV

  energy  without entropy=      -15.06444121  energy(sigma->0) =      -15.06444121
```

So E = −772.6521 − (−756.8771) − (−15.0644) = −0.711 eV, against PET-MAD's −0.724. The largest force on the molecule's atoms is 0.06 eV/Å.

With NH₃:

```
       N       E                     dE             d eps       ncg     rms          rms(c)
DAV:   1    -0.777664608677E+03   -0.77766E+03   -0.38857E-04  1128   0.692E-02    0.369E-01
DAV:   2    -0.777664589320E+03    0.19357E-04   -0.73517E-05   928   0.634E-02    0.159E-01
DAV:   3    -0.777664584939E+03    0.43809E-05   -0.53422E-05   840   0.366E-02    0.991E-03
DAV:   4    -0.777664585301E+03   -0.36197E-06   -0.28932E-05   856   0.360E-02    0.610E-03
DAV:   5    -0.777664584352E+03    0.94961E-06   -0.13473E-05   832   0.195E-02    0.798E-03
DAV:   6    -0.777664584289E+03    0.62952E-07   -0.95068E-06   808   0.186E-02    0.879E-03
DAV:   7    -0.777664584047E+03    0.24188E-06   -0.80997E-06   800   0.135E-02    0.190E-02
DAV:   8    -0.777664585966E+03   -0.19196E-05   -0.60031E-06   792   0.154E-02
   1 F= -.77766459E+03 E0= -.77766459E+03  d E =-.610780-114

  FREE ENERGIE OF THE ION-ELECTRON SYSTEM (eV)
  ---------------------------------------------------
  free  energy   TOTEN  =      -777.66458597 eV

  energy  without entropy=     -777.66458597  energy(sigma->0) =     -777.66458597

 dipolmoment           0.000000      0.000000      0.249440 electrons x Angstroem

 POSITION                                       TOTAL-FORCE (eV/Angst)
 -----------------------------------------------------------------------------------
      5.47590      1.05549     19.62191        -0.000047      0.006713     -0.003940
      5.56545      1.75715     21.09325         0.000208      0.007961      0.058806
      4.85625      2.52800     19.84959        -0.039254      0.013283      0.002735
      5.64724      1.94085     20.10089         0.001085      0.011666     -0.038324
      3.55576      6.66646      8.18912        -0.032517     -0.007150      0.039449
      1.10161      9.94994      8.20205        -0.035462     -0.003258      0.055233
      5.97470      3.18335      8.24833        -0.045379      0.005759      0.045400
      1.19338      6.52554      9.24466         0.058357      0.018513      0.013149
      3.58817      3.07834      9.29644         0.052606      0.038571      0.014112
      6.35581      9.98038      9.35351         0.033975      0.025324      0.032215
      7.63522      1.33481      9.86232        -0.007570      0.019716      0.027118
      2.92208      8.31664      9.91659        -0.014889      0.000603      0.034809
      5.31581      4.86314      9.92620        -0.008861      0.028680      0.039843
      3.12606      5.90287     10.60480         0.016371      0.001094      0.023443
      0.75722      9.32826     10.66801         0.019890     -0.007148      0.012017
      5.53654      2.46832     10.67512        -0.006607     -0.004221      0.004582
      0.27490      3.45763     11.07328         0.149138      0.136651      0.153252
      5.36499      7.00025     11.12438         0.104482      0.153034      0.059304
      2.44688      0.07338     11.15440         0.128737      0.134591      0.035945
      7.02860      1.35801     12.33633        -0.037089      0.063555      0.027757
      4.55703      4.88177     12.35979        -0.052417      0.055650      0.049086
      2.25992      8.30540     12.37992        -0.018606      0.050354      0.094273
      1.83360      4.64038     14.02324         0.040216      0.038601     -0.036283
      6.98358      8.13387     14.08554        -0.097794      0.054056     -0.125080
      3.98299      1.27058     14.08945         0.073457     -0.098127      0.012538
      1.10078      2.50364     15.26538         0.036329      0.037717     -0.016089
      3.77049      9.56554     15.41558         0.027459      0.047502     -0.061044
      6.08373      6.09618     15.40794         0.023767     -0.000354     -0.031760
      5.57068      0.19562     15.68718        -0.025863     -0.019541      0.001841
      0.86184      7.04970     15.74530        -0.062866     -0.013714     -0.035502
      3.32401      3.68563     15.76182        -0.107501     -0.042184     -0.035433
      1.13077      4.65723     16.47853         0.030467     -0.031401     -0.098365
      6.35579      8.23249     16.56347         0.002976     -0.034645     -0.073315
      3.52319      1.32981     16.60115         0.006327     -0.021082     -0.067907
      0.58049     10.00346     16.94940        -0.069007     -0.013094     -0.072130
      2.87154      6.47650     17.00682        -0.050677     -0.048875     -0.051741
      5.35687      3.08407     16.99884        -0.041884     -0.021885     -0.049370
      5.86236     10.02830     18.18182        -0.007755     -0.034821     -0.082518
      0.55426      6.34856     18.18884        -0.033012     -0.014591     -0.072015
      3.09981      3.12834     18.26183         0.041607     -0.012641     -0.082686
      2.65111      6.82653      9.34556        -0.006904      0.017401     -0.049707
      7.83133     10.21122      9.38587         0.011457      0.004773     -0.032738
      5.05242      3.36095      9.39020         0.033170     -0.020511     -0.048026
      7.06640      2.19522     11.10647        -0.162679     -0.323652     -0.182090
      4.63762      5.70438     11.12506        -0.141971     -0.193444     -0.133399
      2.28592      9.13861     11.15141        -0.191990     -0.157665     -0.193535
      1.79544      3.82047     15.26089         0.003776      0.033187      0.122935
      4.01881      0.46184     15.33914        -0.009232      0.025035      0.151166
      6.90747      7.34435     15.33907        -0.036507     -0.057235      0.179231
      6.68291      9.75679     16.98311         0.047795      0.027571      0.067092
      1.40602      6.15872     16.99585         0.060120      0.044135      0.134488
      3.87818      2.84419     17.03921         0.086800      0.064254      0.070682
      1.08490      3.85270      8.59040        -0.017483     -0.019674      0.008686
      2.76054      2.69138     12.11036         0.094739      0.012008      0.021010
      1.27327     10.32142     14.24832        -0.005514      0.006332      0.054851
      3.59760      6.84497     14.26321         0.020550     -0.021879      0.075605
      6.27485      7.27402      8.36959        -0.009087     -0.004564     -0.021147
      3.31401      0.34792      8.41714        -0.006823     -0.009263     -0.008621
      0.35116      6.11631     12.12881         0.068023      0.039518      0.002997
      0.33556      2.30375     18.16470        -0.050562      0.025447      0.017449
      5.53858      9.62448     12.14396         0.097567      0.030458     -0.008608
      6.05176      3.37820     14.28828         0.000633      0.001662      0.086381
      3.02694      9.07281     17.89465         0.018422      0.003663      0.006290
      5.42486      5.71796     18.07118         0.043304     -0.048423     -0.124396
 -----------------------------------------------------------------------------------
    total drift:                               -0.003149      0.013460      0.006320
```

For NH₃ alone:

```
  FREE ENERGIE OF THE ION-ELECTRON SYSTEM (eV)
  ---------------------------------------------------
  free  energy   TOTEN  =       -20.19720939 eV

  energy  without entropy=      -20.19720939  energy(sigma->0) =      -20.19720939
```

So E = −777.6646 − (−756.8771) − (−20.1972) = −0.590 eV, against PET-MAD's −0.614. The largest force on the molecule's atoms is 0.06 eV/Å.

With CO₂:

```
       N       E                     dE             d eps       ncg     rms          rms(c)
DAV:   1    -0.782913861214E+03   -0.78291E+03   -0.15171E+01  1680   0.238E+01    0.423E+00
DAV:   2    -0.782817567129E+03    0.96294E-01   -0.39630E+00  1816   0.889E+00    0.184E+01
DAV:   3    -0.782882068640E+03   -0.64502E-01   -0.38158E-01  1904   0.212E+00    0.193E+01
DAV:   4    -0.782857263584E+03    0.24805E-01   -0.67860E-02  2048   0.126E+00    0.199E+01
DAV:   5    -0.782853768890E+03    0.34947E-02   -0.19770E-02  2048   0.476E-01    0.196E+01
DAV:   6    -0.782742180785E+03    0.11159E+00   -0.10117E-01  1776   0.144E+00    0.849E+00
DAV:   7    -0.782660090412E+03    0.82090E-01   -0.32230E-01  1936   0.305E+00    0.125E+01
DAV:   8    -0.782667833979E+03   -0.77436E-02   -0.94906E-02  1696   0.106E+00    0.987E+00
DAV:   9    -0.782649990357E+03    0.17844E-01   -0.18656E-02  2088   0.619E-01    0.788E+00
DAV:  10    -0.782637175456E+03    0.12815E-01   -0.59960E-03  2040   0.317E-01    0.754E+00
DAV:  11    -0.782574406524E+03    0.62769E-01   -0.75556E-02  1840   0.161E+00    0.427E+00
DAV:  12    -0.782543755857E+03    0.30651E-01   -0.24143E-01  1864   0.235E+00    0.339E+00
DAV:  13    -0.782548371418E+03   -0.46156E-02   -0.63738E-02  1752   0.962E-01    0.291E+00
DAV:  14    -0.782551101396E+03   -0.27300E-02   -0.19165E-02  1888   0.672E-01    0.118E+00
DAV:  15    -0.782556303701E+03   -0.52023E-02   -0.24547E-02  1856   0.590E-01    0.382E+00
DAV:  16    -0.782553983569E+03    0.23201E-02   -0.46434E-03  1808   0.438E-01    0.273E+00
DAV:  17    -0.782552220825E+03    0.17627E-02   -0.25869E-02  1832   0.897E-01    0.745E-01
DAV:  18    -0.782553430148E+03   -0.12093E-02   -0.90145E-03  1624   0.324E-01    0.256E-01
DAV:  19    -0.782553890211E+03   -0.46006E-03   -0.62662E-04  1616   0.994E-02    0.127E-01
DAV:  20    -0.782554688467E+03   -0.79826E-03   -0.47469E-04  1296   0.962E-02    0.554E-01
DAV:  21    -0.782554937294E+03   -0.24883E-03   -0.26966E-04  1208   0.138E-01    0.148E-01
DAV:  22    -0.782555292864E+03   -0.35557E-03   -0.62171E-04  1632   0.882E-02    0.258E-01
DAV:  23    -0.782555449098E+03   -0.15623E-03   -0.14125E-04  1016   0.942E-02    0.581E-02
DAV:  24    -0.782555612110E+03   -0.16301E-03   -0.14050E-04   968   0.399E-02    0.652E-02
DAV:  25    -0.782555740943E+03   -0.12883E-03   -0.56326E-05   864   0.385E-02    0.576E-02
DAV:  26    -0.782555889882E+03   -0.14894E-03   -0.88857E-05   904   0.394E-02    0.309E-02
DAV:  27    -0.782555920154E+03   -0.30272E-04   -0.37072E-05   920   0.336E-02
   1 F= -.78255592E+03 E0= -.78255592E+03  d E =-.585350E-12

  FREE ENERGIE OF THE ION-ELECTRON SYSTEM (eV)
  ---------------------------------------------------
  free  energy   TOTEN  =      -782.55592015 eV

  energy  without entropy=     -782.55592015  energy(sigma->0) =     -782.55592015

 dipolmoment           0.000000      0.000000      0.267922 electrons x Angstroem

 POSITION                                       TOTAL-FORCE (eV/Angst)
 -----------------------------------------------------------------------------------
      4.61017      1.42209     20.17072        -0.007138      0.052554     -0.042114
      3.55576      6.66646      8.18912        -0.033737     -0.006709      0.038434
      1.10161      9.94994      8.20205        -0.035688     -0.003107      0.052354
      5.97470      3.18335      8.24833        -0.045804      0.005682      0.043711
      1.19338      6.52554      9.24466         0.057153      0.018578      0.016229
      3.58817      3.07834      9.29644         0.052842      0.038632      0.016014
      6.35581      9.98038      9.35351         0.033477      0.025370      0.033738
      7.63522      1.33481      9.86232        -0.006995      0.021449      0.026518
      2.92208      8.31664      9.91659        -0.014603     -0.000801      0.034783
      5.31581      4.86314      9.92620        -0.008761      0.028602      0.041103
      3.12606      5.90287     10.60480         0.016892      0.001511      0.023720
      0.75722      9.32826     10.66801         0.019607     -0.007511      0.011900
      5.53654      2.46832     10.67512        -0.007277     -0.001659      0.002510
      0.27490      3.45763     11.07328         0.150453      0.141661      0.156017
      5.36499      7.00025     11.12438         0.108229      0.150826      0.055838
      2.44688      0.07338     11.15440         0.132442      0.130587      0.032421
      7.02860      1.35801     12.33633        -0.039215      0.067465      0.038624
      4.55703      4.88177     12.35979        -0.051825      0.047688      0.061801
      2.25992      8.30540     12.37992        -0.022961      0.042992      0.099568
      1.83360      4.64038     14.02324         0.027923      0.012320     -0.012734
      6.98358      8.13387     14.08554        -0.084555     -0.041151      0.033682
      3.98299      1.27058     14.08945         0.095488     -0.111334      0.017023
      1.10028      2.48544     15.23667         0.024799      0.028643      0.020350
      3.77669      9.54673     15.38679         0.014908      0.006810      0.009622
      6.05346      6.09786     15.39291         0.030780     -0.008073      0.012228
      5.56889      0.19162     15.68485        -0.005947     -0.063016      0.028325
      0.83785      7.02115     15.75236        -0.026342     -0.017875      0.007437
      3.31560      3.66413     15.75483        -0.093827     -0.015363     -0.000295
      1.10832      4.62130     16.46962         0.020838      0.051821     -0.017490
      6.33978      8.22643     16.56243         0.002266     -0.039813     -0.025004
      3.50713      1.30379     16.59364        -0.002885      0.003211     -0.018012
      0.58086      9.98074     16.93143        -0.044729     -0.013751     -0.029673
      2.84772      6.43535     17.00629        -0.023322     -0.043619     -0.018944
      5.34571      3.04975     16.99075        -0.049942      0.013502      0.014180
      5.87649     10.04408     18.18350         0.007095     -0.027294     -0.058424
      0.53071      6.29949     18.19380        -0.042468     -0.003465     -0.071293
      3.08412      3.10132     18.25076         0.033845      0.001456     -0.084836
      5.61035      2.01064     20.11347         0.123177      0.076778     -0.026347
      3.61006      0.85206     20.28706        -0.182871     -0.138791      0.038867
      2.65111      6.82653      9.34556        -0.004729      0.020281     -0.050233
      7.83133     10.21122      9.38587         0.011456      0.005451     -0.032047
      5.05242      3.36095      9.39020         0.032853     -0.022015     -0.048705
      7.06640      2.19522     11.10647        -0.165634     -0.336041     -0.168015
      4.63762      5.70438     11.12506        -0.143853     -0.181597     -0.118005
      2.28592      9.13861     11.15141        -0.190650     -0.149645     -0.182375
      1.78893      3.80576     15.25043         0.020055     -0.018511      0.017414
      4.01779      0.44628     15.32921        -0.017412      0.075357      0.033526
      6.89156      7.33704     15.33628        -0.074886      0.011297      0.075994
      6.68062      9.74821     16.98051         0.039981      0.070954      0.006234
      1.38213      6.12313     16.99896         0.012694      0.018809      0.054133
      3.86445      2.81841     17.02948         0.089079      0.028777      0.051718
      1.08490      3.85270      8.59040        -0.017144     -0.019575      0.000462
      2.76054      2.69138     12.11036         0.094955      0.000331      0.010877
      1.26198     10.30808     14.26203         0.010303      0.009076     -0.020542
      3.57912      6.84302     14.28415         0.019344     -0.012978      0.012716
      6.27485      7.27402      8.36959        -0.008578     -0.004297     -0.024302
      3.31401      0.34792      8.41714        -0.006806     -0.008861     -0.012127
      0.35116      6.11631     12.12881         0.064691      0.042243     -0.012619
      0.32201      2.23925     18.11791        -0.033853      0.021143      0.020879
      5.53858      9.62448     12.14396         0.089859      0.027030     -0.020364
      6.04999      3.38142     14.29876        -0.016667     -0.011935      0.014367
      3.04556      9.03682     17.90654         0.029362      0.039145     -0.019733
      5.38869      5.68720     18.07180         0.044257     -0.029245     -0.151084
 -----------------------------------------------------------------------------------
    total drift:                               -0.007990      0.006559     -0.075301
```

For CO₂ alone:

```
  FREE ENERGIE OF THE ION-ELECTRON SYSTEM (eV)
  ---------------------------------------------------
  free  energy   TOTEN  =       -25.19075556 eV

  energy  without entropy=      -25.19075556  energy(sigma->0) =      -25.19075556
```

So E = −782.5559 − (−756.8771) − (−25.1908) = −0.488 eV, against PET-MAD's −0.560. The largest force on the molecule's atoms is 0.23 eV/Å.

### Result

| Molecule | PET-MAD (eV) | DFT at that geometry, where checked (eV) | Closest contacts (Å) |
| --- | --- | --- | --- |
| H₂O | −0.72 | −0.71 | H–O 1.90, O–O 2.83 |
| NH₃ | −0.61 | −0.59 | H–O 2.02, N–Rb 3.00 |
| CO₂ | −0.56 | −0.49 | C–O 2.75, O–O 2.97 |
| CO | −0.25 |  | C–O 2.90, O–O 3.14 |
| H₂O, split | 0.35 |  | H–O 0.97, O–P 1.52 |

DFT differs from PET-MAD by +0.01, +0.02 and +0.07 eV. The largest in size, 0.07 eV, is taken as PET-MAD's error bar for the molecules that were checked.

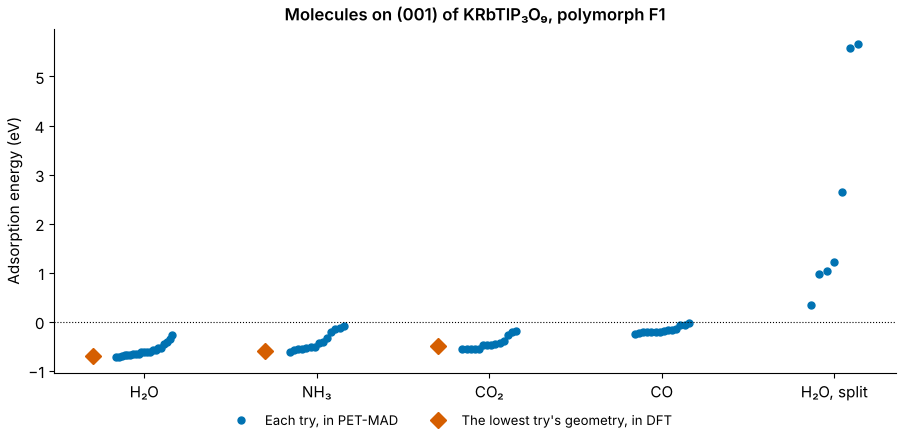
The adsorption energy at the end of each try that counts. Below zero the molecule is bound.

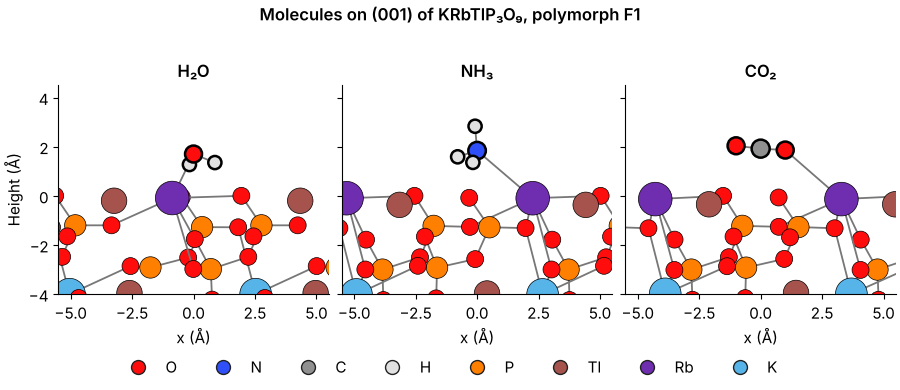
The geometries of the most strongly bound molecules in PET-MAD, seen along y, with a slice of the slab 7.2 Å deep. The molecule's atoms have heavy outlines and are drawn in front, and heights are from the face's outermost atom, which can lie outside the slice.

### Limits

These are static energies at 0 K for one molecule in each cell, with no zero-point energy or entropy. No barrier to splitting was calculated, and a search from random starts can miss the lowest site. Molecules with a spin, such as O₂, were left out, as PET-MAD has none. CO₂ was only started straight, and its lowest try stayed nearly so. Bent and bonded to the face, it might bind far more strongly. Under H₂O, split, an atom of the face moves 1.4 Å. Spin–orbit coupling is left out, though it is strong in Tl.
